# Simulated properties of Zn5Fe5Co5Br24O3, polymorph F3

The nominal charges in Zn5Fe5Co5Br24O3 are Zn +2, Fe +2, Co +2, Br -1 and O -2. A structure search gave the polymorphs and their orderings their names. “The learned potential” is the interatomic potential of that search. Our DFT code, like VASP, is a plane-wave DFT code. r²SCAN+EpsX is a hybrid whose share of exact exchange is set by the crystal's calculated ε∞. These logs supplement a report on the compound, whose other calculations supply the inputs that aren't derived here.

F3-1, one ordering of polymorph F3, as relaxed in r²SCAN+rVV10 with no U, in fractional coordinates:
P1; a 6.437, b 6.440, c 27.688, α 93.9, β 91.1, γ 119.9
Zn 0.721 0.021 0.502
Zn 0.234 0.940 0.030
Zn 0.430 0.213 0.938
Zn 0.735 0.442 0.040
Zn 0.085 0.594 0.950
Fe 0.687 0.807 0.979
Fe 0.649 0.922 0.279
Fe 0.320 0.257 0.279
Fe 0.054 0.687 0.502
Fe 0.321 0.513 0.048
Co 0.983 0.587 0.279
Co 0.388 0.356 0.502
Co 0.459 0.122 0.725
Co 0.792 0.789 0.726
Co 0.126 0.456 0.726
Br 0.807 0.477 0.778
Br 0.636 0.234 0.225
Br 0.000 0.282 0.332
Br 0.777 0.099 0.674
Br 0.373 0.662 0.450
Br 0.074 0.380 0.556
Br 0.888 0.167 0.056
Br 0.808 0.177 0.923
Br 0.141 0.147 0.777
Br 0.968 0.898 0.226
Br 0.332 0.941 0.332
Br 0.110 0.766 0.674
Br 0.702 0.331 0.449
Br 0.405 0.047 0.556
Br 0.245 0.819 0.108
Br 0.147 0.860 0.888
Br 0.477 0.814 0.778
Br 0.297 0.565 0.225
Br 0.669 0.610 0.332
Br 0.443 0.433 0.674
Br 0.039 0.000 0.450
Br 0.734 0.709 0.556
Br 0.589 0.525 0.114
Br 0.494 0.544 0.896
O 0.909 0.699 0.997
O 0.359 0.718 0.997
O 0.407 0.251 0.007
Zn has 4 or 6 Br/O at 1.91–2.62 Å; Fe has 5 or 6 Br/O at 1.94–2.79 Å; Co has 6 Br at 2.57–2.60 Å.
By those neighbours, the Zn polyhedra share corners and edges with one another and form isolated groups and chains; the Fe polyhedra share corners and edges with one another and form isolated groups, chains and sheets; the Co polyhedra share edges with one another and form isolated groups and sheets. All the bonds between cations and anions together form sheets.

F3-709, an ordering of polymorph F3, as partly relaxed in r²SCAN+rVV10 with no U, in fractional coordinates:
P1; a 6.423, b 6.443, c 27.508, α 88.1, β 87.1, γ 60.6
Zn 0.362 0.312 0.498
Zn 0.312 0.304 0.722
Zn 0.764 0.742 0.063
Zn 0.386 0.497 0.050
Zn 0.620 0.118 0.962
Fe 0.030 0.979 0.498
Fe 0.203 0.090 0.019
Fe 0.693 0.645 0.498
Fe 0.094 0.615 0.969
Fe 0.526 0.719 0.948
Co 0.646 0.636 0.722
Co 0.732 0.657 0.274
Co 0.979 0.970 0.722
Co 0.066 0.991 0.274
Co 0.399 0.324 0.274
Br 0.411 0.658 0.222
Br 0.966 0.635 0.775
Br 0.987 0.306 0.670
Br 0.723 0.321 0.326
Br 0.683 0.311 0.552
Br 0.039 0.314 0.443
Br 0.893 0.282 0.943
Br 0.792 0.334 0.076
Br 0.740 0.995 0.222
Br 0.301 0.966 0.774
Br 0.323 0.641 0.670
Br 0.056 0.655 0.325
Br 0.019 0.642 0.551
Br 0.373 0.647 0.443
Br 0.273 0.632 0.891
Br 0.086 0.679 0.113
Br 0.074 0.325 0.222
Br 0.639 0.301 0.775
Br 0.659 0.970 0.670
Br 0.389 0.988 0.325
Br 0.349 0.977 0.552
Br 0.704 0.982 0.444
Br 0.578 0.974 0.886
Br 0.407 0.019 0.103
O 0.300 0.765 0.002
O 0.327 0.312 0.001
O 0.774 0.798 0.994
Zn has 4 or 6 Br/O at 1.92–2.61 Å; Fe has 4 to 6 Br/O at 1.90–2.78 Å (uncounted ones from 2.33); Co has 6 Br at 2.56–2.60 Å.
By those neighbours, the Zn polyhedra share corners with one another and form isolated groups and sheets; the Fe polyhedra share corners and edges with one another and form sheets; the Co polyhedra share edges with one another and form sheets. All the bonds between cations and anions together form sheets.

A calculation below may use another cell or other axes, or relax the structure again.

## Magnetism of Zn5Fe5Co5Br24O3, polymorph F3

These runs look for the magnetic ground state. They fix a Hubbard U, try several fillings of the open shells, and go on to compare spin orders where there are any to compare.

Starting structure, polymorph F3 (state F3-1), as r²SCAN+rVV10 relaxed it
atoms  volume (Å³ an atom)
42     23.585

Our DFT code, linear response in r²SCAN+U, polymorph F3, in a first state, with U in = Co 4.0 eV, Fe 4.0 eV, cell repeated 2×1×1
Crystal: 84 atoms, lattice volume = 1981.103 Å³
Fe (atom 3 and its equivalents): n₀ = 6.2361, χ₀ = -0.0711 eV⁻¹, χ = -0.0564 eV⁻¹, U = 3.679 eV
Fe (atom 4 and its equivalents): n₀ = 6.2567, χ₀ = -0.0791 eV⁻¹, χ = -0.0628 eV⁻¹, U = 3.295 eV
Fe (atom 5 and its equivalents): n₀ = 6.2567, χ₀ = -0.0791 eV⁻¹, χ = -0.0627 eV⁻¹, U = 3.292 eV
Fe (atom 6 and its equivalents): n₀ = 6.2569, χ₀ = -0.0804 eV⁻¹, χ = -0.0634 eV⁻¹, U = 3.342 eV
Fe (atom 7 and its equivalents): n₀ = 6.2504, χ₀ = -0.0780 eV⁻¹, χ = -0.0608 eV⁻¹, U = 3.631 eV
Co (atom 8 and its equivalents): n₀ = 7.2695, χ₀ = -0.0931 eV⁻¹, χ = -0.0684 eV⁻¹, U = 3.881 eV
Co (atom 9 and its equivalents): n₀ = 7.2714, χ₀ = -0.0940 eV⁻¹, χ = -0.0688 eV⁻¹, U = 3.910 eV
Co (atom 10 and its equivalents): n₀ = 7.2748, χ₀ = -0.0939 eV⁻¹, χ = -0.0687 eV⁻¹, U = 3.905 eV
(the other sites' lines are left out, though they count in each element's mean)

Our DFT code, linear response in r²SCAN+U, polymorph F3, in the lowest state of the search below, with U in = Co 3.9 eV, Fe 3.45 eV, cell repeated 2×1×1
Crystal: 84 atoms, lattice volume = 1981.103 Å³
Fe (atom 3 and its equivalents): n₀ = 6.2483, χ₀ = -0.0770 eV⁻¹, χ = -0.0598 eV⁻¹, U = 3.728 eV
Fe (atom 4 and its equivalents): n₀ = 6.2714, χ₀ = -0.0857 eV⁻¹, χ = -0.0666 eV⁻¹, U = 3.340 eV
Fe (atom 5 and its equivalents): n₀ = 6.2712, χ₀ = -0.0857 eV⁻¹, χ = -0.0666 eV⁻¹, U = 3.339 eV
Fe (atom 6 and its equivalents): n₀ = 6.2715, χ₀ = -0.0872 eV⁻¹, χ = -0.0673 eV⁻¹, U = 3.387 eV
Fe (atom 7 and its equivalents): n₀ = 6.2634, χ₀ = -0.0849 eV⁻¹, χ = -0.0641 eV⁻¹, U = 3.811 eV
Co (atom 8 and its equivalents): n₀ = 7.2723, χ₀ = -0.0947 eV⁻¹, χ = -0.0692 eV⁻¹, U = 3.887 eV
Co (atom 9 and its equivalents): n₀ = 7.2743, χ₀ = -0.0955 eV⁻¹, χ = -0.0695 eV⁻¹, U = 3.912 eV
Co (atom 10 and its equivalents): n₀ = 7.2776, χ₀ = -0.0953 eV⁻¹, χ = -0.0694 eV⁻¹, U = 3.907 eV
(the other sites' lines are left out, though they count in each element's mean)



Occupation-matrix control in r²SCAN+U, polymorph F3, Fe with 6 electrons: 9 of 9 starts converged (the shell has 5 high-spin fillings), and the lowest 9 are listed
start                         above lowest (eV an ion)  gap (eV)  moments (μB)
↑ z2 xz yz x2-y2 xy, ↓ z2     0.0000                    2.88      O |m| 0.03 to 0.10 Fe |m| 3.30 to 3.65 Co |m| 2.70 to 2.71
↑ z2 xz yz x2-y2 xy, ↓ xy     0.0001                    2.88      O |m| 0.03 to 0.10 Fe |m| 3.30 to 3.65 Co |m| 2.70 to 2.71
↑ z2 xz yz x2-y2 xy, ↓ yz     0.0010                    2.86      O |m| 0.03 to 0.10 Fe |m| 3.30 to 3.65 Co |m| 2.70 to 2.71
↑ z2 xz yz x2-y2 xy, ↓ x2-y2  0.0014                    2.86      O |m| 0.03 to 0.10 Fe |m| 3.30 to 3.65 Co |m| 2.70 to 2.71
↑ z2 xz yz x2-y2 xy, ↓ xz     0.0619                    2.85      Fe |m| 3.30 to 3.65 Co |m| 2.70 to 2.71
↑ xz yz x2-y2 xy, ↓ yz xy     0.9518                    1.89      Fe |m| 1.76 to 3.30 Co |m| 2.70 to 2.71
↑ xz yz x2-y2 xy, ↓ xz yz     1.2114                    1.90      Fe |m| 1.70 to 1.93 Co |m| 2.70 to 2.71
↑ xz yz x2-y2, ↓ xz yz x2-y2  1.2493                    3.10      Fe |m| 0.00 to 0.02 Co |m| 2.70 to 2.71
↑ xz yz xy, ↓ xz yz xy        1.2519                    3.09      Fe |m| 0.00 to 0.02 Co |m| 2.70 to 2.71

Occupation-matrix control in r²SCAN+U, polymorph F3, Co with 7 electrons: 12 of 12 starts converged (the shell has 10 high-spin fillings), and the lowest 10 are listed
start                            above lowest (eV an ion)  gap (eV)  moments (μB)
↑ z2 xz yz x2-y2 xy, ↓ x2-y2 xy  0.0000                    2.87      O |m| 0.03 to 0.10 Fe |m| 3.30 to 3.65 Co |m| 2.70 to 2.71
↑ z2 xz yz x2-y2 xy, ↓ xz yz     0.1686                    2.42      O |m| 0.03 to 0.10 Fe |m| 3.30 to 3.65 Co |m| 2.68 to 2.69 Br |m| 0.00 to 0.12
↑ z2 xz yz x2-y2 xy, ↓ xz xy     0.1700                    2.42      O |m| 0.03 to 0.10 Fe |m| 3.30 to 3.65 Co |m| 2.68 to 2.69 Br |m| 0.00 to 0.12
↑ z2 xz yz x2-y2 xy, ↓ yz xy     0.1707                    2.40      O |m| 0.03 to 0.10 Fe |m| 3.30 to 3.65 Co |m| 2.68 to 2.68 Br |m| 0.00 to 0.12
↑ z2 xz yz x2-y2 xy, ↓ z2 xy     0.6187                    2.50      O |m| 0.03 to 0.10 Fe |m| 3.30 to 3.65 Co |m| 2.76 to 2.77
↑ z2 xz yz x2-y2 xy, ↓ z2 xz     0.6202                    2.56      O |m| 0.03 to 0.10 Fe |m| 3.30 to 3.65 Co |m| 2.76 to 2.76
↑ z2 xz yz x2-y2 xy, ↓ xz x2-y2  0.6202                    2.56      O |m| 0.03 to 0.10 Fe |m| 3.30 to 3.65 Co |m| 2.76 to 2.76
↑ z2 xz yz x2-y2 xy, ↓ z2 yz     0.6204                    2.48      O |m| 0.03 to 0.10 Fe |m| 3.30 to 3.65 Co |m| 2.76 to 2.77
↑ z2 xz yz x2-y2 xy, ↓ yz x2-y2  0.6204                    2.48      O |m| 0.03 to 0.10 Fe |m| 3.30 to 3.65 Co |m| 2.76 to 2.77
↑ xz yz x2-y2 xy, ↓ xz yz xy     1.2546                    0.49      O |m| 0.03 to 0.10 Fe |m| 3.30 to 3.65 Co |m| 1.20 to 1.20 Br |m| 0.00 to 0.19

U-ramping in r²SCAN+U, polymorph F3
share of U  E (eV)         gap (eV)
0           -133477.38615  0.198
0.1         -133476.65     0.481
0.2         -133475.94964  0.803
0.4         -133474.63219  1.434
0.6         -133473.40825  2.034
0.8         -133472.26749  2.582
1           -133471.20377  2.872

The routes to the ground state at that U, polymorph F3. Each is named for its start, which the run is free to leave. The fillings tried have the nominal charge's count of electrons, or one within an electron of it. Where none of them beat the state that the search began with, an element's lowest filling is that state's
route                          E (eV)         gap (eV)  moments (μB)
lowest of all                  -133471.26087  2.898     Fe +3.30,+3.65,+3.65,-3.65,-3.28 Co +2.71,-2.70,+2.70,+2.70,+2.70
each element's lowest filling  -133471.20535  2.882     O +0.05,+0.10,+0.03 Fe +3.31,+3.65,+3.65,+3.65,+3.30 Co +2.71,+2.71,+2.70,+2.70,+2.70
Our code's search              -133471.26087  2.898     Fe +3.30,+3.65,+3.65,-3.65,-3.28 Co +2.71,-2.70,+2.70,+2.70,+2.70
U-ramping                      -133471.20377  2.872     O +0.05,+0.10,+0.03 Fe +3.31,+3.65,+3.65,+3.65,+3.30 Co +2.71,+2.71,+2.70,+2.70,+2.70

Unlike fillings after relaxation of the cell and atoms in r²SCAN+U+D4, polymorph F3. The spin orders are calculated on filling 2
state      atoms  volume (Å³ an atom)  space group  E (eV)         gap (eV)  moments (μB)
filling 1  42     24.423               P1           -133475.86228  2.929     Fe +3.36,+3.67,+3.67,+3.67,+3.34 Co +2.72,+2.72,+2.72,+2.72,+2.72
filling 2  42     24.434               P1           -133475.8685   2.941     Fe +3.37,+3.67,+3.67,+3.67,+3.34 Co +2.73,+2.72,+2.72,+2.72,+2.72
filling 3  42     24.404               P1           -133475.79589  2.688     Fe +3.36,+3.67,+3.67,+3.67,+3.34 Co +2.72,+2.72,+2.72,+2.72,+2.72

The same in HSE06+D4, polymorph F3
state      E (eV)         gap (eV)  moments (μB)
filling 2  -133198.92901  2.897     O +0.05,+0.12,+0.03 Fe +3.35,+3.64,+3.64,+3.64,+3.33 Co +2.69,+2.69,+2.68,+2.68,+2.68 Br |m| 0.00 to 0.11
filling 3  -133198.85322  2.702     O +0.05,+0.12,+0.03 Fe +3.35,+3.64,+3.64,+3.64,+3.33 Co +2.69,+2.69,+2.69,+2.69,+2.69 Br |m| 0.00 to 0.11

The primitive cell to which the supercells and wavevectors below refer, and its spins, polymorph F3
a =   3.2169  -5.6485  -0.0045  (Å; length 6.500)
b =  -6.4897  -0.0113  -0.0040  (Å; length 6.490)
c =   1.9119   1.7756 -27.9639  (Å; length 28.085)
element  fractional position   moment (μB)
Fe       0.6895 0.8114 0.9774  +3.37
Fe       0.6501 0.9202 0.2780  +3.67
Fe       0.3157 0.2536 0.2779  +3.67
Fe       0.0539 0.6875 0.5028  +3.67
Fe       0.3097 0.5019 0.0483  +3.34
Co       0.9820 0.5866 0.2779  +2.73
Co       0.3871 0.3542 0.5027  +2.72
Co       0.4587 0.1239 0.7263  +2.72
Co       0.7918 0.7907 0.7264  +2.72
Co       0.1254 0.4576 0.7264  +2.72

Collinear spin orders in r²SCAN+U, polymorph F3: the lowest 14 of 36, each against parallel spins in its own supercell (rows of the matrix on the primitive cell)
supercell    spins                 above parallel (meV a primitive cell)  gap (eV)
100/010/001  uddudduddd            -40.476                                2.94
100/010/001  uuudduduuu            -40.451                                2.94
101/011/002  udduuduuuudddudduuuu  -39.436                                2.94
100/010/001  uuuuduuddd            -39.052                                2.94
100/010/001  uuuddudddd            -38.933                                2.94
100/011/002  udduududddduuuduuddd  -37.355                                3.02
200/010/001  dudduuddududuudduudu  -35.203                                3.08
101/011/002  uuuduudududddudududu  -29.926                                2.95
101/011/002  dududdddddudududdddd  -29.635                                2.82
100/010/001  uduuddduuu            -29.389                                2.95
100/010/001  uudududddd            -29.230                                2.95
100/010/001  uuuudduuuu            -28.941                                3.04
100/010/001  uudududuuu            -28.784                                2.96
100/010/001  udddduuuuu            -26.929                                3.04

The order that is called the lowest from here on, polymorph F3
uddudduddd in 100/010/001

Heisenberg fit, E = −Σ J s·s′ over pairs of unit spins within 7.75 Å, polymorph F3: 36 orders, rms energy 24.440 meV, rms miss of an order that is left out 2.043 meV
pair   distance (Å)  pairs a cell  J (meV)         error (meV)
Co–Co  3.74–3.77     9             0.699           0.068
Co–Co  6.49–6.63     18            0.030           0.054
Co–Co  7.32–7.49     6             -0.124          0.089
Co–Co  7.53–7.61     9             -0.243          0.064
Co–Fe  3.74–3.78     9             0.858           0.059
Co–Fe  6.29–6.29     2             -0.208          0.148
Co–Fe  6.61–6.63     3             0.118           0.117
Co–Fe  6.90–7.09     2             -0.001          0.144
Co–Fe  7.31–7.49     6             -0.122          0.084
Co–Fe  7.52–7.61     11            -0.256          0.066
Fe–Fe  3.15–3.15     1             -17.548         0.351
Fe–Fe  3.75–3.76     3             0.426           0.122
Fe–Fe  4.58–4.58     1             -0.162          0.406
Fe–Fe  5.70–5.70     1             0.107           0.330
Fe–Fe  6.33–6.50     11            -0.076          0.048
Fe–Fe  6.54–6.71     6             -0.019          0.089
Fe–Fe  6.76–6.76     1             -0.129          0.211
Fe–Fe  7.31–7.48     7             -0.012          0.060
Fe–Fe  7.53–7.54     2             not determined

Our DFT code, HSE06, polymorph F3, the lowest order, run in supercell 100/010/001
Crystal: 42 atoms, lattice volume = 1026.211 Å³
Magnetization: -13.0000 μB (199.0000 up, 212.0000 down)
Absolute magnetization: 35.2272 μB (∫|ρ↑−ρ↓|, with the PAW one-centre terms)
E sigma→0 (E₀):  -133188.690399 eV

Our DFT code, HSE06, polymorph F3, a rival (uuudduduuu in 100/010/001), run in supercell 100/010/001
Crystal: 42 atoms, lattice volume = 1026.211 Å³
Magnetization: 13.0000 μB (212.0000 up, 199.0000 down)
Absolute magnetization: 35.2234 μB (∫|ρ↑−ρ↓|, with the PAW one-centre terms)
E sigma→0 (E₀):  -133188.690469 eV

That rival above the lowest order, polymorph F3. It is the closest among the orders that fit one supercell with the lowest, kept their moments before the hybrid and differ from it in the fitted pairs' alignments. The hybrid's difference is rounded to a hundredth of a meV
functional  meV a primitive cell
r²SCAN+U    0.024
HSE06       -0.070

Classical Monte Carlo on the fitted couplings, without anisotropy, polymorph F3. Those that aren't determined keep the damped fit's own values. The order parameter m is the root of the spins' share in their strongest wavevector, and the other columns are the largest cell's. χ is from the net moment's mean square with nothing subtracted, so in a cell with a net moment it grows with the cell
T (K)  m, 720 spins  m, 1280 spins  m, 2880 spins  C (k_B a spin)  χ (μB/T a spin)  net moment / saturation  wavevector
1.78   0.813         0.799          0.789          0.99            1.45             0.018                    0 0 0.5
2.21   0.785         0.773          0.751          1.11            1.6              0.022                    0 0 0.5
2.93   0.737         0.724          0.698          1.11            1.66             0.025                    0 0 0.5
3.88   0.662         0.643          0.612          1.23            2.13             0.032                    0 0 0.5
5      0.571         0.532          0.499          1.12            1.91             0.036                    0 0 0.5
6.37   0.391         0.326          0.244          1.33            3.03             0.051                    0 0 0.5
8.46   0.253         0.204          0.148          1.08            0.738            0.029                    0.083 0.083 0.5
10.5   0.228         0.179          0.125          0.71            0.415            0.024                    0.083 0.083 0.5
13.9   0.212         0.163          0.112          0.45            0.22             0.020                    0 0.083 0

Peaks in that Monte Carlo, polymorph F3
spins  peak of m's variance (K)  maximum of smoothed C (K)  its height (k_B a spin)
720    5.99                      6.37                       1.32
1280   6.02                      5.94                       1.44
2880   5.78                      6.37                       1.30
peak of m's variance for 8 sets of couplings drawn from the fit's errors, each cooled through half as many temperatures, 720 spins (K): 6.59, 5.04, 3.42, 6.44, 5.46, 3.8, 2.76, 5.95
their standard deviation (K): 1.45
m at the lowest temperature (1.44 K), from the smallest cell to the largest: 0.832, 0.826, 0.805
the largest cell's strongest wavevector at the 22 temperatures below the peak: 0 0 0.5 at 22
its highest m there: 0.805

The lowest order after its own relaxation in r²SCAN+U+D4, polymorph F3
state         atoms  volume (Å³ an atom)  space group  E (eV)         gap (eV)  moments (μB)
lowest order  42     24.429               P1           -133475.91115  2.949     Fe +3.35,-3.67,-3.67,+3.67,-3.32 Co -2.73,+2.72,-2.72,-2.72,-2.72



Our DFT code, the lowest of the runs with spin–orbit coupling, polymorph F3. Fully relativistic potentials give this energy a zero of its own.
r²SCAN+U gives a shell that isn't half full too little orbital moment, in an f shell by several times, so its orbital and total moments here are unreliable
Magnetization: |M| = 12.9898 μB,  M = (+0.0003, -9.1857, -9.1846) μB
E sigma→0 (E₀):  -133364.883528 eV
--- Hubbard shell moments (per corrected site; Tr N in electrons; μ in μ_B) ---
  shell 0 (Fe): Tr N=6.2409  μ_S=(-0.0002, +2.6246, +2.6242)  μ_L=(-0.0101, +0.0435, +0.0261)  μ=(-0.0103, +2.6681, +2.6503)
  shell 1 (Fe): Tr N=6.2574  μ_S=(-0.0001, -2.6344, -2.6345)  μ_L=(-0.0069, -0.0332, -0.0411)  μ=(-0.0071, -2.6675, -2.6756)
  shell 2 (Fe): Tr N=6.2569  μ_S=(+0.0002, -2.6346, -2.6347)  μ_L=(+0.0107, -0.0411, -0.0482)  μ=(+0.0109, -2.6757, -2.6830)
  shell 3 (Fe): Tr N=6.2566  μ_S=(+0.0001, +2.6340, +2.6341)  μ_L=(+0.0064, +0.0330, +0.0409)  μ=(+0.0065, +2.6670, +2.6750)
  shell 4 (Fe): Tr N=6.2573  μ_S=(+0.0002, -2.6182, -2.6187)  μ_L=(+0.0045, -0.0211, -0.0411)  μ=(+0.0046, -2.6393, -2.6598)
  (the other shells' lines are left out)

Our DFT code, high-frequency dielectric tensor by linear response in HSE06, polymorph F3, and the hybrid's share of exact exchange
  3.886   -0.007    0.002
 -0.007    3.836    0.018
  0.002    0.018    3.288
3 / trace = 3 / 11.010 = 0.272
Our DFT code warned that the k-mesh looks too coarse for this response.

On the structure relaxed in r2SCAN+EpsX+D4, polymorph F3 (42 atoms, P1, 23.958 Å³ an atom). The gaps are between the points of a coarse k-mesh, and so are upper limits
method and order                E (eV)         gap (eV)  net moment (μB)  moments (μB)
r2SCAN+EpsX+D4, lowest order    -133448.54019  4.596     -13.0            Fe +3.37,-3.68,-3.68,+3.68,-3.34 Co -2.73,+2.73,-2.73,-2.73,-2.73
r2SCAN+EpsX+D4, parallel spins  -133448.49281  4.592     35.0             O +0.05,+0.12,+0.03 Fe +3.38,+3.68,+3.68,+3.68,+3.35 Co +2.74,+2.73,+2.73,+2.73,+2.73
HSE06+D4, lowest order          -133198.17018  2.453     -11.0            Fe +3.31,-3.63,-3.63,+3.63,-3.28 Co -0.89,+2.68,-2.67,-2.67,-2.67 Br |m| 0.00 to 0.11
runs in which some moments turned over or changed size, to under a third, and which so ended in another state than they started in: the third row
runs in which an ion fell to a lower spin than it had in that relaxation, so that their energies don't compare spin orders: the third row

The lowest order's own cell after that relaxation, and its moments over 0.3 μB, polymorph F3
a =   3.1985  -5.6152  -0.0015  (Å; length 6.462)
b =  -6.4539  -0.0119  -0.0051  (Å; length 6.454)
c =   1.8964   1.7771 -27.7340  (Å; length 27.855)
element  fractional position   moment (μB)
Fe       0.6865 0.8083 0.9781  +3.37
Fe       0.6502 0.9205 0.2784  -3.68
Fe       0.3159 0.2538 0.2784  -3.68
Fe       0.0536 0.6877 0.5025  +3.68
Fe       0.3119 0.5041 0.0479  -3.34
Co       0.9824 0.5867 0.2784  -2.73
Co       0.3869 0.3546 0.5024  +2.73
Co       0.4588 0.1243 0.7261  -2.73
Co       0.7920 0.7913 0.7262  -2.73
Co       0.1253 0.4578 0.7261  -2.73

### Limits

An order is the lowest only among the collinear ones that were tried, and on the one state of the open shells that they started from. Any temperature is for classical spins with fitted couplings. For an open f shell that isn't half filled, those leave out the shell's large anisotropy, and the temperature is no prediction.

## Charges and bonding of Zn5Fe5Co5Br24O3 in polymorph F3

Values are weighted means over 2 orderings of this polymorph, ordering F3-1 (P1) (83%) and ordering F3-709 (P1) (16%), which together stand for 99% of its weight at 300 K. Each one's share includes the orderings that it stands for, which have no DFT of their own. Their spin orders differ, so the means and the spread mix the effect of that with the effect of the atoms' order.

Bader's analysis divides space at the surfaces across which the electron density has no gradient, so that each nucleus has a basin. The basins were found in the density of all electrons, rebuilt from the projector-augmented waves, with the weights of Yu and Trinkle in critic2. The smooth valence density was then added up in them, since a grid can't resolve the cusps at the nuclei.

### Ordering F3-1 (P1)

The cell has 42 atoms, and these vectors in Å, which fix the axes x, y and z and all fractional coordinates: a₁ = (6.4402, -0.0049, 0.0006); a₂ = (-3.2063, 5.5815, 0.0059); a₃ = (-1.9073, -1.7484, 27.5666). The density is that of r²SCAN+rVV10 in VASP at 600 eV, on a 3×3×1 mesh of k-points, and is tabulated on a grid of 108×108×480 points. A Hubbard U − J of 2.1 eV on the d shell of Fe and 2.3 eV on the d shell of Co is added, as calculated in VASP for this composition, chosen within the range tried to match HSE06's moment, and the structure is kept as it was relaxed, without a U and with the relaxation's own spins. The spins are in the lowest collinear order that was found for a cell of 42 atoms, with opposed sublattices.

```
       N       E                     dE             d eps       ncg     rms          rms(c)
DAV:   1     0.104586779086E+05    0.10459E+05   -0.16085E+05  6180   0.316E+03
DAV:   2     0.287185194896E+04   -0.75868E+04   -0.71119E+04  6600   0.124E+03
DAV:   3     0.230031684205E+03   -0.26418E+04   -0.25052E+04  9405   0.885E+02
DAV:   4    -0.452171878153E+03   -0.68220E+03   -0.62014E+03 10050   0.560E+02
DAV:   5    -0.612988288743E+03   -0.16082E+03   -0.15302E+03 10110   0.362E+02
DAV:   6    -0.656917477925E+03   -0.43929E+02   -0.42763E+02 10200   0.174E+02    0.559E+01
DAV:   7    -0.536952083176E+03    0.11997E+03   -0.46393E+02 10095   0.263E+02    0.359E+01
DAV:   8    -0.539187962162E+03   -0.22359E+01   -0.10200E+02  9900   0.182E+02    0.547E+01
DAV:   9    -0.540993207325E+03   -0.18052E+01   -0.10725E+02 10050   0.912E+01    0.406E+01
DAV:  10    -0.540761399982E+03    0.23181E+00   -0.13822E+01  9975   0.498E+01    0.322E+01
DAV:  11    -0.540017076037E+03    0.74432E+00   -0.38668E+00 10020   0.327E+01    0.276E+01
DAV:  12    -0.539467513438E+03    0.54956E+00   -0.15167E+00 10080   0.254E+01    0.249E+01
DAV:  13    -0.539537233006E+03   -0.69720E-01   -0.84639E+00  8730   0.389E+01    0.221E+01
DAV:  14    -0.539601899831E+03   -0.64667E-01   -0.21456E+00  9495   0.142E+01    0.148E+01
DAV:  15    -0.540911697682E+03   -0.13098E+01   -0.23431E+00  9150   0.151E+01    0.152E+01
DAV:  16    -0.541535050089E+03   -0.62335E+00   -0.42460E-01  9540   0.138E+01    0.146E+01
DAV:  17    -0.543938791167E+03   -0.24037E+01   -0.43196E+00  8835   0.346E+01    0.157E+01
DAV:  18    -0.544344799158E+03   -0.40601E+00   -0.16917E+00 10080   0.181E+01    0.131E+01
DAV:  19    -0.545280063527E+03   -0.93526E+00   -0.13154E+00  9780   0.263E+01    0.100E+01
DAV:  20    -0.545562172927E+03   -0.28211E+00   -0.30200E+00  9345   0.507E+01    0.544E+00
DAV:  21    -0.545983533060E+03   -0.42136E+00   -0.14884E+00 10125   0.260E+01    0.435E+00
DAV:  22    -0.546104930040E+03   -0.12140E+00   -0.36541E-01 10170   0.146E+01    0.396E+00
DAV:  23    -0.546195012342E+03   -0.90082E-01   -0.16397E-01  9750   0.134E+01    0.296E+00
DAV:  24    -0.546259531349E+03   -0.64519E-01   -0.21571E-01 10140   0.142E+01    0.194E+00
DAV:  25    -0.546264370156E+03   -0.48388E-02   -0.13197E-01 10020   0.834E+00    0.143E+00
DAV:  26    -0.546255675495E+03    0.86947E-02   -0.58751E-02 10185   0.468E+00    0.122E+00
DAV:  27    -0.546242083124E+03    0.13592E-01   -0.21428E-02  9795   0.353E+00    0.111E+00
DAV:  28    -0.546224332814E+03    0.17750E-01   -0.17411E-02 10200   0.404E+00    0.959E-01
DAV:  29    -0.546212583044E+03    0.11750E-01   -0.19380E-02 10020   0.329E+00    0.826E-01
DAV:  30    -0.546207228361E+03    0.53547E-02   -0.90987E-03 10125   0.176E+00    0.735E-01
DAV:  31    -0.546194709025E+03    0.12519E-01   -0.73547E-03  9915   0.328E+00    0.584E-01
DAV:  32    -0.546186386324E+03    0.83227E-02   -0.11380E-02 10110   0.265E+00    0.488E-01
DAV:  33    -0.546176659450E+03    0.97269E-02   -0.96819E-03 10095   0.328E+00    0.394E-01
DAV:  34    -0.546168764348E+03    0.78951E-02   -0.15773E-02 10110   0.380E+00    0.303E-01
DAV:  35    -0.546167454283E+03    0.13101E-02   -0.20451E-02 10050   0.252E+00    0.221E-01
DAV:  36    -0.546167586122E+03   -0.13184E-03   -0.95140E-03  9840   0.133E+00    0.177E-01
DAV:  37    -0.546167523629E+03    0.62493E-04   -0.27776E-03  9960   0.752E-01    0.150E-01
DAV:  38    -0.546167321531E+03    0.20210E-03   -0.13415E-03  9750   0.985E-01    0.112E-01
DAV:  39    -0.546167302417E+03    0.19114E-04   -0.32862E-03  9495   0.208E+00    0.772E-02
DAV:  40    -0.546167639792E+03   -0.33737E-03   -0.31767E-03 10110   0.358E-01    0.728E-02
DAV:  41    -0.546167793338E+03   -0.15355E-03   -0.60596E-04  7695   0.477E-01    0.654E-02
DAV:  42    -0.546168121771E+03   -0.32843E-03   -0.15783E-03  8880   0.874E-01    0.595E-02
DAV:  43    -0.546168490471E+03   -0.36870E-03   -0.17643E-03  9495   0.661E-01    0.600E-02
DAV:  44    -0.546168685488E+03   -0.19502E-03   -0.81137E-04  9855   0.306E-01    0.607E-02
DAV:  45    -0.546168843621E+03   -0.15813E-03   -0.38486E-04  6915   0.302E-01    0.593E-02
DAV:  46    -0.546169083470E+03   -0.23985E-03   -0.16085E-03  8745   0.616E-01    0.536E-02
DAV:  47    -0.546169090030E+03   -0.65599E-05   -0.90016E-04  9450   0.824E-01    0.455E-02
DAV:  48    -0.546169230207E+03   -0.14018E-03   -0.97527E-04  8790   0.484E-01    0.495E-02
DAV:  49    -0.546169326050E+03   -0.95843E-04   -0.46541E-04  8670   0.191E-01    0.499E-02
DAV:  50    -0.546169359532E+03   -0.33482E-04   -0.96752E-05  5505   0.138E-01    0.508E-02
DAV:  51    -0.546169420426E+03   -0.60894E-04   -0.31254E-04  5655   0.264E-01    0.521E-02
DAV:  52    -0.546169420125E+03    0.30103E-06   -0.24391E-04  6360   0.347E-01    0.475E-02
DAV:  53    -0.546169569279E+03   -0.14915E-03   -0.15045E-03  9090   0.501E-01    0.382E-02
DAV:  54    -0.546169695005E+03   -0.12573E-03   -0.11085E-03  8490   0.387E-01    0.388E-02
DAV:  55    -0.546169774492E+03   -0.79486E-04   -0.44167E-04  6915   0.241E-01    0.380E-02
DAV:  56    -0.546169824707E+03   -0.50215E-04   -0.30910E-04  6540   0.175E-01    0.335E-02
DAV:  57    -0.546169869766E+03   -0.45059E-04   -0.43064E-04  6225   0.447E-01    0.238E-02
DAV:  58    -0.546169927302E+03   -0.57537E-04   -0.50745E-04  7770   0.191E-01    0.199E-02
DAV:  59    -0.546169966090E+03   -0.38788E-04   -0.28532E-04  6285   0.165E-01    0.188E-02
DAV:  60    -0.546170000726E+03   -0.34636E-04   -0.26204E-04  6015   0.142E-01    0.177E-02
DAV:  61    -0.546170029889E+03   -0.29163E-04   -0.22843E-04  6705   0.109E-01    0.170E-02
DAV:  62    -0.546170058716E+03   -0.28827E-04   -0.18729E-04  5025   0.136E-01    0.157E-02
DAV:  63    -0.546170086510E+03   -0.27794E-04   -0.21723E-04  5985   0.108E-01    0.147E-02
DAV:  64    -0.546170124262E+03   -0.37752E-04   -0.53948E-04  5820   0.186E-01    0.143E-02
DAV:  65    -0.546170154483E+03   -0.30221E-04   -0.21612E-04  6240   0.859E-02    0.138E-02
DAV:  66    -0.546170177687E+03   -0.23204E-04   -0.19982E-04  4650   0.109E-01    0.134E-02
DAV:  67    -0.546170201299E+03   -0.23613E-04   -0.19761E-04  5430   0.103E-01    0.130E-02
DAV:  68    -0.546170221588E+03   -0.20289E-04   -0.13380E-04  6555   0.576E-02    0.128E-02
DAV:  69    -0.546170239640E+03   -0.18052E-04   -0.12300E-04  4260   0.861E-02    0.126E-02
DAV:  70    -0.546170238379E+03    0.12608E-05   -0.24402E-05  4410   0.450E-02
   1 F= -.54617024E+03 E0= -.54617024E+03  d E =-.140399E-42  mag=   -12.9999
```

This is critic2's table, with the atoms in order of atomic number. Volumes are in bohr³, each of 0.14818 Å³. The last column has the valence electrons in each basin, and the columns cp, ncp and mult, which label the sites, aren't used. Nor are Pop and Lap, the sums of the whole density and its Laplacian, which the cusps spoil.

```
* Integrated atomic properties
# Integrable properties 1 to 4
# Id   cp   ncp   Name  Z   mult     Volume            Pop             Lap          electrons
  1    1    1      O    8   --   8.86193009E+01  9.28089218E+00  6.75551629E-02  7.28847770E+00
  2    2    2      O    8   --   8.84763029E+01  9.28573443E+00 -3.04410423E+00  7.30613147E+00
  3    3    3      O    8   --   9.18734183E+01  9.30921861E+00  2.14807006E-01  7.26476066E+00
  4    4    4      Fe   26  --   8.04795608E+01  2.65681879E+01  2.71646887E+00  1.46811369E+01
  5    5    5      Fe   26  --   7.68018561E+01  2.43791901E+01 -3.79718112E-01  1.47719109E+01
  6    6    6      Fe   26  --   7.68337162E+01  2.45478843E+01 -2.92711836E+00  1.47718257E+01
  7    7    7      Fe   26  --   7.66942861E+01  2.49849332E+01 -3.47023515E+00  1.47712697E+01
  8    8    8      Fe   26  --   7.95689092E+01  2.41436286E+01 -2.45100538E-01  1.47266457E+01
  9    9    9      Co   27  --   7.57040011E+01  2.52500316E+01 -2.24998440E+00  1.58626285E+01
  10   10   10     Co   27  --   7.54469467E+01  2.53705089E+01 -4.17560419E+00  1.58632151E+01
  11   11   11     Co   27  --   7.51720867E+01  2.51422047E+01 -8.68395804E-01  1.58633709E+01
  12   12   12     Co   27  --   7.52330994E+01  2.49831527E+01 -9.14635407E-01  1.58629679E+01
  13   13   13     Co   27  --   7.52054381E+01  2.50397018E+01 -5.77847327E-01  1.58631355E+01
  14   14   14     Zn   30  --   7.61410406E+01  2.88030914E+01 -2.32742126E+00  1.09261392E+01
  15   15   15     Zn   30  --   7.63386842E+01  2.76642660E+01 -7.99186586E-01  1.08147726E+01
  16   16   16     Zn   30  --   8.39064688E+01  2.78193846E+01 -7.45514973E+00  1.09266650E+01
  17   17   17     Zn   30  --   7.69905329E+01  2.76990787E+01  5.93596717E-01  1.08658024E+01
  18   18   18     Zn   30  --   7.81177894E+01  3.15684575E+01  2.21988052E-03  1.08540544E+01
  19   19   19     Br   35  --   2.16117440E+02  3.45526036E+01 -6.86454180E-01  7.57068759E+00
  20   20   20     Br   35  --   2.25526659E+02  3.47472529E+01  3.77297733E+00  7.59414356E+00
  21   21   21     Br   35  --   2.11966279E+02  3.42085969E+01  3.72918656E-01  7.60186986E+00
  22   22   22     Br   35  --   2.09610493E+02  3.46994291E+01  1.03125594E+00  7.56651000E+00
  23   23   23     Br   35  --   2.10119524E+02  3.45744103E+01  3.63947297E-02  7.56936320E+00
  24   24   24     Br   35  --   2.12495609E+02  4.25513081E+01  9.36425677E-01  7.57748924E+00
  25   25   25     Br   35  --   2.35689442E+02  3.71436690E+01  8.68794001E-01  7.58955969E+00
  26   26   26     Br   35  --   2.28633289E+02  3.95623620E+01  7.25176399E+00  7.55149987E+00
  27   27   27     Br   35  --   2.14934058E+02  3.54064991E+01 -6.77496891E-02  7.57047450E+00
  28   28   28     Br   35  --   2.23257716E+02  3.43353124E+01 -8.56166842E-01  7.59742672E+00
  29   29   29     Br   35  --   2.11557078E+02  3.44596910E+01 -5.14210935E-01  7.60041953E+00
  30   30   30     Br   35  --   2.09510018E+02  3.45659364E+01  7.16409798E-01  7.56634764E+00
  31   31   31     Br   35  --   2.10763614E+02  3.53511974E+01  6.76057043E-01  7.57277202E+00
  32   32   32     Br   35  --   2.12307613E+02  3.45484924E+01  1.82035207E+00  7.57531156E+00
  33   33   33     Br   35  --   2.47597555E+02  3.44686546E+01  1.57042508E-01  7.55322982E+00
  34   34   34     Br   35  --   2.25516881E+02  3.80817770E+01 -6.40230606E+00  7.49490740E+00
  35   35   35     Br   35  --   2.15460894E+02  3.44665105E+01  6.57367529E-01  7.56997244E+00
  36   36   36     Br   35  --   2.21182330E+02  3.99361288E+01  1.81068055E+00  7.59615216E+00
  37   37   37     Br   35  --   2.11226592E+02  3.45850314E+01  1.28007344E+00  7.60005457E+00
  38   38   38     Br   35  --   2.08877396E+02  3.46070968E+01  6.40693079E-01  7.56617700E+00
  39   39   39     Br   35  --   2.10923882E+02  3.60485953E+01  1.25918604E+00  7.57082515E+00
  40   40   40     Br   35  --   2.11874801E+02  3.42149789E+01  5.14817430E+00  7.57355074E+00
  41   41   41     Br   35  --   2.44250840E+02  3.47241132E+01 -7.56013590E-01  7.53218268E+00
  42   42   42     Br   35  --   2.27568039E+02  3.44042789E+01  6.68618808E+00  7.55416502E+00
------------------------------------------------------------------------------------------------
  Sum                            6.68457148E+03  1.27808347E+03 -5.68789460E-12  4.11000002E+02
```

critic2 took 16.5 s, reading the grids included, with 16 threads (Intel(R) Xeon(R) Processor).

The basins hold 411.000 of the cell's 411 valence electrons, and fill 990.55 of its 990.55 Å³. An atom's charge is the valence count that the calculation gives it, less the electrons N in its basin. Its radius is that of a sphere of the basin's volume.

The moments are sums of VASP's spin density in soft-edged spheres round the atoms, as large as can be without overlapping (radii Fe 0.88 Å, Co 1.17 Å). They miss the spin between the spheres, so they can lie below VASP's projected moments.

| Site | Atoms | Fractional position | Valence | N | Charge (e) | Volume (Å³) | Radius (Å) | Moment in a sphere (μB) |
| --- | --- | --- | --- | --- | --- | --- | --- | --- |
| Zn1 | 1 | 0.979 0.279 0.498 | 12 | 10.926 | +1.074 | 11.28 | 1.39 | 0.00 |
| Zn2 | 1 | 0.060 0.766 0.970 | 12 | 10.815 | +1.185 | 11.31 | 1.39 | 0.00 |
| Zn3 | 1 | 0.787 0.570 0.062 | 12 | 10.927 | +1.073 | 12.43 | 1.44 | 0.00 |
| Zn4 | 1 | 0.558 0.265 0.960 | 12 | 10.866 | +1.134 | 11.41 | 1.40 | 0.00 |
| Zn5 | 1 | 0.406 0.915 0.050 | 12 | 10.854 | +1.146 | 11.58 | 1.40 | 0.00 |
| Fe1 | 1 | 0.193 0.313 0.021 | 16 | 14.681 | +1.319 | 11.93 | 1.42 | +3.28 |
| Fe2 | 1 | 0.078 0.351 0.721 | 16 | 14.772 | +1.228 | 11.38 | 1.40 | -3.30 |
| Fe3 | 1 | 0.743 0.680 0.721 | 16 | 14.772 | +1.228 | 11.39 | 1.40 | -3.30 |
| Fe4 | 1 | 0.313 0.946 0.498 | 16 | 14.771 | +1.229 | 11.36 | 1.39 | +3.30 |
| Fe5 | 1 | 0.487 0.679 0.952 | 16 | 14.727 | +1.273 | 11.79 | 1.41 | -3.27 |
| Co1 | 1 | 0.413 0.017 0.721 | 17 | 15.863 | +1.137 | 11.22 | 1.39 | -2.68 |
| Co2 | 1 | 0.644 0.612 0.498 | 17 | 15.863 | +1.137 | 11.18 | 1.39 | +2.68 |
| Co3 | 1 | 0.878 0.541 0.275 | 17 | 15.863 | +1.137 | 11.14 | 1.39 | -2.67 |
| Co4 | 1 | 0.211 0.208 0.274 | 17 | 15.863 | +1.137 | 11.15 | 1.39 | -2.67 |
| Co5 | 1 | 0.544 0.874 0.274 | 17 | 15.863 | +1.137 | 11.14 | 1.39 | -2.67 |
| Br1 | 1 | 0.523 0.193 0.222 | 7 | 7.571 | -0.571 | 32.03 | 1.97 | -0.09 |
| Br2 | 1 | 0.766 0.364 0.775 | 7 | 7.594 | -0.594 | 33.42 | 2.00 | -0.09 |
| Br3 | 1 | 0.718 0.000 0.668 | 7 | 7.602 | -0.602 | 31.41 | 1.96 | -0.09 |
| Br4 | 1 | 0.901 0.223 0.326 | 7 | 7.566 | -0.566 | 31.06 | 1.95 | -0.09 |
| Br5 | 1 | 0.338 0.627 0.550 | 7 | 7.569 | -0.569 | 31.14 | 1.95 | +0.06 |
| Br6 | 1 | 0.620 0.926 0.444 | 7 | 7.577 | -0.577 | 31.49 | 1.96 | +0.06 |
| Br7 | 1 | 0.833 0.112 0.944 | 7 | 7.590 | -0.590 | 34.93 | 2.03 | 0.00 |
| Br8 | 1 | 0.823 0.192 0.077 | 7 | 7.551 | -0.551 | 33.88 | 2.01 | +0.02 |
| Br9 | 1 | 0.853 0.859 0.223 | 7 | 7.571 | -0.571 | 31.85 | 1.97 | -0.09 |
| Br10 | 1 | 0.102 0.032 0.774 | 7 | 7.597 | -0.597 | 33.08 | 1.99 | -0.09 |
| Br11 | 1 | 0.059 0.668 0.668 | 7 | 7.600 | -0.600 | 31.35 | 1.96 | -0.09 |
| Br12 | 1 | 0.234 0.890 0.326 | 7 | 7.566 | -0.566 | 31.05 | 1.95 | -0.09 |
| Br13 | 1 | 0.669 0.298 0.551 | 7 | 7.573 | -0.573 | 31.23 | 1.95 | +0.06 |
| Br14 | 1 | 0.953 0.595 0.444 | 7 | 7.575 | -0.575 | 31.46 | 1.96 | +0.06 |
| Br15 | 1 | 0.181 0.755 0.892 | 7 | 7.553 | -0.553 | 36.69 | 2.06 | -0.03 |
| Br16 | 1 | 0.140 0.853 0.112 | 7 | 7.495 | -0.495 | 33.42 | 2.00 | 0.00 |
| Br17 | 1 | 0.186 0.523 0.222 | 7 | 7.570 | -0.570 | 31.93 | 1.97 | -0.09 |
| Br18 | 1 | 0.435 0.703 0.775 | 7 | 7.596 | -0.596 | 32.78 | 1.99 | -0.09 |
| Br19 | 1 | 0.390 0.331 0.668 | 7 | 7.600 | -0.600 | 31.30 | 1.96 | -0.09 |
| Br20 | 1 | 0.567 0.556 0.326 | 7 | 7.566 | -0.566 | 30.95 | 1.95 | -0.09 |
| Br21 | 1 | 0.000 0.961 0.550 | 7 | 7.571 | -0.571 | 31.26 | 1.95 | +0.06 |
| Br22 | 1 | 0.291 0.266 0.444 | 7 | 7.574 | -0.574 | 31.40 | 1.96 | +0.06 |
| Br23 | 1 | 0.475 0.411 0.886 | 7 | 7.532 | -0.532 | 36.19 | 2.05 | -0.03 |
| Br24 | 1 | 0.456 0.506 0.104 | 7 | 7.554 | -0.554 | 33.72 | 2.00 | +0.03 |
| O1 | 1 | 0.301 0.091 0.003 | 6 | 7.288 | -1.288 | 13.13 | 1.46 | +0.06 |
| O2 | 1 | 0.282 0.640 0.003 | 6 | 7.306 | -1.306 | 13.11 | 1.46 | -0.02 |
| O3 | 1 | 0.749 0.593 0.993 | 6 | 7.265 | -1.265 | 13.61 | 1.48 | -0.03 |

For an error bar the charges were found again in r²SCAN+U with lighter settings: 500 eV, a 2×2×1 mesh, a grid of 90×90×384 points and no rVV10.

```
* Integrated atomic properties
# Integrable properties 1 to 4
# Id   cp   ncp   Name  Z   mult     Volume            Pop             Lap          electrons
  1    1    1      O    8   --   8.87288265E+01  9.41195406E+00 -1.14053904E+00  7.28950711E+00
  2    2    2      O    8   --   8.84866331E+01  9.28814184E+00  1.06796481E+00  7.30553067E+00
  3    3    3      O    8   --   9.18695837E+01  9.22633820E+00  8.50866554E-02  7.26608570E+00
  4    4    4      Fe   26  --   8.03805751E+01  2.60595786E+01  2.68008353E-01  1.46784922E+01
  5    5    5      Fe   26  --   7.67086749E+01  2.47844715E+01 -1.31488000E+00  1.47644208E+01
  6    6    6      Fe   26  --   7.67573115E+01  2.60453619E+01 -1.78382948E+00  1.47643044E+01
  7    7    7      Fe   26  --   7.65803556E+01  3.15793848E+01 -8.07505891E-01  1.47631324E+01
  8    8    8      Fe   26  --   7.95541797E+01  2.37722666E+01  5.17823567E-01  1.47230972E+01
  9    9    9      Co   27  --   7.55798833E+01  2.52977665E+01 -1.87104669E+00  1.58549116E+01
  10   10   10     Co   27  --   7.53156194E+01  3.78127792E+01 -2.09996379E+00  1.58550337E+01
  11   11   11     Co   27  --   7.50864552E+01  2.47298575E+01 -7.00603135E+00  1.58561844E+01
  12   12   12     Co   27  --   7.51477953E+01  2.50391342E+01 -7.38634630E+00  1.58559005E+01
  13   13   13     Co   27  --   7.51202872E+01  2.48662623E+01 -8.66525498E+00  1.58559480E+01
  14   14   14     Zn   30  --   7.61744035E+01  4.24702222E+01 -3.89872917E-01  1.09230050E+01
  15   15   15     Zn   30  --   7.63322580E+01  2.75111539E+01  6.20138900E-01  1.08132421E+01
  16   16   16     Zn   30  --   8.39172381E+01  2.77495686E+01 -2.88346639E+00  1.09253090E+01
  17   17   17     Zn   30  --   7.70052484E+01  2.76124736E+01 -4.60476376E-01  1.08645340E+01
  18   18   18     Zn   30  --   7.81277397E+01  2.75880569E+01 -4.71631967E-01  1.08526001E+01
  19   19   19     Br   35  --   2.16185676E+02  3.41603051E+01  4.12984202E-01  7.57411293E+00
  20   20   20     Br   35  --   2.25641616E+02  3.42661311E+01 -6.74865364E-01  7.59768516E+00
  21   21   21     Br   35  --   2.12008272E+02  3.41552735E+01  1.17784524E+00  7.60566385E+00
  22   22   22     Br   35  --   2.09650655E+02  3.71680969E+01  6.84509587E+00  7.57014910E+00
  23   23   23     Br   35  --   2.10323680E+02  3.40954242E+01  1.14313868E+00  7.57479385E+00
  24   24   24     Br   35  --   2.12380593E+02  3.40023270E+01  2.66391340E-02  7.57844552E+00
  25   25   25     Br   35  --   2.36179575E+02  3.53689048E+01 -2.50996940E-01  7.59273702E+00
  26   26   26     Br   35  --   2.28896236E+02  3.41205703E+01  1.81346525E+00  7.55428392E+00
  27   27   27     Br   35  --   2.14984856E+02  3.39890202E+01  2.41585875E-01  7.57385199E+00
  28   28   28     Br   35  --   2.23396040E+02  3.46701338E+01  1.90906893E+00  7.60119443E+00
  29   29   29     Br   35  --   2.11558729E+02  3.44124579E+01 -1.17281733E+00  7.60413072E+00
  30   30   30     Br   35  --   2.09559972E+02  4.16433782E+01  8.37755501E+00  7.56991613E+00
  31   31   31     Br   35  --   2.10750151E+02  3.41412221E+01 -1.18072925E+00  7.57509040E+00
  32   32   32     Br   35  --   2.12380038E+02  3.42548820E+01  2.23570085E+00  7.57942544E+00
  33   33   33     Br   35  --   2.47302112E+02  3.41878974E+01 -3.88963433E-01  7.55480381E+00
  34   34   34     Br   35  --   2.25329299E+02  3.55246636E+01 -5.98778767E-01  7.49544490E+00
  35   35   35     Br   35  --   2.15494272E+02  3.41658008E+01  4.29106466E-01  7.57330702E+00
  36   36   36     Br   35  --   2.21223123E+02  3.43996144E+01  1.75920303E+00  7.59990664E+00
  37   37   37     Br   35  --   2.11323228E+02  3.42455187E+01  2.41105863E+00  7.60368414E+00
  38   38   38     Br   35  --   2.08918405E+02  4.17020104E+01  6.74218065E+00  7.56974073E+00
  39   39   39     Br   35  --   2.10832681E+02  3.40410198E+01  1.62103862E+00  7.57273419E+00
  40   40   40     Br   35  --   2.12042489E+02  3.48657400E+01 -5.39516961E-01  7.57821861E+00
  41   41   41     Br   35  --   2.43889376E+02  3.60010117E+01 -2.80724160E-01  7.53334690E+00
  42   42   42     Br   35  --   2.27447341E+02  3.43465332E+01  1.66354865E+00  7.55609709E+00
------------------------------------------------------------------------------------------------
  Sum                            6.68457148E+03  1.29477271E+03 -1.15263354E-12  4.11000003E+02
```

critic2 took 6.1 s, reading the grids included, with 16 threads (Intel(R) Xeon(R) Processor).

The error bar is the size of the change in each element's mean. It covers the settings, but neither the functional nor the choice of how to divide space.

| Element | First run (e) | Lighter settings (e) | ± |
| --- | --- | --- | --- |
| Zn | +1.122 | +1.124 | 0.002 |
| Fe | +1.255 | +1.261 | 0.006 |
| Co | +1.137 | +1.144 | 0.007 |
| Br | -0.571 | -0.575 | 0.003 |
| O | -1.286 | -1.287 | 0.001 |

Hirshfeld's rule divides space otherwise. It shares the density at each point among the atoms in proportion to their free, neutral densities, and usually gives smaller charges. Here it was applied to the smooth valence density of the first run.

```
* Integrated atomic properties
# Integrable properties 1 to 4
# Id   cp   ncp   Name  Z   mult     Volume            Pop             Lap          electrons
  1    1    1      O    8   --   5.36977345E+01  8.34787886E+00 -2.16876466E+00  6.35560466E+00
  2    2    2      O    8   --   5.31511596E+01  8.32761383E+00 -2.24173582E+00  6.35113139E+00
  3    3    3      O    8   --   5.54631588E+01  8.39997697E+00 -2.08161776E+00  6.35378414E+00
  4    4    4      Fe   26  --   1.36782627E+02  2.76732787E+01  2.32451704E+00  1.57649478E+01
  5    5    5      Fe   26  --   1.36125152E+02  2.54565148E+01  1.57862718E+00  1.58125529E+01
  6    6    6      Fe   26  --   1.36207565E+02  2.56251225E+01  1.57991274E+00  1.58123988E+01
  7    7    7      Fe   26  --   1.35878163E+02  2.60764638E+01  1.63396695E+00  1.58253946E+01
  8    8    8      Fe   26  --   1.40705317E+02  2.52312945E+01  2.12475611E+00  1.57874790E+01
  9    9    9      Co   27  --   1.27992764E+02  2.62423615E+01  1.32643627E+00  1.68207962E+01
  10   10   10     Co   27  --   1.27611361E+02  2.63765796E+01  1.37456870E+00  1.68343009E+01
  11   11   11     Co   27  --   1.27708981E+02  2.61409768E+01  1.33840331E+00  1.68269026E+01
  12   12   12     Co   27  --   1.27648329E+02  2.59815069E+01  1.34046784E+00  1.68261535E+01
  13   13   13     Co   27  --   1.27699574E+02  2.60382406E+01  1.33981006E+00  1.68264708E+01
  14   14   14     Zn   30  --   1.17140238E+02  2.95766956E+01  8.60892404E-01  1.16865277E+01
  15   15   15     Zn   30  --   1.16532418E+02  2.85150973E+01  1.54762233E+00  1.16636400E+01
  16   16   16     Zn   30  --   1.27483801E+02  2.85895704E+01  1.00950379E+00  1.16870177E+01
  17   17   17     Zn   30  --   1.16417815E+02  2.85069784E+01  1.25352178E+00  1.16694274E+01
  18   18   18     Zn   30  --   1.20346181E+02  3.23893234E+01  1.27781584E+00  1.16686519E+01
  19   19   19     Br   35  --   1.89359029E+02  3.40546585E+01 -6.69349972E-01  7.09020826E+00
  20   20   20     Br   35  --   1.97115839E+02  3.42266449E+01 -7.29546752E-01  7.09161849E+00
  21   21   21     Br   35  --   1.83857181E+02  3.36860756E+01 -7.43519156E-01  7.09694573E+00
  22   22   22     Br   35  --   1.84080313E+02  3.42014717E+01 -6.65422992E-01  7.08615024E+00
  23   23   23     Br   35  --   1.84763185E+02  3.40981233E+01 -6.28513700E-01  7.10757955E+00
  24   24   24     Br   35  --   1.86833917E+02  4.20701601E+01 -6.84903674E-01  7.11050817E+00
  25   25   25     Br   35  --   1.98500475E+02  3.66075939E+01 -7.52217745E-01  7.06799521E+00
  26   26   26     Br   35  --   1.96106708E+02  3.90819155E+01 -6.01657362E-01  7.08229028E+00
  27   27   27     Br   35  --   1.88351210E+02  3.49080623E+01 -6.72838276E-01  7.08954846E+00
  28   28   28     Br   35  --   1.94956637E+02  3.38053644E+01 -7.53159597E-01  7.08521652E+00
  29   29   29     Br   35  --   1.83593239E+02  3.39369306E+01 -7.40197171E-01  7.09559804E+00
  30   30   30     Br   35  --   1.83725367E+02  3.40652492E+01 -6.68544923E-01  7.08342276E+00
  31   31   31     Br   35  --   1.85132494E+02  3.48695255E+01 -6.47410590E-01  7.10540024E+00
  32   32   32     Br   35  --   1.86741941E+02  3.40687957E+01 -6.42802654E-01  7.10971760E+00
  33   33   33     Br   35  --   2.19210378E+02  3.40682227E+01 -4.45068719E-01  7.16266401E+00
  34   34   34     Br   35  --   2.01305581E+02  3.76994949E+01 -3.42606008E-01  7.12127196E+00
  35   35   35     Br   35  --   1.88971615E+02  3.39688465E+01 -6.64940611E-01  7.08980852E+00
  36   36   36     Br   35  --   1.91717158E+02  3.94116325E+01 -7.70134844E-01  7.08975972E+00
  37   37   37     Br   35  --   1.83322464E+02  3.40603779E+01 -7.41400960E-01  7.09342747E+00
  38   38   38     Br   35  --   1.83282758E+02  3.41074586E+01 -6.67024784E-01  7.08426010E+00
  39   39   39     Br   35  --   1.85273759E+02  3.55668959E+01 -6.47446715E-01  7.10339094E+00
  40   40   40     Br   35  --   1.86516748E+02  3.37406577E+01 -6.29148136E-01  7.11350069E+00
  41   41   41     Br   35  --   2.16704274E+02  3.43013816E+01 -4.32571996E-01  7.12313082E+00
  42   42   42     Br   35  --   2.00556877E+02  3.39824592E+01 -4.78276765E-01  7.14340630E+00
------------------------------------------------------------------------------------------------
  Sum                            6.68457148E+03  1.27808347E+03 -9.96742133E-10  4.11000002E+02
```

critic2 took 20.1 s, reading the grids included, with 16 threads (Intel(R) Xeon(R) Processor).

| Element | Valence | Mean N | Hirshfeld charge (e) | Bader charge (e) |
| --- | --- | --- | --- | --- |
| Zn | 12 | 11.675 | +0.325 | +1.122 |
| Fe | 16 | 15.801 | +0.199 | +1.255 |
| Co | 17 | 16.827 | +0.173 | +1.137 |
| Br | 7 | 7.101 | -0.101 | -0.571 |
| O | 6 | 6.353 | -0.353 | -1.286 |

The nominal charges are oxidation states that were assumed with the composition, and not calculated, so they need not be this structure's. Against them the mean Bader charges are Zn +1.12 for +2 (56%), Fe +1.26 for +2 (63%), Co +1.14 for +2 (57%), Br -0.57 for -1 (57%) and O -1.29 for -2 (64%).

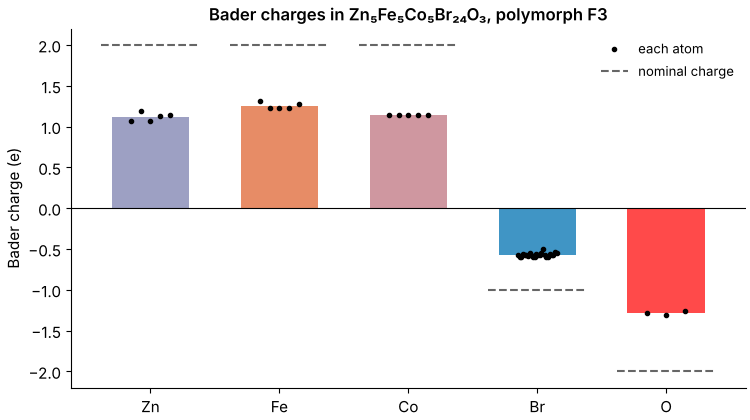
Ordering F3-1 (P1). The Bader charge of each atom (dots) and each element's mean (bars), with the assumed nominal charges (dashed).

Neighbours are pairs with no third atom in the sphere that they span, and within 1.2 times either atom's nearest distance, with each distance scaled by the two covalent radii. A contact with under a fifth of the density of the densest one between the same elements is left out, as is one whose line dips twice. Along each pair's straight line the density of all electrons was interpolated, and its least value found. That lies close to the bond critical point of an unbent bond. It is low where closed shells touch, and higher where electrons are shared. Its place divides the distance into two radii.

| Pair | Distance (Å) | In the cell | Least density (e/Å³) | First radius (Å) | Second radius (Å) |
| --- | --- | --- | --- | --- | --- |
| Zn3–O3 | 1.911 | 1 | 0.700 | 0.94 | 0.97 |
| Zn2–O3 | 1.913 | 1 | 0.692 | 0.94 | 0.98 |
| Zn5–O2 | 1.959 | 1 | 0.617 | 0.96 | 1.00 |
| Zn4–O1 | 1.968 | 1 | 0.610 | 0.96 | 1.00 |
| Zn4–O3 | 2.004 | 1 | 0.561 | 0.96 | 1.04 |
| Zn2–O1 | 2.031 | 1 | 0.524 | 0.97 | 1.06 |
| Zn5–O1 | 2.044 | 1 | 0.509 | 0.98 | 1.06 |
| Zn2–O2 | 2.132 | 1 | 0.413 | 1.02 | 1.11 |
| Fe5–O2 | 1.939 | 1 | 0.676 | 0.95 | 0.99 |
| Fe1–O1 | 1.947 | 1 | 0.657 | 0.95 | 0.99 |
| Fe1–O2 | 1.975 | 1 | 0.610 | 0.97 | 1.01 |
| Fe5–O3 | 2.276 | 1 | 0.295 | 1.09 | 1.18 |
| Zn2–Br15 | 2.341 | 1 | 0.509 | 1.03 | 1.31 |
| Zn3–Br24 | 2.356 | 1 | 0.494 | 1.04 | 1.32 |
| Zn4–Br23 | 2.397 | 1 | 0.455 | 1.05 | 1.34 |
| Zn5–Br16 | 2.398 | 1 | 0.453 | 1.06 | 1.34 |
| Zn3–Br16 | 2.401 | 1 | 0.452 | 1.06 | 1.34 |
| Zn5–Br8 | 2.418 | 1 | 0.433 | 1.06 | 1.35 |
| Zn4–Br7 | 2.479 | 1 | 0.382 | 1.09 | 1.39 |
| Zn3–Br8 | 2.594 | 1 | 0.302 | 1.14 | 1.45 |
| Zn1–Br21 | 2.595 | 1 | 0.308 | 1.14 | 1.45 |
| Zn1–Br5 | 2.599 | 1 | 0.306 | 1.14 | 1.46 |
| Zn1–Br14 | 2.599 | 1 | 0.305 | 1.14 | 1.46 |
| Zn1–Br22 | 2.601 | 1 | 0.304 | 1.14 | 1.46 |
| Zn1–Br13 | 2.612 | 1 | 0.297 | 1.15 | 1.46 |
| Zn1–Br6 | 2.618 | 1 | 0.293 | 1.15 | 1.47 |
| Co4–Br17 | 2.573 | 1 | 0.312 | 1.11 | 1.47 |
| Co5–Br9 | 2.573 | 1 | 0.312 | 1.11 | 1.47 |
| Co2–Br5 | 2.575 | 1 | 0.312 | 1.11 | 1.47 |
| Co3–Br1 | 2.575 | 1 | 0.310 | 1.11 | 1.47 |
| Co5–Br20 | 2.575 | 1 | 0.311 | 1.11 | 1.47 |
| Co5–Br12 | 2.575 | 1 | 0.311 | 1.11 | 1.47 |
| Co1–Br18 | 2.576 | 1 | 0.310 | 1.11 | 1.47 |
| Co3–Br12 | 2.576 | 1 | 0.310 | 1.11 | 1.47 |
| Co3–Br4 | 2.576 | 1 | 0.310 | 1.11 | 1.47 |
| Co3–Br20 | 2.576 | 1 | 0.310 | 1.11 | 1.47 |
| Co4–Br12 | 2.576 | 1 | 0.310 | 1.11 | 1.47 |
| Co4–Br20 | 2.577 | 1 | 0.309 | 1.11 | 1.47 |
| Co3–Br17 | 2.579 | 1 | 0.308 | 1.11 | 1.47 |
| Co4–Br4 | 2.579 | 1 | 0.308 | 1.11 | 1.47 |
| Co5–Br1 | 2.580 | 1 | 0.307 | 1.11 | 1.47 |
| Co5–Br4 | 2.580 | 1 | 0.307 | 1.11 | 1.47 |
| Co4–Br9 | 2.581 | 1 | 0.307 | 1.11 | 1.47 |
| Co2–Br22 | 2.582 | 1 | 0.307 | 1.11 | 1.47 |
| Co2–Br13 | 2.582 | 1 | 0.308 | 1.11 | 1.47 |
| Co1–Br2 | 2.585 | 1 | 0.305 | 1.11 | 1.47 |
| Co2–Br6 | 2.587 | 1 | 0.304 | 1.11 | 1.47 |
| Co3–Br9 | 2.587 | 1 | 0.302 | 1.11 | 1.47 |
| Co4–Br1 | 2.588 | 1 | 0.302 | 1.11 | 1.48 |
| Co5–Br17 | 2.589 | 1 | 0.301 | 1.11 | 1.48 |
| Co1–Br3 | 2.590 | 1 | 0.304 | 1.11 | 1.48 |
| Co1–Br19 | 2.590 | 1 | 0.301 | 1.11 | 1.48 |
| Co2–Br21 | 2.590 | 1 | 0.300 | 1.11 | 1.48 |
| Co2–Br14 | 2.593 | 1 | 0.299 | 1.11 | 1.48 |
| Co1–Br10 | 2.597 | 1 | 0.298 | 1.12 | 1.48 |
| Co1–Br11 | 2.599 | 1 | 0.295 | 1.12 | 1.48 |
| Fe5–Br23 | 2.453 | 1 | 0.412 | 1.08 | 1.37 |
| Fe5–Br7 | 2.582 | 1 | 0.301 | 1.11 | 1.47 |
| Fe2–Br11 | 2.589 | 1 | 0.314 | 1.11 | 1.48 |
| Fe3–Br19 | 2.591 | 1 | 0.315 | 1.11 | 1.48 |
| Fe3–Br2 | 2.603 | 1 | 0.301 | 1.12 | 1.48 |
| Fe4–Br13 | 2.605 | 1 | 0.303 | 1.12 | 1.48 |
| Fe4–Br5 | 2.605 | 1 | 0.295 | 1.12 | 1.48 |
| Fe4–Br21 | 2.606 | 1 | 0.303 | 1.12 | 1.49 |
| Fe4–Br6 | 2.606 | 1 | 0.303 | 1.12 | 1.49 |
| Fe2–Br18 | 2.607 | 1 | 0.300 | 1.12 | 1.49 |
| Fe2–Br2 | 2.611 | 1 | 0.292 | 1.12 | 1.49 |
| Fe3–Br10 | 2.611 | 1 | 0.301 | 1.12 | 1.49 |
| Fe2–Br10 | 2.612 | 1 | 0.299 | 1.12 | 1.49 |
| Fe4–Br14 | 2.612 | 1 | 0.298 | 1.12 | 1.49 |
| Fe4–Br22 | 2.612 | 1 | 0.291 | 1.12 | 1.49 |
| Fe3–Br18 | 2.615 | 1 | 0.289 | 1.12 | 1.49 |
| Fe2–Br3 | 2.620 | 1 | 0.292 | 1.13 | 1.49 |
| Fe3–Br3 | 2.621 | 1 | 0.290 | 1.13 | 1.49 |
| Fe3–Br11 | 2.622 | 1 | 0.285 | 1.13 | 1.49 |
| Fe2–Br19 | 2.623 | 1 | 0.284 | 1.13 | 1.50 |
| Fe1–Br24 | 2.634 | 1 | 0.279 | 1.13 | 1.50 |
| Fe1–Br8 | 2.713 | 1 | 0.227 | 1.17 | 1.55 |
| Fe5–Br15 | 2.720 | 1 | 0.239 | 1.17 | 1.55 |
| Fe1–Br7 | 2.786 | 1 | 0.205 | 1.23 | 1.56 |
| Zn2–Zn5 | 2.823 | 1 | 0.160 | 1.41 | 1.41 |
| Zn4–Fe5 | 2.927 | 1 | 0.151 | 1.43 | 1.49 |

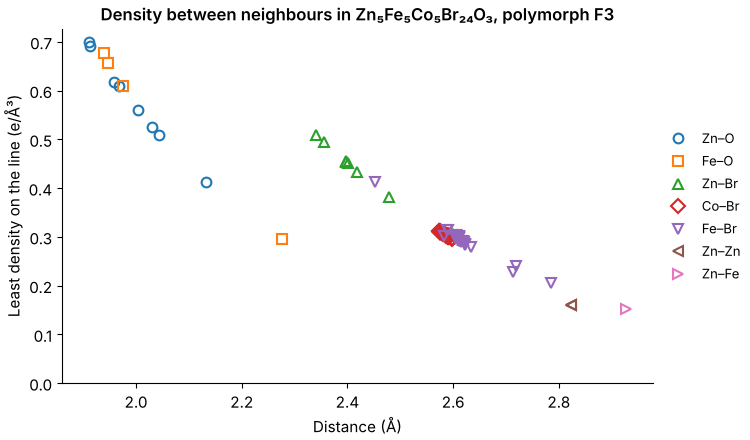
Ordering F3-1 (P1). The least electron density on the straight line between each pair of neighbours, against their distance.

This is the density in e/Å³ along the densest contact of each pair of elements, against the share of the way from the first atom to the second.

| Share | Zn–O, 1.91 Å | Fe–O, 1.94 Å | Zn–Br, 2.34 Å | Co–Br, 2.57 Å | Fe–Br, 2.45 Å | Zn–Zn, 2.82 Å | Zn–Fe, 2.93 Å |
| --- | --- | --- | --- | --- | --- | --- | --- |
| 0.15 | 45.8 | 25.8 | 28.6 | 17.1 | 18 | 15.4 | 13.4 |
| 0.20 | 22.3 | 16.3 | 10.4 | 6.49 | 8 | 4.44 | 3.72 |
| 0.25 | 9.53 | 8.42 | 3.72 | 2.34 | 3.16 | 1.44 | 1.21 |
| 0.30 | 4.07 | 4.03 | 1.52 | 0.933 | 1.31 | 0.588 | 0.512 |
| 0.35 | 1.9 | 1.97 | 0.785 | 0.467 | 0.652 | 0.311 | 0.282 |
| 0.40 | 1.05 | 1.08 | 0.552 | 0.329 | 0.444 | 0.207 | 0.192 |
| 0.45 | 0.75 | 0.742 | 0.509 | 0.318 | 0.415 | 0.168 | 0.158 |
| 0.50 | 0.705 | 0.679 | 0.56 | 0.373 | 0.473 | 0.16 | 0.152 |
| 0.55 | 0.814 | 0.783 | 0.686 | 0.485 | 0.595 | 0.171 | 0.168 |
| 0.60 | 1.08 | 1.05 | 0.88 | 0.667 | 0.785 | 0.211 | 0.22 |
| 0.65 | 1.54 | 1.51 | 1.15 | 0.933 | 1.05 | 0.316 | 0.349 |
| 0.70 | 2.26 | 2.23 | 1.56 | 1.31 | 1.44 | 0.589 | 0.691 |
| 0.75 | 3.34 | 3.32 | 2.6 | 1.98 | 2.25 | 1.44 | 1.67 |
| 0.80 | 4.82 | 4.83 | 7.06 | 4.5 | 5.61 | 4.43 | 4.63 |
| 0.85 | 6.69 | 6.75 | 27.9 | 18.3 | 22.8 | 15.4 | 13.2 |

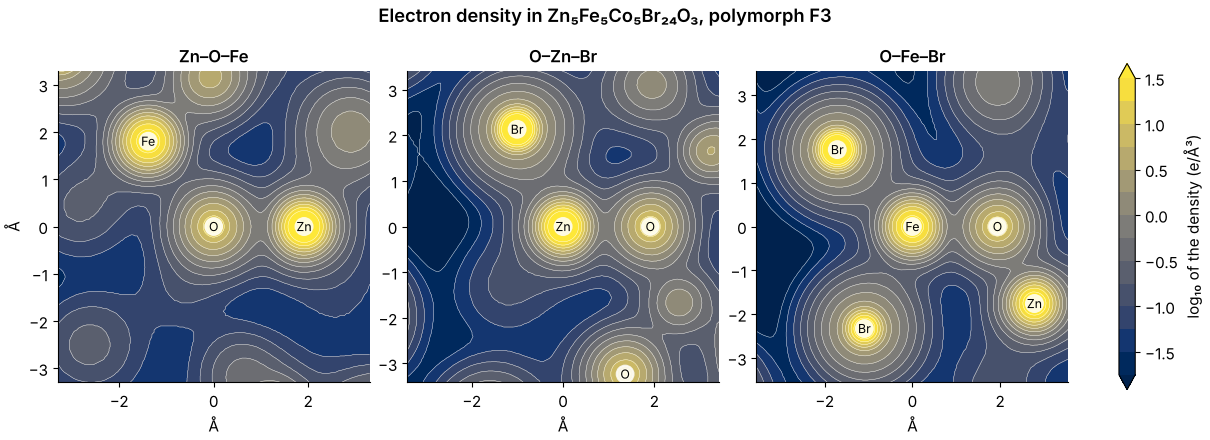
Ordering F3-1 (P1). The density of all electrons in planes through Zn–O–Fe, O–Zn–Br and O–Fe–Br, with contours a quarter of a decade apart. Atoms within 0.35 Å of a plane are labelled.

The electron localisation function, ELF, is near 1 where electrons pair, 0.5 in a uniform gas, and near 0 between closed shells. It was found from the smooth valence orbitals, as the mean of the two spins', on a grid of 40×40×168 points, so it is only qualitative near a nucleus, and means nothing inside the cores. These are its values along the same lines.

| Share | Zn–O | Fe–O | Zn–Br | Co–Br | Fe–Br | Zn–Zn | Zn–Fe |
| --- | --- | --- | --- | --- | --- | --- | --- |
| 0.25 | 0.03 | 0.66 | 0.09 | 0.29 | 0.46 | 0.14 | 0.17 |
| 0.30 | 0.07 | 0.54 | 0.16 | 0.15 | 0.24 | 0.15 | 0.17 |
| 0.35 | 0.14 | 0.34 | 0.19 | 0.09 | 0.13 | 0.11 | 0.13 |
| 0.40 | 0.17 | 0.17 | 0.21 | 0.11 | 0.14 | 0.08 | 0.11 |
| 0.45 | 0.20 | 0.14 | 0.33 | 0.28 | 0.32 | 0.08 | 0.12 |
| 0.50 | 0.29 | 0.25 | 0.57 | 0.55 | 0.56 | 0.08 | 0.11 |
| 0.55 | 0.48 | 0.47 | 0.76 | 0.76 | 0.74 | 0.09 | 0.12 |
| 0.60 | 0.69 | 0.69 | 0.82 | 0.85 | 0.83 | 0.09 | 0.15 |
| 0.65 | 0.82 | 0.81 | 0.83 | 0.88 | 0.86 | 0.11 | 0.23 |
| 0.70 | 0.84 | 0.84 | 0.82 | 0.88 | 0.85 | 0.16 | 0.36 |
| 0.75 | 0.81 | 0.82 | 0.77 | 0.85 | 0.81 | 0.15 | 0.51 |

| Pair | Mean ELF where the density is least |
| --- | --- |
| Zn–O | 0.20 |
| Fe–O | 0.18 |
| Zn–Br | 0.25 |
| Co–Br | 0.19 |
| Fe–Br | 0.19 |
| Zn–Zn | 0.08 |
| Zn–Fe | 0.11 |

Its maxima above 0.6 that lie over 0.45 Å from every nucleus mark bonding pairs, lone pairs, or the closed outer shell of an anion or a cation. One this close to a heavy atom can lie inside its core. In a void with almost no density the function is unreliable. Those over 0.5 Å beyond the nearest atom's covalent radius aren't listed. This is the highest beside each site.

| Nearest site | ELF | Fractional position | Distance (Å) | Next nearest | Its distance (Å) |
| --- | --- | --- | --- | --- | --- |
| Br8 | 0.92 | 0.850 0.200 0.107 | 0.84 | Zn5 | 2.84 |
| Br7 | 0.92 | 0.875 0.150 0.917 | 0.83 | Zn4 | 2.82 |
| Br16 | 0.92 | 0.125 0.975 0.113 | 0.84 | Zn3 | 2.71 |
| Br23 | 0.91 | 0.325 0.325 0.875 | 0.87 | Fe5 | 2.81 |
| Br10 | 0.91 | 0.125 0.050 0.804 | 0.81 | Br23 | 3.09 |
| Br12 | 0.91 | 0.250 0.900 0.357 | 0.86 | Co5 | 3.12 |
| Br4 | 0.91 | 0.900 0.225 0.357 | 0.86 | Co5 | 3.08 |
| Br20 | 0.91 | 0.575 0.575 0.357 | 0.86 | Co5 | 3.08 |
| Br3 | 0.91 | 0.700 0.000 0.637 | 0.85 | Co1 | 3.11 |
| Br18 | 0.91 | 0.450 0.725 0.804 | 0.80 | Co1 | 3.05 |
| Br2 | 0.91 | 0.750 0.350 0.804 | 0.81 | Co1 | 2.99 |
| Br14 | 0.91 | 0.925 0.575 0.417 | 0.77 | Co2 | 3.05 |
| Br19 | 0.91 | 0.375 0.325 0.637 | 0.85 | Fe3 | 3.15 |
| Br11 | 0.91 | 0.050 0.675 0.637 | 0.86 | Co1 | 3.12 |
| Br21 | 0.91 | 0.000 0.975 0.577 | 0.75 | Zn1 | 3.02 |
| Br6 | 0.91 | 0.625 0.925 0.417 | 0.76 | Zn1 | 3.05 |
| Br15 | 0.91 | 0.100 0.625 0.875 | 0.85 | Zn2 | 2.82 |
| Br24 | 0.91 | 0.425 0.400 0.125 | 0.86 | Zn3 | 2.79 |
| Br17 | 0.91 | 0.175 0.525 0.190 | 0.88 | Br16 | 3.13 |
| Br1 | 0.91 | 0.500 0.175 0.190 | 0.88 | Br16 | 2.95 |
| Br22 | 0.91 | 0.275 0.275 0.417 | 0.78 | Zn1 | 3.05 |
| Br13 | 0.91 | 0.725 0.325 0.577 | 0.78 | Zn1 | 2.93 |
| Br9 | 0.91 | 0.850 0.850 0.190 | 0.89 | Br16 | 2.95 |
| Br5 | 0.91 | 0.350 0.600 0.577 | 0.78 | Co2 | 2.99 |
| O3 | 0.87 | 0.700 0.650 0.988 | 0.61 | Fe5 | 1.73 |
| O2 | 0.85 | 0.200 0.650 0.994 | 0.60 | Zn2 | 1.56 |
| O1 | 0.85 | 0.275 0.150 0.012 | 0.55 | Fe1 | 1.41 |
| Fe1 | 0.69 | 0.275 0.350 0.024 | 0.46 | O1 | 1.84 |
| Fe5 | 0.69 | 0.500 0.750 0.946 | 0.45 | O2 | 2.07 |
| Fe4 | 0.68 | 0.250 0.950 0.488 | 0.48 | Br22 | 2.30 |
| Fe2 | 0.68 | 0.000 0.300 0.726 | 0.48 | Br2 | 2.26 |

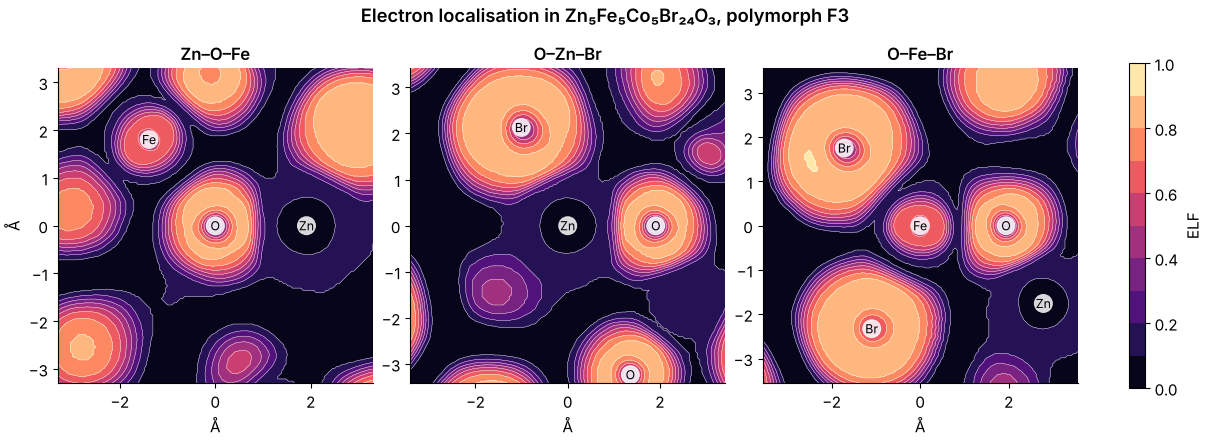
Ordering F3-1 (P1). The electron localisation function of the valence electrons in planes through Zn–O–Fe, O–Zn–Br and O–Fe–Br. Atoms within 0.35 Å of a plane are labelled, and values inside their cores mean nothing. Any specks or ragged edges where the density is low are numerical noise.

VASP averages an electron's electrostatic energy in the smooth density over a small sphere round each nucleus. Between atoms of one element, a lower energy tends to bind the core electrons more tightly. It isn't a core level, which also feels exchange and correlation, and the true shape of the atom's own shells inside its sphere. So calculated core levels can split by more or less. These are VASP's values in eV, with the atoms in order of atomic number.

```
 average (electrostatic) potential at core
       1-121.9850       2-121.9851       3-121.8460       4 -93.6740       5 -93.7597
       6 -93.7608       7 -93.8725       8 -93.5759       9 -94.3617      10 -94.4609
      11 -94.5215      12 -94.5261      13 -94.5243      14 -71.5378      15 -70.8334
      16 -71.4360      17 -71.1613      18 -71.3542      19 -68.0624      20 -67.7781
      21 -67.8278      22 -68.0410      23 -67.9226      24 -67.9708      25 -68.3911
      26 -68.6548      27 -68.0638      28 -67.8643      29 -67.8362      30 -68.0643
      31 -67.9599      32 -67.9749      33 -67.3832      34 -68.1643      35 -68.0534
      36 -67.8116      37 -67.8588      38 -68.0528      39 -67.9782      40 -67.9240
      41 -67.6777      42 -67.8855
```

| Site | Energy at the core (eV) | Below the element's mean (eV) | Madelung potential of the Bader charges (V) | Of the nominal charges (V) |
| --- | --- | --- | --- | --- |
| Zn1 | -71.538 | +0.27 | -8.07 | -15.08 |
| Zn2 | -70.833 | -0.43 | -11.08 | -16.71 |
| Zn3 | -71.436 | +0.17 | -8.99 | -15.15 |
| Zn4 | -71.161 | -0.10 | -9.47 | -15.06 |
| Zn5 | -71.354 | +0.09 | -10.09 | -15.80 |
| Fe1 | -93.674 | -0.05 | -11.17 | -15.54 |
| Fe2 | -93.760 | +0.03 | -9.01 | -15.39 |
| Fe3 | -93.761 | +0.03 | -9.00 | -15.38 |
| Fe4 | -93.873 | +0.14 | -8.98 | -15.06 |
| Fe5 | -93.576 | -0.15 | -10.24 | -15.03 |
| Co1 | -94.362 | -0.12 | -8.57 | -15.56 |
| Co2 | -94.461 | -0.02 | -8.54 | -15.25 |
| Co3 | -94.522 | +0.04 | -8.61 | -15.17 |
| Co4 | -94.526 | +0.05 | -8.63 | -15.21 |
| Co5 | -94.524 | +0.05 | -8.62 | -15.19 |
| Br1 | -68.062 | +0.10 | +5.58 | +9.81 |
| Br2 | -67.778 | -0.19 | +5.70 | +8.90 |
| Br3 | -67.828 | -0.14 | +5.78 | +9.02 |
| Br4 | -68.041 | +0.07 | +5.49 | +9.62 |
| Br5 | -67.923 | -0.04 | +5.49 | +9.33 |
| Br6 | -67.971 | 0.00 | +5.54 | +9.43 |
| Br7 | -68.391 | +0.42 | +7.01 | +12.53 |
| Br8 | -68.655 | +0.69 | +6.29 | +12.02 |
| Br9 | -68.064 | +0.10 | +5.57 | +9.80 |
| Br10 | -67.864 | -0.10 | +5.67 | +8.81 |
| Br11 | -67.836 | -0.13 | +5.81 | +9.07 |
| Br12 | -68.064 | +0.10 | +5.52 | +9.66 |
| Br13 | -67.960 | -0.01 | +5.48 | +9.27 |
| Br14 | -67.975 | +0.01 | +5.54 | +9.45 |
| Br15 | -67.383 | -0.58 | +4.34 | +7.82 |
| Br16 | -68.164 | +0.20 | +4.26 | +9.01 |
| Br17 | -68.053 | +0.09 | +5.54 | +9.74 |
| Br18 | -67.812 | -0.16 | +5.72 | +8.90 |
| Br19 | -67.859 | -0.11 | +5.81 | +9.08 |
| Br20 | -68.053 | +0.09 | +5.50 | +9.63 |
| Br21 | -67.978 | +0.01 | +5.49 | +9.30 |
| Br22 | -67.924 | -0.04 | +5.54 | +9.47 |
| Br23 | -67.678 | -0.29 | +4.31 | +7.88 |
| Br24 | -67.885 | -0.08 | +4.80 | +9.19 |
| O1 | -121.985 | +0.05 | +17.97 | +30.53 |
| O2 | -121.985 | +0.05 | +18.24 | +30.33 |
| O3 | -121.846 | -0.09 | +17.53 | +30.52 |

The Madelung potentials are Ewald sums over point charges at the other nuclei. A higher one binds electrons more tightly, but it leaves out the atom's own charge and the shapes of its neighbours, so it need not follow small shifts. Their energy, E = ½ Σ qV, is -3.67 eV per atom with the Bader charges and -10.36 with the nominal ones.

### Ordering F3-709 (P1)

The cell has 42 atoms, and these vectors in Å, which fix the axes x, y and z and all fractional coordinates: a₁ = (6.4231, 0.0000, 0.0000); a₂ = (3.1677, 5.6110, 0.0000); a₃ = (1.4001, 0.2500, 27.4711). The density is that of r²SCAN+rVV10 in VASP at 600 eV, on a 3×3×1 mesh of k-points, and is tabulated on a grid of 108×108×480 points. A Hubbard U − J of 2.1 eV on the d shell of Fe and 2.3 eV on the d shell of Co is added, as calculated in VASP for this composition, chosen within the range tried to match HSE06's moment, and the structure is kept as it was relaxed, without a U and with the relaxation's own spins. The spins are parallel, as in the relaxation, which need not be the lowest order.

```
       N       E                     dE             d eps       ncg     rms          rms(c)
DAV:   1     0.101499247094E+05    0.10150E+05   -0.15922E+05  6825   0.299E+03
DAV:   2     0.268939059697E+04   -0.74605E+04   -0.69325E+04  6990   0.117E+03
DAV:   3     0.175715839114E+03   -0.25137E+04   -0.23503E+04  9840   0.793E+02
DAV:   4    -0.487000542503E+03   -0.66272E+03   -0.59523E+03 10635   0.505E+02
DAV:   5    -0.627593182952E+03   -0.14059E+03   -0.13264E+03 10545   0.324E+02
DAV:   6    -0.665335815954E+03   -0.37743E+02   -0.36466E+02 10800   0.139E+02    0.595E+01
DAV:   7    -0.540331507791E+03    0.12500E+03   -0.37268E+02 10545   0.247E+02    0.399E+01
DAV:   8    -0.536307955783E+03    0.40236E+01   -0.64916E+01 10440   0.158E+02    0.324E+01
DAV:   9    -0.542653746500E+03   -0.63458E+01   -0.86708E+01 10620   0.789E+01    0.469E+01
DAV:  10    -0.539314182463E+03    0.33396E+01   -0.64478E+01 10140   0.648E+01    0.285E+01
DAV:  11    -0.538805586672E+03    0.50860E+00   -0.20408E+01 10200   0.462E+01    0.224E+01
DAV:  12    -0.539380951581E+03   -0.57536E+00   -0.32559E+00 10740   0.173E+01    0.223E+01
DAV:  13    -0.539510226359E+03   -0.12927E+00   -0.44435E-01 10680   0.824E+00    0.210E+01
DAV:  14    -0.540591835030E+03   -0.10816E+01   -0.27051E+00  9915   0.150E+01    0.161E+01
DAV:  15    -0.541261175823E+03   -0.66934E+00   -0.13839E+00  9870   0.166E+01    0.162E+01
DAV:  16    -0.541650098136E+03   -0.38892E+00   -0.12421E+00 10245   0.171E+01    0.154E+01
DAV:  17    -0.542484418795E+03   -0.83432E+00   -0.10387E+00 10590   0.158E+01    0.141E+01
DAV:  18    -0.543747240950E+03   -0.12628E+01   -0.22523E+00  9525   0.507E+01    0.106E+01
DAV:  19    -0.545383370019E+03   -0.16361E+01   -0.85395E+00 10395   0.772E+01    0.236E+01
DAV:  20    -0.545081222482E+03    0.30215E+00   -0.27792E+00 10725   0.116E+01    0.231E+01
DAV:  21    -0.543822404518E+03    0.12588E+01   -0.49944E-01  9015   0.231E+01    0.171E+01
DAV:  22    -0.543867132112E+03   -0.44728E-01   -0.87308E-01 10650   0.113E+01    0.108E+01
DAV:  23    -0.544610266658E+03   -0.74313E+00   -0.18870E+00  8865   0.336E+01    0.759E+00
DAV:  24    -0.544955818579E+03   -0.34555E+00   -0.12555E+00 10785   0.195E+01    0.668E+00
DAV:  25    -0.545243637866E+03   -0.28782E+00   -0.31408E-01 10650   0.139E+01    0.558E+00
DAV:  26    -0.545645468603E+03   -0.40183E+00   -0.32406E-01 10620   0.193E+01    0.433E+00
DAV:  27    -0.545840857538E+03   -0.19539E+00   -0.33619E-01 10710   0.112E+01    0.351E+00
DAV:  28    -0.545840263618E+03    0.59392E-03   -0.15095E-01 10260   0.987E+00    0.272E+00
DAV:  29    -0.545838301539E+03    0.19621E-02   -0.96924E-02 10785   0.728E+00    0.213E+00
DAV:  30    -0.545847624182E+03   -0.93226E-02   -0.59242E-02 10680   0.533E+00    0.166E+00
DAV:  31    -0.545846369932E+03    0.12543E-02   -0.43258E-02 10725   0.341E+00    0.144E+00
DAV:  32    -0.545845230783E+03    0.11391E-02   -0.21335E-02 10560   0.243E+00    0.129E+00
DAV:  33    -0.545844434049E+03    0.79673E-03   -0.18505E-02 10725   0.289E+00    0.110E+00
DAV:  34    -0.545841615889E+03    0.28182E-02   -0.47680E-02 10785   0.483E+00    0.855E-01
DAV:  35    -0.545842205473E+03   -0.58958E-03   -0.37331E-02 10785   0.274E+00    0.777E-01
DAV:  36    -0.545841521018E+03    0.68445E-03   -0.18379E-02 10785   0.262E+00    0.650E-01
DAV:  37    -0.545840223919E+03    0.12971E-02   -0.46050E-02 10770   0.481E+00    0.454E-01
DAV:  38    -0.545842828196E+03   -0.26043E-02   -0.34900E-02 10695   0.305E+00    0.340E-01
DAV:  39    -0.545845725716E+03   -0.28975E-02   -0.11988E-02 10725   0.151E+00    0.320E-01
DAV:  40    -0.545847294922E+03   -0.15692E-02   -0.11108E-02 10515   0.184E+00    0.273E-01
DAV:  41    -0.545849210857E+03   -0.19159E-02   -0.70857E-03 10755   0.111E+00    0.255E-01
DAV:  42    -0.545851234432E+03   -0.20236E-02   -0.92086E-03 10695   0.160E+00    0.208E-01
DAV:  43    -0.545853140907E+03   -0.19065E-02   -0.11739E-02 10770   0.162E+00    0.169E-01
DAV:  44    -0.545854278765E+03   -0.11379E-02   -0.48007E-03 10620   0.766E-01    0.160E-01
DAV:  45    -0.545854584243E+03   -0.30548E-03   -0.10324E-03 10440   0.284E-01    0.156E-01
DAV:  46    -0.545854706643E+03   -0.12240E-03   -0.30267E-04  8325   0.116E-01    0.156E-01
DAV:  47    -0.545854336826E+03    0.36982E-03   -0.26480E-04  6240   0.240E-01    0.163E-01
DAV:  48    -0.545855991252E+03   -0.16544E-02   -0.57892E-03  9150   0.968E-01    0.143E-01
DAV:  49    -0.545856619723E+03   -0.62847E-03   -0.17755E-03  9930   0.464E-01    0.135E-01
DAV:  50    -0.545856892390E+03   -0.27267E-03   -0.25696E-04  6840   0.189E-01    0.128E-01
DAV:  51    -0.545858127716E+03   -0.12353E-02   -0.42375E-03  9570   0.856E-01    0.131E-01
DAV:  52    -0.545858907580E+03   -0.77986E-03   -0.22643E-03 10065   0.446E-01    0.136E-01
DAV:  53    -0.545859245042E+03   -0.33746E-03   -0.48209E-04  7335   0.281E-01    0.141E-01
DAV:  54    -0.545860040289E+03   -0.79525E-03   -0.29516E-03  9675   0.834E-01    0.159E-01
DAV:  55    -0.545859068267E+03    0.97202E-03   -0.28654E-03  9270   0.656E-01    0.149E-01
DAV:  56    -0.545859590444E+03   -0.52218E-03   -0.56043E-04  6735   0.288E-01    0.141E-01
DAV:  57    -0.545859928731E+03   -0.33829E-03   -0.59910E-04  7995   0.527E-01    0.120E-01
DAV:  58    -0.545860685014E+03   -0.75628E-03   -0.20581E-03  9135   0.538E-01    0.132E-01
DAV:  59    -0.545861769042E+03   -0.10840E-02   -0.41691E-03 10440   0.632E-01    0.141E-01
DAV:  60    -0.545862886006E+03   -0.11170E-02   -0.42914E-03  9630   0.679E-01    0.143E-01
DAV:  61    -0.545863306729E+03   -0.42072E-03   -0.68063E-04  9045   0.212E-01    0.144E-01
DAV:  62    -0.545862822563E+03    0.48417E-03   -0.11363E-03  8835   0.692E-01    0.119E-01
DAV:  63    -0.545863354318E+03   -0.53175E-03   -0.82034E-04  7845   0.318E-01    0.119E-01
DAV:  64    -0.545863166445E+03    0.18787E-03   -0.11516E-04  5745   0.151E-01    0.126E-01
DAV:  65    -0.545863299210E+03   -0.13277E-03   -0.54226E-05  4725   0.128E-01    0.122E-01
DAV:  66    -0.545864366501E+03   -0.10673E-02   -0.35675E-03  8955   0.650E-01    0.114E-01
DAV:  67    -0.545865446877E+03   -0.10804E-02   -0.36895E-03 10125   0.616E-01    0.103E-01
DAV:  68    -0.545865585679E+03   -0.13880E-03   -0.29491E-04  8490   0.108E-01    0.102E-01
DAV:  69    -0.545866107878E+03   -0.52220E-03   -0.75907E-04  7410   0.305E-01    0.950E-02
DAV:  70    -0.545867688692E+03   -0.15808E-02   -0.83150E-03 10020   0.965E-01    0.969E-02
DAV:  71    -0.545867992897E+03   -0.30421E-03   -0.10317E-03 10200   0.160E-01    0.915E-02
DAV:  72    -0.545867803322E+03    0.18958E-03   -0.16482E-04  5640   0.185E-01    0.923E-02
DAV:  73    -0.545867715627E+03    0.87695E-04   -0.10037E-04  5895   0.157E-01    0.940E-02
DAV:  74    -0.545867618101E+03    0.97526E-04   -0.11260E-04  5820   0.106E-01    0.971E-02
DAV:  75    -0.545867636976E+03   -0.18875E-04   -0.48511E-05  5910   0.480E-02    0.971E-02
DAV:  76    -0.545867482221E+03    0.15476E-03   -0.62126E-05  4080   0.106E-01    0.980E-02
DAV:  77    -0.545867825824E+03   -0.34360E-03   -0.29991E-04  5940   0.259E-01    0.927E-02
DAV:  78    -0.545867520661E+03    0.30516E-03   -0.29886E-04  7230   0.220E-01    0.986E-02
DAV:  79    -0.545866852016E+03    0.66864E-03   -0.13969E-03  9375   0.411E-01    0.111E-01
DAV:  80    -0.545866456982E+03    0.39503E-03   -0.68223E-04  8100   0.245E-01    0.118E-01
DAV:  81    -0.545866495105E+03   -0.38123E-04   -0.79766E-05  6255   0.586E-02    0.117E-01
DAV:  82    -0.545866336291E+03    0.15881E-03   -0.18424E-04  6855   0.201E-01    0.119E-01
DAV:  83    -0.545866347343E+03   -0.11052E-04   -0.24561E-05  5460   0.413E-02
   1 F= -.54586635E+03 E0= -.54586635E+03  d E =-.393411E-57  mag=    35.0007
```

This is critic2's table, with the atoms in order of atomic number. Volumes are in bohr³, each of 0.14818 Å³. The last column has the valence electrons in each basin, and the columns cp, ncp and mult, which label the sites, aren't used. Nor are Pop and Lap, the sums of the whole density and its Laplacian, which the cusps spoil.

```
* Integrated atomic properties
# Integrable properties 1 to 4
# Id   cp   ncp   Name  Z   mult     Volume            Pop             Lap          electrons
  1    1    1      O    8   --   9.05197496E+01  9.33612152E+00 -9.45947233E-01  7.32647736E+00
  2    2    2      O    8   --   8.70032818E+01  9.29774681E+00 -1.94523206E-01  7.30751048E+00
  3    3    3      O    8   --   9.18848764E+01  9.30904827E+00  3.55363341E-01  7.29900977E+00
  4    4    4      Fe   26  --   7.69848636E+01  2.59721307E+01 -4.38555825E+00  1.47703586E+01
  5    5    5      Fe   26  --   8.04606238E+01  2.44543303E+01  9.78584337E-01  1.46850723E+01
  6    6    6      Fe   26  --   7.69835229E+01  2.45384462E+01 -2.44995128E+00  1.47698955E+01
  7    7    7      Fe   26  --   7.81872785E+01  2.40710124E+01  2.93657428E-01  1.46713059E+01
  8    8    8      Fe   26  --   7.91733565E+01  2.40044009E+01  1.35870928E-01  1.47303662E+01
  9    9    9      Co   27  --   7.54296428E+01  2.51781576E+01 -6.16338162E-01  1.58613519E+01
  10   10   10     Co   27  --   7.53393272E+01  2.56507763E+01 -6.44482542E-01  1.58619148E+01
  11   11   11     Co   27  --   7.53487496E+01  2.50110923E+01 -5.24417225E-01  1.58616733E+01
  12   12   12     Co   27  --   7.53259439E+01  2.64084424E+01 -8.73809451E-01  1.58620030E+01
  13   13   13     Co   27  --   7.52884098E+01  2.58472589E+01 -2.87024049E-01  1.58619775E+01
  14   14   14     Zn   30  --   7.64417078E+01  2.91861610E+01 -5.97707841E-01  1.09264626E+01
  15   15   15     Zn   30  --   7.61926956E+01  2.80608052E+01 -1.01778405E-01  1.09245644E+01
  16   16   16     Zn   30  --   8.40253216E+01  2.86835248E+01  4.98800104E+00  1.09284622E+01
  17   17   17     Zn   30  --   7.77582612E+01  2.79308927E+01 -3.18818129E-01  1.08595285E+01
  18   18   18     Zn   30  --   7.85033993E+01  3.04867767E+01  7.11902133E-01  1.08594692E+01
  19   19   19     Br   35  --   2.16225016E+02  3.43479390E+01  1.15087769E-01  7.57231059E+00
  20   20   20     Br   35  --   2.22379410E+02  3.54839358E+01  3.18319117E-01  7.55555317E+00
  21   21   21     Br   35  --   2.10977975E+02  3.41741501E+01  6.23756265E-01  7.56265297E+00
  22   22   22     Br   35  --   2.09152234E+02  3.49365380E+01  1.68789796E+00  7.56790287E+00
  23   23   23     Br   35  --   2.13162026E+02  3.44360036E+01 -6.94682671E-02  7.58406535E+00
  24   24   24     Br   35  --   2.13519689E+02  3.92527697E+01  3.91540145E+00  7.59006283E+00
  25   25   25     Br   35  --   2.33865009E+02  3.41977613E+01 -1.00506150E+00  7.59905288E+00
  26   26   26     Br   35  --   2.29025602E+02  3.41916212E+01 -6.10325271E+00  7.55085567E+00
  27   27   27     Br   35  --   2.15236393E+02  3.42383904E+01 -3.71891341E-01  7.57155575E+00
  28   28   28     Br   35  --   2.17748415E+02  3.42257216E+01  2.01713912E-01  7.55310044E+00
  29   29   29     Br   35  --   2.10839185E+02  3.46813123E+01 -3.14719910E-02  7.56054632E+00
  30   30   30     Br   35  --   2.09358319E+02  3.75619481E+01  4.37093191E-02  7.56731518E+00
  31   31   31     Br   35  --   2.13458739E+02  3.45197523E+01 -6.44266216E-02  7.58826527E+00
  32   32   32     Br   35  --   2.13446743E+02  3.62420724E+01  1.68394611E+00  7.59067786E+00
  33   33   33     Br   35  --   2.46365983E+02  3.42153932E+01 -7.01993469E-02  7.60903429E+00
  34   34   34     Br   35  --   2.24297301E+02  3.44080725E+01 -7.12799323E-01  7.48929632E+00
  35   35   35     Br   35  --   2.13374952E+02  3.47944045E+01 -2.24437968E-01  7.56962608E+00
  36   36   36     Br   35  --   2.21722158E+02  3.47462618E+01 -2.93231532E-01  7.55498089E+00
  37   37   37     Br   35  --   2.11049937E+02  3.45369953E+01  4.16642470E-01  7.56219985E+00
  38   38   38     Br   35  --   2.09109191E+02  3.59523485E+01  5.72278423E-01  7.56758469E+00
  39   39   39     Br   35  --   2.13162155E+02  3.45533904E+01  1.07170651E-01  7.58451257E+00
  40   40   40     Br   35  --   2.13488187E+02  4.70352849E+01  1.54024120E+00  7.58967684E+00
  41   41   41     Br   35  --   2.42092284E+02  3.41188344E+01  3.07752241E-01  7.53601907E+00
  42   42   42     Br   35  --   2.27452693E+02  3.53556266E+01  1.88930027E+00  7.55574329E+00
------------------------------------------------------------------------------------------------
  Sum                            6.68136061E+03  1.27563365E+03 -2.95379277E-11  4.10999994E+02
```

critic2 took 14.5 s, reading the grids included, with 16 threads (AMD EPYC).

The basins hold 411.000 of the cell's 411 valence electrons, and fill 990.08 of its 990.08 Å³. An atom's charge is the valence count that the calculation gives it, less the electrons N in its basin. Its radius is that of a sphere of the basin's volume.

The moments are sums of VASP's spin density in soft-edged spheres round the atoms, as large as can be without overlapping (radii O 0.86 Å, Fe 0.86 Å, Co 1.16 Å, Br 1.07 Å). They miss the spin between the spheres, so they can lie below VASP's projected moments.

| Site | Atoms | Fractional position | Valence | N | Charge (e) | Volume (Å³) | Radius (Å) | Moment in a sphere (μB) |
| --- | --- | --- | --- | --- | --- | --- | --- | --- |
| Zn1 | 1 | 0.362 0.312 0.498 | 12 | 10.927 | +1.073 | 11.33 | 1.39 | 0.00 |
| Zn2 | 1 | 0.312 0.304 0.722 | 12 | 10.925 | +1.075 | 11.29 | 1.39 | 0.00 |
| Zn3 | 1 | 0.764 0.742 0.063 | 12 | 10.928 | +1.072 | 12.45 | 1.44 | 0.00 |
| Zn4 | 1 | 0.386 0.497 0.050 | 12 | 10.860 | +1.140 | 11.52 | 1.40 | +0.01 |
| Zn5 | 1 | 0.620 0.118 0.962 | 12 | 10.860 | +1.140 | 11.63 | 1.41 | +0.01 |
| Fe1 | 1 | 0.030 0.979 0.498 | 16 | 14.770 | +1.230 | 11.41 | 1.40 | +3.27 |
| Fe2 | 1 | 0.203 0.090 0.019 | 16 | 14.685 | +1.315 | 11.92 | 1.42 | +3.26 |
| Fe3 | 1 | 0.693 0.645 0.498 | 16 | 14.770 | +1.230 | 11.41 | 1.40 | +3.27 |
| Fe4 | 1 | 0.094 0.615 0.969 | 16 | 14.671 | +1.329 | 11.59 | 1.40 | +3.26 |
| Fe5 | 1 | 0.526 0.719 0.948 | 16 | 14.730 | +1.270 | 11.73 | 1.41 | +3.27 |
| Co1 | 1 | 0.646 0.636 0.722 | 17 | 15.861 | +1.139 | 11.18 | 1.39 | +2.67 |
| Co2 | 1 | 0.732 0.657 0.274 | 17 | 15.862 | +1.138 | 11.16 | 1.39 | +2.67 |
| Co3 | 1 | 0.979 0.970 0.722 | 17 | 15.862 | +1.138 | 11.17 | 1.39 | +2.67 |
| Co4 | 1 | 0.066 0.991 0.274 | 17 | 15.862 | +1.138 | 11.16 | 1.39 | +2.67 |
| Co5 | 1 | 0.399 0.324 0.274 | 17 | 15.862 | +1.138 | 11.16 | 1.39 | +2.67 |
| Br1 | 1 | 0.411 0.658 0.222 | 7 | 7.572 | -0.572 | 32.04 | 1.97 | +0.09 |
| Br2 | 1 | 0.966 0.635 0.775 | 7 | 7.556 | -0.556 | 32.95 | 1.99 | +0.07 |
| Br3 | 1 | 0.987 0.306 0.670 | 7 | 7.563 | -0.563 | 31.26 | 1.95 | +0.06 |
| Br4 | 1 | 0.723 0.321 0.326 | 7 | 7.568 | -0.568 | 30.99 | 1.95 | +0.10 |
| Br5 | 1 | 0.683 0.311 0.552 | 7 | 7.584 | -0.584 | 31.59 | 1.96 | +0.06 |
| Br6 | 1 | 0.039 0.314 0.443 | 7 | 7.590 | -0.590 | 31.64 | 1.96 | +0.06 |
| Br7 | 1 | 0.893 0.282 0.943 | 7 | 7.599 | -0.599 | 34.66 | 2.02 | +0.05 |
| Br8 | 1 | 0.792 0.334 0.076 | 7 | 7.551 | -0.551 | 33.94 | 2.01 | +0.02 |
| Br9 | 1 | 0.740 0.995 0.222 | 7 | 7.572 | -0.572 | 31.89 | 1.97 | +0.09 |
| Br10 | 1 | 0.301 0.966 0.774 | 7 | 7.553 | -0.553 | 32.27 | 1.97 | +0.06 |
| Br11 | 1 | 0.323 0.641 0.670 | 7 | 7.561 | -0.561 | 31.24 | 1.95 | +0.06 |
| Br12 | 1 | 0.056 0.655 0.325 | 7 | 7.567 | -0.567 | 31.02 | 1.95 | +0.09 |
| Br13 | 1 | 0.019 0.642 0.551 | 7 | 7.588 | -0.588 | 31.63 | 1.96 | +0.05 |
| Br14 | 1 | 0.373 0.647 0.443 | 7 | 7.591 | -0.591 | 31.63 | 1.96 | +0.06 |
| Br15 | 1 | 0.273 0.632 0.891 | 7 | 7.609 | -0.609 | 36.51 | 2.06 | +0.07 |
| Br16 | 1 | 0.086 0.679 0.113 | 7 | 7.489 | -0.489 | 33.24 | 1.99 | +0.01 |
| Br17 | 1 | 0.074 0.325 0.222 | 7 | 7.570 | -0.570 | 31.62 | 1.96 | +0.09 |
| Br18 | 1 | 0.639 0.301 0.775 | 7 | 7.555 | -0.555 | 32.86 | 1.99 | +0.06 |
| Br19 | 1 | 0.659 0.970 0.670 | 7 | 7.562 | -0.562 | 31.27 | 1.95 | +0.06 |
| Br20 | 1 | 0.389 0.988 0.325 | 7 | 7.568 | -0.568 | 30.99 | 1.95 | +0.10 |
| Br21 | 1 | 0.349 0.977 0.552 | 7 | 7.585 | -0.585 | 31.59 | 1.96 | +0.06 |
| Br22 | 1 | 0.704 0.982 0.444 | 7 | 7.590 | -0.590 | 31.64 | 1.96 | +0.05 |
| Br23 | 1 | 0.578 0.974 0.886 | 7 | 7.536 | -0.536 | 35.87 | 2.05 | +0.04 |
| Br24 | 1 | 0.407 0.019 0.103 | 7 | 7.556 | -0.556 | 33.71 | 2.00 | +0.03 |
| O1 | 1 | 0.300 0.765 0.002 | 6 | 7.327 | -1.327 | 13.41 | 1.47 | +0.17 |
| O2 | 1 | 0.327 0.312 0.001 | 6 | 7.308 | -1.308 | 12.89 | 1.45 | +0.10 |
| O3 | 1 | 0.774 0.798 0.994 | 6 | 7.299 | -1.299 | 13.62 | 1.48 | +0.10 |

For an error bar the charges were found again in r²SCAN+U with lighter settings: 500 eV, a 2×2×1 mesh, a grid of 90×90×384 points and no rVV10.

```
* Integrated atomic properties
# Integrable properties 1 to 4
# Id   cp   ncp   Name  Z   mult     Volume            Pop             Lap          electrons
  1    1    1      O    8   --   9.05762482E+01  9.41313998E+00  1.92788179E-01  7.32611198E+00
  2    2    2      O    8   --   8.70899955E+01  9.26156253E+00 -4.60400670E-01  7.30785863E+00
  3    3    3      O    8   --   9.18316318E+01  9.25615249E+00 -3.18282803E-01  7.29837997E+00
  4    4    4      Fe   26  --   7.69058316E+01  2.67726131E+01 -1.09103641E-01  1.47621836E+01
  5    5    5      Fe   26  --   8.03628492E+01  2.38594529E+01  2.03328285E-01  1.46819175E+01
  6    6    6      Fe   26  --   7.69101479E+01  2.43304220E+01 -2.69361109E-01  1.47622753E+01
  7    7    7      Fe   26  --   7.81669413E+01  2.39333989E+01 -8.93672596E-01  1.46706646E+01
  8    8    8      Fe   26  --   7.91163666E+01  2.47359516E+01  3.88450275E-01  1.47267966E+01
  9    9    9      Co   27  --   7.53345834E+01  2.46960581E+01 -8.51521854E-02  1.58532330E+01
  10   10   10     Co   27  --   7.52517676E+01  3.09226226E+01 -1.09230006E+01  1.58543537E+01
  11   11   11     Co   27  --   7.52968005E+01  2.48843500E+01 -8.54135138E-01  1.58531459E+01
  12   12   12     Co   27  --   7.52294416E+01  3.30833466E+01 -1.17335428E+01  1.58541886E+01
  13   13   13     Co   27  --   7.51998589E+01  3.14408713E+01 -1.25759642E+01  1.58543225E+01
  14   14   14     Zn   30  --   7.64761669E+01  2.85571254E+01 -4.84792661E-01  1.09235781E+01
  15   15   15     Zn   30  --   7.62700166E+01  2.76052262E+01 -4.20177263E-01  1.09223943E+01
  16   16   16     Zn   30  --   8.40521478E+01  2.85618319E+01 -2.83737560E+00  1.09273623E+01
  17   17   17     Zn   30  --   7.77287706E+01  2.82992374E+01 -6.33150662E-01  1.08577536E+01
  18   18   18     Zn   30  --   7.85568087E+01  2.73747605E+01  1.67158672E-01  1.08588892E+01
  19   19   19     Br   35  --   2.16294658E+02  3.89033186E+01  3.74880353E-01  7.57637248E+00
  20   20   20     Br   35  --   2.22457272E+02  3.43889008E+01  1.28882560E-01  7.55948640E+00
  21   21   21     Br   35  --   2.10912436E+02  3.43203344E+01  9.18656948E-01  7.56490039E+00
  22   22   22     Br   35  --   2.09133159E+02  5.69663812E+01  7.45298921E+00  7.57068330E+00
  23   23   23     Br   35  --   2.13170037E+02  3.43417955E+01  2.31677401E-01  7.58888343E+00
  24   24   24     Br   35  --   2.13551082E+02  3.42475464E+01  3.03325360E-01  7.59405102E+00
  25   25   25     Br   35  --   2.34311901E+02  3.43491186E+01  7.40836378E-01  7.60126820E+00
  26   26   26     Br   35  --   2.29278428E+02  3.51153813E+01  1.59849126E+00  7.55305271E+00
  27   27   27     Br   35  --   2.15302708E+02  3.43331518E+01  4.60185766E+00  7.57561985E+00
  28   28   28     Br   35  --   2.17836125E+02  3.57958093E+01 -5.27637048E-01  7.55689222E+00
  29   29   29     Br   35  --   2.10846143E+02  3.53139522E+01  6.41192575E-01  7.56342446E+00
  30   30   30     Br   35  --   2.09352347E+02  5.80361258E+01  1.03011385E+01  7.57010013E+00
  31   31   31     Br   35  --   2.13511220E+02  3.40584147E+01  1.00557461E-01  7.59059393E+00
  32   32   32     Br   35  --   2.13429388E+02  3.46318327E+01  6.96914440E-02  7.59425758E+00
  33   33   33     Br   35  --   2.46031642E+02  3.44194101E+01 -5.79320353E-01  7.61091525E+00
  34   34   34     Br   35  --   2.24094747E+02  3.61325813E+01  3.88932614E+00  7.48906758E+00
  35   35   35     Br   35  --   2.13428067E+02  3.57466470E+01  2.37763703E+00  7.57365925E+00
  36   36   36     Br   35  --   2.21882673E+02  3.39837394E+01  1.43765991E+00  7.55920592E+00
  37   37   37     Br   35  --   2.11148996E+02  3.41712073E+01 -1.06378392E+00  7.56472527E+00
  38   38   38     Br   35  --   2.09079558E+02  6.10569798E+01  1.01217931E+01  7.57035017E+00
  39   39   39     Br   35  --   2.13188015E+02  3.46471364E+01 -4.87206753E-01  7.58938648E+00
  40   40   40     Br   35  --   2.13723897E+02  3.40056966E+01  9.08870900E-01  7.59461612E+00
  41   41   41     Br   35  --   2.41719661E+02  3.45049488E+01  2.72075821E-01  7.53624421E+00
  42   42   42     Br   35  --   2.27320074E+02  3.39465252E+01 -2.16720545E+00  7.55682983E+00
------------------------------------------------------------------------------------------------
  Sum                            6.68136061E+03  1.34440506E+03 -1.79851689E-11  4.10999995E+02
```

critic2 took 12.5 s, reading the grids included, with 16 threads (Intel(R) Xeon(R) Processor).

Then they were found with those settings in the hybrid HSE06, with no U.

```
       N       E                     dE             d eps       ncg     rms          rms(c)
DAV:   1    -0.229850491802E+03   -0.22985E+03   -0.46030E+00  7305   0.346E+01    0.117E+00
DAV:   2    -0.229969581191E+03   -0.11909E+00   -0.11384E+00  7530   0.762E+00    0.988E-01
DAV:   3    -0.229966642577E+03    0.29386E-02   -0.86828E-02  7005   0.397E+00    0.658E-01
DAV:   4    -0.229964150340E+03    0.24922E-02   -0.29016E-02  6330   0.168E+00    0.493E-01
DAV:   5    -0.229962106571E+03    0.20438E-02   -0.65443E-03  4995   0.939E-01    0.375E-01
DAV:   6    -0.229961398623E+03    0.70795E-03   -0.54177E-03  4050   0.673E-01    0.289E-01
DAV:   7    -0.229961065700E+03    0.33292E-03   -0.19048E-03  3150   0.576E-01    0.223E-01
DAV:   8    -0.229961026996E+03    0.38705E-04   -0.27789E-03  3315   0.501E-01    0.165E-01
DAV:   9    -0.229961051365E+03   -0.24370E-04   -0.13635E-03  2895   0.454E-01    0.122E-01
DAV:  10    -0.229961149201E+03   -0.97836E-04   -0.14506E-03  2805   0.413E-01    0.901E-02
DAV:  11    -0.229961239013E+03   -0.89812E-04   -0.89687E-04  2490   0.402E-01    0.673E-02
DAV:  12    -0.229961326066E+03   -0.87053E-04   -0.76164E-04  2445   0.371E-01    0.514E-02
DAV:  13    -0.229961398835E+03   -0.72769E-04   -0.58776E-04  2400   0.363E-01    0.408E-02
DAV:  14    -0.229961462125E+03   -0.63290E-04   -0.51616E-04  2340   0.322E-01
   1 F= -.22996146E+03 E0= -.22996146E+03  d E =-.335217E-13  mag=    35.0000
```

```
* Integrated atomic properties
# Integrable properties 1 to 4
# Id   cp   ncp   Name  Z   mult     Volume            Pop             Lap          electrons
  1    1    1      O    8   --   9.07227660E+01  9.42380163E+00  2.29873314E-01  7.33665747E+00
  2    2    2      O    8   --   8.73981504E+01  9.27333427E+00 -4.32426405E-01  7.31940098E+00
  3    3    3      O    8   --   9.22075371E+01  9.26913393E+00 -3.01594850E-01  7.31111544E+00
  4    4    4      Fe   26  --   7.74856910E+01  2.67815354E+01 -1.12171759E-01  1.47712684E+01
  5    5    5      Fe   26  --   8.04612436E+01  2.38543842E+01  1.48377334E-01  1.46770497E+01
  6    6    6      Fe   26  --   7.74915040E+01  2.43392601E+01 -2.75286810E-01  1.47712343E+01
  7    7    7      Fe   26  --   7.82431247E+01  2.39323866E+01 -8.57512933E-01  1.46696951E+01
  8    8    8      Fe   26  --   7.93511796E+01  2.47360638E+01  3.53879324E-01  1.47269641E+01
  9    9    9      Co   27  --   7.59814792E+01  2.47083363E+01 -9.60521363E-02  1.58655635E+01
  10   10   10     Co   27  --   7.59036353E+01  3.09349027E+01 -1.08676204E+01  1.58668292E+01
  11   11   11     Co   27  --   7.59525230E+01  2.48968482E+01 -8.65867936E-01  1.58655925E+01
  12   12   12     Co   27  --   7.58844672E+01  3.30957401E+01 -1.17527700E+01  1.58668207E+01
  13   13   13     Co   27  --   7.58522412E+01  3.14532594E+01 -1.25030342E+01  1.58668879E+01
  14   14   14     Zn   30  --   7.58241065E+01  2.85413842E+01 -4.98423416E-01  1.09081967E+01
  15   15   15     Zn   30  --   7.56472318E+01  2.75907672E+01 -4.36525018E-01  1.09082195E+01
  16   16   16     Zn   30  --   8.30020314E+01  2.85461312E+01 -2.89603791E+00  1.09121808E+01
  17   17   17     Zn   30  --   7.67207222E+01  2.82829728E+01 -5.21162127E-01  1.08419591E+01
  18   18   18     Zn   30  --   7.74494113E+01  2.73575402E+01  1.99230501E-01  1.08419095E+01
  19   19   19     Br   35  --   2.15998628E+02  3.88973347E+01  3.45710694E-01  7.57035820E+00
  20   20   20     Br   35  --   2.22352432E+02  3.43872647E+01  2.41197195E-01  7.55746538E+00
  21   21   21     Br   35  --   2.10783330E+02  3.43186336E+01  7.92459238E-01  7.56284971E+00
  22   22   22     Br   35  --   2.08794819E+02  5.69599398E+01  7.57021175E+00  7.56412752E+00
  23   23   23     Br   35  --   2.13076415E+02  3.43410065E+01  2.06549901E-01  7.58800575E+00
  24   24   24     Br   35  --   2.13453695E+02  3.42468050E+01  4.53762347E-01  7.59326552E+00
  25   25   25     Br   35  --   2.34729971E+02  3.43499237E+01  7.13923216E-01  7.60207185E+00
  26   26   26     Br   35  --   2.29990064E+02  3.51198052E+01  1.84743081E+00  7.55799347E+00
  27   27   27     Br   35  --   2.14982626E+02  3.43270981E+01  4.43083088E+00  7.56956257E+00
  28   28   28     Br   35  --   2.17679962E+02  3.57942229E+01 -5.54221531E-01  7.55484532E+00
  29   29   29     Br   35  --   2.10728379E+02  3.53125761E+01  5.33800132E-01  7.56176232E+00
  30   30   30     Br   35  --   2.09017597E+02  5.80296686E+01  1.00316316E+01  7.56361020E+00
  31   31   31     Br   35  --   2.13460414E+02  3.40587916E+01  1.23653739E-01  7.59087787E+00
  32   32   32     Br   35  --   2.13343214E+02  3.46313616E+01  2.05414564E-01  7.59369929E+00
  33   33   33     Br   35  --   2.45904609E+02  3.44193008E+01 -5.19191812E-01  7.61037989E+00
  34   34   34     Br   35  --   2.24579012E+02  3.61388361E+01  3.74446528E+00  7.49586801E+00
  35   35   35     Br   35  --   2.13069512E+02  3.57403754E+01  2.51204678E+00  7.56733316E+00
  36   36   36     Br   35  --   2.21785062E+02  3.39817557E+01  1.38888828E+00  7.55683257E+00
  37   37   37     Br   35  --   2.11031162E+02  3.41697330E+01 -8.35668210E-01  7.56299368E+00
  38   38   38     Br   35  --   2.08741937E+02  6.10505257E+01  9.65145673E+00  7.56384022E+00
  39   39   39     Br   35  --   2.13097859E+02  3.46464290E+01 -4.95900009E-01  7.58858185E+00
  40   40   40     Br   35  --   2.13673077E+02  3.40061701E+01  1.05599614E+00  7.59501100E+00
  41   41   41     Br   35  --   2.41827988E+02  3.45085814E+01  2.32948839E-01  7.53950252E+00
  42   42   42     Br   35  --   2.27679799E+02  3.39508106E+01 -2.19227116E+00  7.56161265E+00
------------------------------------------------------------------------------------------------
  Sum                            6.68136061E+03  1.34440473E+03 -7.38968886E-11  4.10999995E+02
```

The error bar is the root of the sum of the squares of the two changes in each element's mean. It covers the settings and the choice between these two functionals, and not the choice of how to divide space.

| Element | First run (e) | Lighter settings (e) | HSE06 (e) | ± |
| --- | --- | --- | --- | --- |
| Zn | +1.100 | +1.102 | +1.117 | 0.016 |
| Fe | +1.275 | +1.279 | +1.277 | 0.005 |
| Co | +1.138 | +1.146 | +1.134 | 0.015 |
| Br | -0.568 | -0.571 | -0.570 | 0.003 |
| O | -1.311 | -1.311 | -1.322 | 0.012 |

Hirshfeld's rule divides space otherwise. It shares the density at each point among the atoms in proportion to their free, neutral densities, and usually gives smaller charges. Here it was applied to the smooth valence density of the first run.

```
* Integrated atomic properties
# Integrable properties 1 to 4
# Id   cp   ncp   Name  Z   mult     Volume            Pop             Lap          electrons
  1    1    1      O    8   --   5.34429222E+01  8.35600540E+00 -2.31498038E+00  6.35152786E+00
  2    2    2      O    8   --   5.21854786E+01  8.32915778E+00 -2.24897829E+00  6.34153945E+00
  3    3    3      O    8   --   5.41984612E+01  8.35784699E+00 -2.19442743E+00  6.34976126E+00
  4    4    4      Fe   26  --   1.36420122E+02  2.70596935E+01  1.63500329E+00  1.58215110E+01
  5    5    5      Fe   26  --   1.35402135E+02  2.55461585E+01  2.26190991E+00  1.57561971E+01
  6    6    6      Fe   26  --   1.36432668E+02  2.56264925E+01  1.63539748E+00  1.58216272E+01
  7    7    7      Fe   26  --   1.34215903E+02  2.51930243E+01  2.40662094E+00  1.57714294E+01
  8    8    8      Fe   26  --   1.38412069E+02  2.50781094E+01  2.02047345E+00  1.57775195E+01
  9    9    9      Co   27  --   1.29205985E+02  2.61879006E+01  1.37436699E+00  1.68356913E+01
  10   10   10     Co   27  --   1.28315919E+02  2.66494629E+01  1.34748923E+00  1.68256665E+01
  11   11   11     Co   27  --   1.29360475E+02  2.60202378E+01  1.37232616E+00  1.68354708E+01
  12   12   12     Co   27  --   1.28229040E+02  2.74069183E+01  1.34518755E+00  1.68254901E+01
  13   13   13     Co   27  --   1.28391262E+02  2.68460751E+01  1.34638773E+00  1.68258184E+01
  14   14   14     Zn   30  --   1.17581035E+02  2.99567183E+01  8.60188230E-01  1.16843191E+01
  15   15   15     Zn   30  --   1.18505404E+02  2.88372428E+01  8.68046049E-01  1.16875585E+01
  16   16   16     Zn   30  --   1.27001924E+02  2.94429078E+01  9.31158505E-01  1.16784430E+01
  17   17   17     Zn   30  --   1.19101212E+02  2.87406859E+01  1.22520327E+00  1.16644818E+01
  18   18   18     Zn   30  --   1.17491050E+02  3.12780792E+01  1.15373518E+00  1.16475486E+01
  19   19   19     Br   35  --   1.89031065E+02  3.38498125E+01 -6.70266656E-01  7.09149225E+00
  20   20   20     Br   35  --   1.96642383E+02  3.50146416E+01 -6.11796249E-01  7.10042148E+00
  21   21   21     Br   35  --   1.86019817E+02  3.37086464E+01 -6.05169213E-01  7.11097682E+00
  22   22   22     Br   35  --   1.83056741E+02  3.44375382E+01 -6.68756552E-01  7.08639588E+00
  23   23   23     Br   35  --   1.86767968E+02  3.39452138E+01 -6.70473768E-01  7.10752438E+00
  24   24   24     Br   35  --   1.86638498E+02  3.87594791E+01 -7.02567372E-01  7.11093830E+00
  25   25   25     Br   35  --   1.94965888E+02  3.36334033E+01 -8.09356710E-01  7.04950937E+00
  26   26   26     Br   35  --   1.96165010E+02  3.37101675E+01 -5.88699728E-01  7.08040804E+00
  27   27   27     Br   35  --   1.88456319E+02  3.37400216E+01 -6.69659335E-01  7.09055044E+00
  28   28   28     Br   35  --   1.92870266E+02  3.37590885E+01 -5.96962533E-01  7.10072761E+00
  29   29   29     Br   35  --   1.85938589E+02  3.42152496E+01 -6.05008584E-01  7.10836256E+00
  30   30   30     Br   35  --   1.83190260E+02  3.70611311E+01 -6.82248295E-01  7.08413524E+00
  31   31   31     Br   35  --   1.86888918E+02  3.40286773E+01 -6.74263921E-01  7.11144258E+00
  32   32   32     Br   35  --   1.86548272E+02  3.57461099E+01 -6.90851540E-01  7.10902596E+00
  33   33   33     Br   35  --   2.14072076E+02  3.37470945E+01 -5.92611716E-01  7.15790873E+00
  34   34   34     Br   35  --   2.00186532E+02  3.40267352E+01 -3.25001300E-01  7.11683274E+00
  35   35   35     Br   35  --   1.87242270E+02  3.42970438E+01 -6.65936332E-01  7.08977650E+00
  36   36   36     Br   35  --   1.96092680E+02  3.42807737E+01 -6.00967009E-01  7.10350971E+00
  37   37   37     Br   35  --   1.86134836E+02  3.40714553E+01 -6.02625705E-01  7.11072580E+00
  38   38   38     Br   35  --   1.83010103E+02  3.54526931E+01 -6.73580568E-01  7.08547554E+00
  39   39   39     Br   35  --   1.86759947E+02  3.40620029E+01 -6.70956505E-01  7.10753028E+00
  40   40   40     Br   35  --   1.86684327E+02  4.65522004E+01 -7.21051326E-01  7.12069044E+00
  41   41   41     Br   35  --   2.13796336E+02  3.36869156E+01 -4.50071251E-01  7.11784212E+00
  42   42   42     Br   35  --   2.00308445E+02  3.49348415E+01 -4.76225695E-01  7.14619073E+00
------------------------------------------------------------------------------------------------
  Sum                            6.68136061E+03  1.27563365E+03  3.71590703E-10  4.10999994E+02
```

critic2 took 19.2 s, reading the grids included, with 16 threads (AMD EPYC).

| Element | Valence | Mean N | Hirshfeld charge (e) | Bader charge (e) |
| --- | --- | --- | --- | --- |
| Zn | 12 | 11.672 | +0.328 | +1.100 |
| Fe | 16 | 15.790 | +0.210 | +1.275 |
| Co | 17 | 16.830 | +0.170 | +1.138 |
| Br | 7 | 7.104 | -0.104 | -0.568 |
| O | 6 | 6.348 | -0.348 | -1.311 |

The nominal charges are oxidation states that were assumed with the composition, and not calculated, so they need not be this structure's. Against them the mean Bader charges are Zn +1.10 for +2 (55%), Fe +1.27 for +2 (64%), Co +1.14 for +2 (57%), Br -0.57 for -1 (57%) and O -1.31 for -2 (66%).

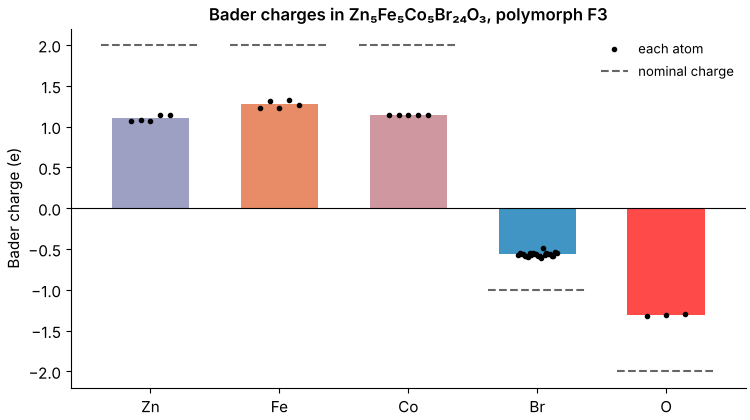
Ordering F3-709 (P1). The Bader charge of each atom (dots) and each element's mean (bars), with the assumed nominal charges (dashed).

Neighbours are pairs with no third atom in the sphere that they span, and within 1.2 times either atom's nearest distance, with each distance scaled by the two covalent radii. A contact with under a fifth of the density of the densest one between the same elements is left out, as is one whose line dips twice. Along each pair's straight line the density of all electrons was interpolated, and its least value found. That lies close to the bond critical point of an unbent bond. It is low where closed shells touch, and higher where electrons are shared. Its place divides the distance into two radii.

| Pair | Distance (Å) | In the cell | Least density (e/Å³) | First radius (Å) | Second radius (Å) |
| --- | --- | --- | --- | --- | --- |
| Zn3–O3 | 1.920 | 1 | 0.678 | 0.94 | 0.98 |
| Zn5–O2 | 1.958 | 1 | 0.619 | 0.96 | 1.00 |
| Zn5–O3 | 1.982 | 1 | 0.582 | 0.97 | 1.01 |
| Zn4–O2 | 1.985 | 1 | 0.583 | 0.97 | 1.01 |
| Zn4–O1 | 1.993 | 1 | 0.568 | 0.98 | 1.02 |
| Fe4–O3 | 1.899 | 1 | 0.741 | 0.93 | 0.97 |
| Fe2–O1 | 1.932 | 1 | 0.676 | 0.95 | 0.99 |
| Fe5–O1 | 1.941 | 1 | 0.674 | 0.95 | 0.99 |
| Fe2–O2 | 1.991 | 1 | 0.587 | 0.98 | 1.02 |
| Fe4–O2 | 1.994 | 1 | 0.579 | 0.98 | 1.02 |
| Fe4–O1 | 2.220 | 1 | 0.333 | 1.07 | 1.15 |
| Zn3–Br24 | 2.351 | 1 | 0.499 | 1.03 | 1.32 |
| Zn4–Br16 | 2.382 | 1 | 0.469 | 1.05 | 1.33 |
| Zn5–Br23 | 2.397 | 1 | 0.455 | 1.05 | 1.34 |
| Zn3–Br16 | 2.403 | 1 | 0.450 | 1.06 | 1.35 |
| Zn4–Br8 | 2.425 | 1 | 0.426 | 1.07 | 1.36 |
| Zn5–Br7 | 2.485 | 1 | 0.376 | 1.09 | 1.39 |
| Zn3–Br8 | 2.561 | 1 | 0.323 | 1.13 | 1.43 |
| Zn2–Br11 | 2.595 | 1 | 0.308 | 1.14 | 1.45 |
| Zn2–Br10 | 2.596 | 1 | 0.308 | 1.14 | 1.45 |
| Zn2–Br3 | 2.599 | 1 | 0.305 | 1.14 | 1.46 |
| Zn2–Br18 | 2.601 | 1 | 0.305 | 1.14 | 1.46 |
| Zn1–Br5 | 2.603 | 1 | 0.304 | 1.15 | 1.46 |
| Zn1–Br6 | 2.607 | 1 | 0.300 | 1.15 | 1.46 |
| Zn2–Br2 | 2.608 | 1 | 0.300 | 1.15 | 1.46 |
| Zn1–Br22 | 2.609 | 1 | 0.300 | 1.15 | 1.46 |
| Zn1–Br21 | 2.612 | 1 | 0.299 | 1.15 | 1.46 |
| Zn1–Br13 | 2.613 | 1 | 0.296 | 1.15 | 1.46 |
| Zn1–Br14 | 2.614 | 1 | 0.296 | 1.15 | 1.46 |
| Zn2–Br19 | 2.615 | 1 | 0.296 | 1.15 | 1.46 |
| Co3–Br10 | 2.563 | 1 | 0.318 | 1.10 | 1.46 |
| Co4–Br17 | 2.567 | 1 | 0.317 | 1.10 | 1.46 |
| Co1–Br2 | 2.570 | 1 | 0.318 | 1.11 | 1.46 |
| Co2–Br12 | 2.570 | 1 | 0.314 | 1.11 | 1.46 |
| Co3–Br19 | 2.572 | 1 | 0.311 | 1.11 | 1.47 |
| Co4–Br20 | 2.572 | 1 | 0.313 | 1.11 | 1.47 |
| Co5–Br4 | 2.572 | 1 | 0.313 | 1.11 | 1.47 |
| Co2–Br1 | 2.574 | 1 | 0.312 | 1.11 | 1.47 |
| Co4–Br12 | 2.574 | 1 | 0.311 | 1.11 | 1.47 |
| Co2–Br4 | 2.576 | 1 | 0.310 | 1.11 | 1.47 |
| Co1–Br18 | 2.577 | 1 | 0.309 | 1.11 | 1.47 |
| Co5–Br20 | 2.577 | 1 | 0.309 | 1.11 | 1.47 |
| Co1–Br11 | 2.578 | 1 | 0.313 | 1.11 | 1.47 |
| Co4–Br9 | 2.579 | 1 | 0.308 | 1.11 | 1.47 |
| Co5–Br1 | 2.579 | 1 | 0.308 | 1.11 | 1.47 |
| Co1–Br19 | 2.581 | 1 | 0.306 | 1.11 | 1.47 |
| Co5–Br9 | 2.582 | 1 | 0.306 | 1.11 | 1.47 |
| Co2–Br20 | 2.583 | 1 | 0.305 | 1.11 | 1.47 |
| Co5–Br12 | 2.583 | 1 | 0.305 | 1.11 | 1.47 |
| Co3–Br3 | 2.584 | 1 | 0.309 | 1.11 | 1.47 |
| Co5–Br17 | 2.584 | 1 | 0.304 | 1.11 | 1.47 |
| Co3–Br2 | 2.585 | 1 | 0.309 | 1.11 | 1.47 |
| Co4–Br4 | 2.588 | 1 | 0.302 | 1.11 | 1.48 |
| Co2–Br17 | 2.589 | 1 | 0.301 | 1.11 | 1.48 |
| Co2–Br9 | 2.589 | 1 | 0.301 | 1.11 | 1.48 |
| Co3–Br18 | 2.589 | 1 | 0.301 | 1.11 | 1.48 |
| Co1–Br3 | 2.592 | 1 | 0.299 | 1.11 | 1.48 |
| Co1–Br10 | 2.592 | 1 | 0.300 | 1.11 | 1.48 |
| Co3–Br11 | 2.594 | 1 | 0.297 | 1.12 | 1.48 |
| Co4–Br1 | 2.601 | 1 | 0.293 | 1.12 | 1.48 |
| Fe4–Br15 | 2.413 | 1 | 0.434 | 1.06 | 1.35 |
| Fe5–Br23 | 2.460 | 1 | 0.407 | 1.08 | 1.38 |
| Fe5–Br15 | 2.583 | 1 | 0.315 | 1.14 | 1.45 |
| Fe1–Br21 | 2.590 | 1 | 0.304 | 1.11 | 1.48 |
| Fe3–Br14 | 2.596 | 1 | 0.305 | 1.12 | 1.48 |
| Fe3–Br5 | 2.600 | 1 | 0.298 | 1.12 | 1.48 |
| Fe1–Br6 | 2.601 | 1 | 0.302 | 1.12 | 1.48 |
| Fe3–Br13 | 2.609 | 1 | 0.299 | 1.12 | 1.49 |
| Fe1–Br13 | 2.616 | 1 | 0.294 | 1.12 | 1.49 |
| Fe1–Br22 | 2.617 | 1 | 0.289 | 1.13 | 1.49 |
| Fe3–Br22 | 2.619 | 1 | 0.288 | 1.13 | 1.49 |
| Fe2–Br24 | 2.624 | 1 | 0.285 | 1.13 | 1.50 |
| Fe3–Br21 | 2.626 | 1 | 0.293 | 1.13 | 1.50 |
| Fe1–Br14 | 2.627 | 1 | 0.292 | 1.13 | 1.50 |
| Fe1–Br5 | 2.631 | 1 | 0.292 | 1.13 | 1.50 |
| Fe3–Br6 | 2.633 | 1 | 0.288 | 1.13 | 1.50 |
| Fe5–Br7 | 2.639 | 1 | 0.270 | 1.13 | 1.50 |
| Fe2–Br8 | 2.745 | 1 | 0.214 | 1.18 | 1.56 |
| Fe2–Br7 | 2.781 | 1 | 0.208 | 1.22 | 1.56 |
| Zn4–Fe4 | 2.810 | 1 | 0.176 | 1.38 | 1.43 |
| Zn5–Fe5 | 2.960 | 1 | 0.145 | 1.45 | 1.51 |

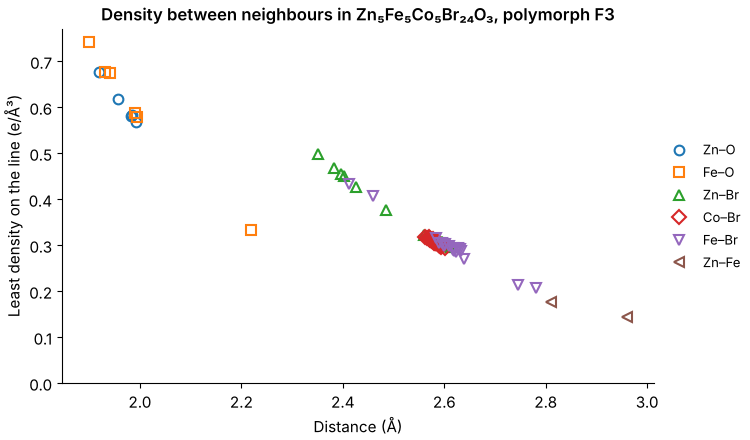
Ordering F3-709 (P1). The least electron density on the straight line between each pair of neighbours, against their distance.

This is the density in e/Å³ along the densest contact of each pair of elements, against the share of the way from the first atom to the second.

| Share | Zn–O, 1.92 Å | Fe–O, 1.90 Å | Zn–Br, 2.35 Å | Co–Br, 2.57 Å | Fe–Br, 2.41 Å | Zn–Fe, 2.81 Å |
| --- | --- | --- | --- | --- | --- | --- |
| 0.15 | 45.3 | 26.4 | 28.3 | 17.4 | 18.5 | 15.7 |
| 0.20 | 21.9 | 17 | 10.2 | 6.64 | 8.41 | 4.53 |
| 0.25 | 9.33 | 9.03 | 3.64 | 2.4 | 3.37 | 1.47 |
| 0.30 | 3.98 | 4.4 | 1.48 | 0.963 | 1.41 | 0.605 |
| 0.35 | 1.85 | 2.17 | 0.767 | 0.482 | 0.699 | 0.327 |
| 0.40 | 1.02 | 1.19 | 0.539 | 0.337 | 0.471 | 0.222 |
| 0.45 | 0.728 | 0.817 | 0.499 | 0.323 | 0.436 | 0.184 |
| 0.50 | 0.683 | 0.743 | 0.552 | 0.378 | 0.496 | 0.177 |
| 0.55 | 0.79 | 0.855 | 0.679 | 0.489 | 0.622 | 0.196 |
| 0.60 | 1.05 | 1.14 | 0.875 | 0.67 | 0.818 | 0.253 |
| 0.65 | 1.5 | 1.63 | 1.15 | 0.937 | 1.09 | 0.404 |
| 0.70 | 2.21 | 2.38 | 1.56 | 1.31 | 1.49 | 0.808 |
| 0.75 | 3.29 | 3.52 | 2.58 | 1.99 | 2.37 | 1.96 |
| 0.80 | 4.76 | 5.05 | 6.91 | 4.52 | 6.09 | 5.37 |
| 0.85 | 6.62 | 7 | 27.4 | 18.4 | 24.5 | 14.5 |

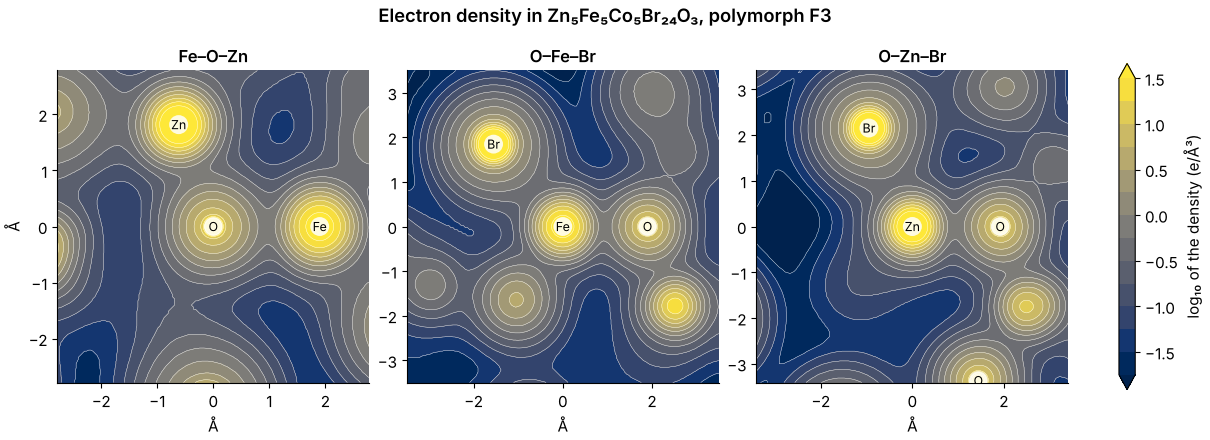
Ordering F3-709 (P1). The density of all electrons in planes through Fe–O–Zn, O–Fe–Br and O–Zn–Br, with contours a quarter of a decade apart. Atoms within 0.35 Å of a plane are labelled.

The electron localisation function, ELF, is near 1 where electrons pair, 0.5 in a uniform gas, and near 0 between closed shells. It was found from the smooth valence orbitals, as the mean of the two spins', on a grid of 40×40×168 points, so it is only qualitative near a nucleus, and means nothing inside the cores. These are its values along the same lines.

| Share | Zn–O | Fe–O | Zn–Br | Co–Br | Fe–Br | Zn–Fe |
| --- | --- | --- | --- | --- | --- | --- |
| 0.25 | 0.03 | 0.66 | 0.09 | 0.31 | 0.41 | 0.14 |
| 0.30 | 0.07 | 0.54 | 0.16 | 0.17 | 0.22 | 0.16 |
| 0.35 | 0.13 | 0.34 | 0.19 | 0.10 | 0.12 | 0.12 |
| 0.40 | 0.17 | 0.18 | 0.21 | 0.11 | 0.12 | 0.09 |
| 0.45 | 0.18 | 0.14 | 0.33 | 0.28 | 0.27 | 0.09 |
| 0.50 | 0.28 | 0.24 | 0.58 | 0.55 | 0.53 | 0.10 |
| 0.55 | 0.48 | 0.47 | 0.76 | 0.76 | 0.73 | 0.10 |
| 0.60 | 0.68 | 0.70 | 0.83 | 0.85 | 0.82 | 0.13 |
| 0.65 | 0.81 | 0.82 | 0.85 | 0.88 | 0.85 | 0.19 |
| 0.70 | 0.84 | 0.85 | 0.83 | 0.88 | 0.84 | 0.33 |
| 0.75 | 0.81 | 0.83 | 0.79 | 0.85 | 0.80 | 0.50 |

| Pair | Mean ELF where the density is least |
| --- | --- |
| Zn–O | 0.21 |
| Fe–O | 0.18 |
| Zn–Br | 0.24 |
| Co–Br | 0.19 |
| Fe–Br | 0.19 |
| Zn–Fe | 0.10 |

Its maxima above 0.6 that lie over 0.45 Å from every nucleus mark bonding pairs, lone pairs, or the closed outer shell of an anion or a cation. One this close to a heavy atom can lie inside its core. In a void with almost no density the function is unreliable. Those over 0.5 Å beyond the nearest atom's covalent radius aren't listed. This is the highest beside each site.

| Nearest site | ELF | Fractional position | Distance (Å) | Next nearest | Its distance (Å) |
| --- | --- | --- | --- | --- | --- |
| Br8 | 0.92 | 0.800 0.300 0.107 | 0.87 | Zn4 | 2.86 |
| Br7 | 0.92 | 0.950 0.225 0.917 | 0.80 | Zn5 | 2.77 |
| Br16 | 0.92 | 0.100 0.575 0.131 | 0.80 | Zn3 | 2.71 |
| Br23 | 0.91 | 0.450 0.075 0.875 | 0.83 | Zn5 | 2.77 |
| Br10 | 0.91 | 0.275 0.975 0.804 | 0.81 | Co3 | 3.02 |
| Br18 | 0.91 | 0.625 0.300 0.804 | 0.79 | Zn2 | 3.07 |
| Br2 | 0.91 | 0.975 0.625 0.804 | 0.79 | Zn2 | 3.06 |
| Br17 | 0.91 | 0.075 0.325 0.190 | 0.86 | Br16 | 3.10 |
| Br12 | 0.91 | 0.050 0.650 0.357 | 0.88 | Co2 | 3.13 |
| Br13 | 0.91 | 0.025 0.625 0.583 | 0.89 | Zn1 | 3.13 |
| Br24 | 0.91 | 0.375 0.950 0.125 | 0.82 | Zn3 | 2.72 |
| Br9 | 0.91 | 0.750 0.000 0.190 | 0.86 | Br16 | 2.99 |
| Br1 | 0.91 | 0.425 0.650 0.190 | 0.85 | Br16 | 3.06 |
| Br4 | 0.91 | 0.725 0.325 0.357 | 0.87 | Co2 | 3.10 |
| Br20 | 0.91 | 0.375 0.000 0.357 | 0.88 | Co5 | 3.10 |
| Br21 | 0.91 | 0.350 0.975 0.583 | 0.87 | Br19 | 3.16 |
| Br5 | 0.91 | 0.675 0.300 0.583 | 0.87 | Zn1 | 3.15 |
| Br19 | 0.91 | 0.675 0.975 0.637 | 0.91 | Co3 | 3.12 |
| Br14 | 0.91 | 0.375 0.650 0.411 | 0.90 | Br20 | 3.18 |
| Br3 | 0.91 | 0.000 0.300 0.637 | 0.90 | Br5 | 3.16 |
| Br11 | 0.91 | 0.325 0.625 0.643 | 0.75 | Zn2 | 2.99 |
| Br6 | 0.91 | 0.075 0.325 0.417 | 0.77 | Zn1 | 2.93 |
| Br22 | 0.91 | 0.675 0.025 0.417 | 0.79 | Zn1 | 2.93 |
| Br15 | 0.91 | 0.175 0.750 0.875 | 0.84 | Fe4 | 2.81 |
| O3 | 0.86 | 0.700 0.775 0.988 | 0.59 | Fe5 | 1.77 |
| O2 | 0.86 | 0.300 0.250 0.012 | 0.57 | Fe2 | 1.45 |
| O1 | 0.86 | 0.225 0.750 0.994 | 0.59 | Fe4 | 1.66 |
| Fe2 | 0.69 | 0.175 0.100 0.036 | 0.47 | O1 | 2.12 |
| Fe5 | 0.69 | 0.550 0.650 0.940 | 0.45 | O1 | 2.16 |
| Fe3 | 0.68 | 0.750 0.575 0.506 | 0.48 | Br5 | 2.28 |
| Fe1 | 0.68 | 0.000 0.925 0.494 | 0.49 | Br22 | 2.28 |

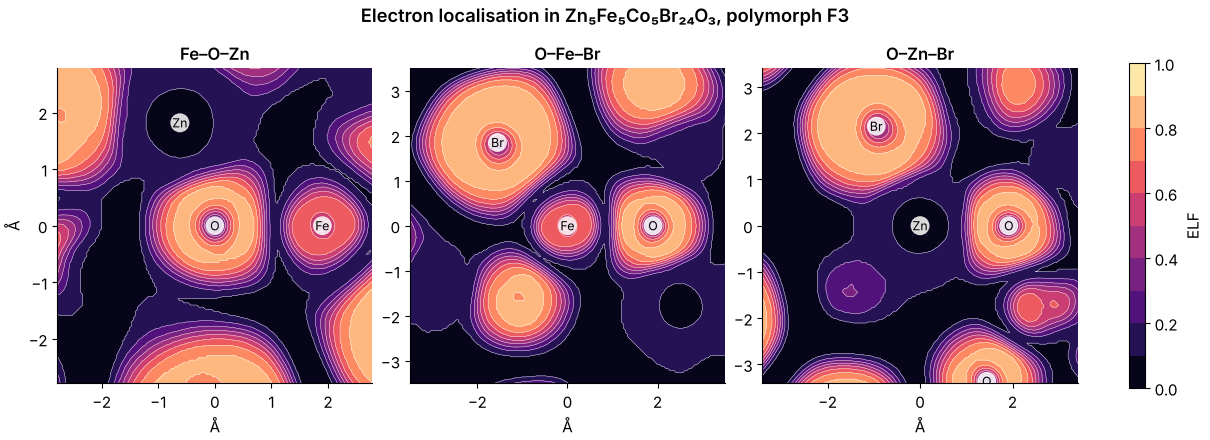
Ordering F3-709 (P1). The electron localisation function of the valence electrons in planes through Fe–O–Zn, O–Fe–Br and O–Zn–Br. Atoms within 0.35 Å of a plane are labelled, and values inside their cores mean nothing. Any specks or ragged edges where the density is low are numerical noise.

VASP averages an electron's electrostatic energy in the smooth density over a small sphere round each nucleus. Between atoms of one element, a lower energy tends to bind the core electrons more tightly. It isn't a core level, which also feels exchange and correlation, and the true shape of the atom's own shells inside its sphere. So calculated core levels can split by more or less. These are VASP's values in eV, with the atoms in order of atomic number.

```
 average (electrostatic) potential at core
       1-121.7474       2-122.0964       3-121.8884       4 -93.9197       5 -93.6735
       6 -93.9156       7 -93.2114       8 -93.5907       9 -94.3059      10 -94.5290
      11 -94.3103      12 -94.5216      13 -94.5279      14 -71.5637      15 -71.3897
      16 -71.4768      17 -71.3270      18 -71.2393      19 -68.0585      20 -67.8281
      21 -67.8182      22 -68.0437      23 -67.9690      24 -68.0082      25 -68.4235
      26 -68.6680      27 -68.0592      28 -67.7929      29 -67.8423      30 -68.0694
      31 -67.9327      32 -68.0304      33 -67.2436      34 -68.1739      35 -68.0520
      36 -67.7850      37 -67.8137      38 -68.0537      39 -67.9665      40 -67.8964
      41 -67.6526      42 -67.8631
```

| Site | Energy at the core (eV) | Below the element's mean (eV) | Madelung potential of the Bader charges (V) | Of the nominal charges (V) |
| --- | --- | --- | --- | --- |
| Zn1 | -71.564 | +0.16 | -7.86 | -14.86 |
| Zn2 | -71.390 | -0.01 | -8.50 | -15.80 |
| Zn3 | -71.477 | +0.08 | -8.89 | -15.18 |
| Zn4 | -71.327 | -0.07 | -9.98 | -15.85 |
| Zn5 | -71.239 | -0.16 | -9.72 | -15.48 |
| Fe1 | -93.920 | +0.26 | -8.78 | -14.83 |
| Fe2 | -93.674 | +0.01 | -11.02 | -15.43 |
| Fe3 | -93.916 | +0.25 | -8.78 | -14.83 |
| Fe4 | -93.211 | -0.45 | -11.98 | -16.66 |
| Fe5 | -93.591 | -0.07 | -10.27 | -15.20 |
| Co1 | -94.306 | -0.13 | -8.96 | -15.95 |
| Co2 | -94.529 | +0.09 | -8.52 | -15.09 |
| Co3 | -94.310 | -0.13 | -8.97 | -15.97 |
| Co4 | -94.522 | +0.08 | -8.55 | -15.14 |
| Co5 | -94.528 | +0.09 | -8.54 | -15.11 |
| Br1 | -68.058 | +0.10 | +5.69 | +9.89 |
| Br2 | -67.828 | -0.13 | +4.93 | +8.75 |
| Br3 | -67.818 | -0.14 | +5.09 | +8.92 |
| Br4 | -68.044 | +0.08 | +5.60 | +9.70 |
| Br5 | -67.969 | +0.01 | +5.73 | +9.31 |
| Br6 | -68.008 | +0.05 | +5.86 | +9.54 |
| Br7 | -68.424 | +0.46 | +7.09 | +12.35 |
| Br8 | -68.668 | +0.71 | +6.38 | +12.08 |
| Br9 | -68.059 | +0.10 | +5.67 | +9.86 |
| Br10 | -67.793 | -0.17 | +4.91 | +8.73 |
| Br11 | -67.842 | -0.12 | +5.09 | +8.94 |
| Br12 | -68.069 | +0.11 | +5.62 | +9.74 |
| Br13 | -67.933 | -0.03 | +5.76 | +9.32 |
| Br14 | -68.030 | +0.07 | +5.87 | +9.55 |
| Br15 | -67.244 | -0.72 | +4.76 | +7.64 |
| Br16 | -68.174 | +0.21 | +4.34 | +9.09 |
| Br17 | -68.052 | +0.09 | +5.64 | +9.83 |
| Br18 | -67.785 | -0.18 | +4.92 | +8.73 |
| Br19 | -67.814 | -0.15 | +5.10 | +8.94 |
| Br20 | -68.054 | +0.09 | +5.60 | +9.71 |
| Br21 | -67.966 | +0.01 | +5.74 | +9.33 |
| Br22 | -67.896 | -0.06 | +5.86 | +9.54 |
| Br23 | -67.653 | -0.31 | +4.27 | +7.82 |
| Br24 | -67.863 | -0.10 | +4.90 | +9.27 |
| O1 | -121.747 | -0.16 | +18.47 | +30.02 |
| O2 | -122.096 | +0.19 | +18.51 | +30.63 |
| O3 | -121.888 | -0.02 | +18.14 | +30.47 |

The Madelung potentials are Ewald sums over point charges at the other nuclei. A higher one binds electrons more tightly, but it leaves out the atom's own charge and the shapes of its neighbours, so it need not follow small shifts. Their energy, E = ½ Σ qV, is -3.70 eV per atom with the Bader charges and -10.38 with the nominal ones.

### Means over the orderings

The weights are scaled to add to one: 0.837 and 0.163. The spread is the weighted standard deviation.

| Element | Bader charge (e) | Spread between orderings (e) | Volume (Å³) |
| --- | --- | --- | --- |
| Zn | +1.119 | 0.008 | 11.61 |
| Fe | +1.259 | 0.007 | 11.58 |
| Co | +1.137 | 0.000 | 11.17 |
| Br | -0.571 | 0.001 | 32.45 |
| O | -1.290 | 0.009 | 13.29 |

| Pair | Distance (Å) | Least density (e/Å³) | Orderings that have it |
| --- | --- | --- | --- |
| Zn–O | 1.991 | 0.583 | F3-1 (P1) and F3-709 (P1) |
| Fe–O | 2.028 | 0.566 | F3-1 (P1) and F3-709 (P1) |
| Zn–Br | 2.507 | 0.373 | F3-1 (P1) and F3-709 (P1) |
| Co–Br | 2.582 | 0.307 | F3-1 (P1) and F3-709 (P1) |
| Fe–Br | 2.618 | 0.294 | F3-1 (P1) and F3-709 (P1) |
| Zn–Zn | 2.823 | 0.160 | F3-1 (P1) |
| Zn–Fe | 2.920 | 0.153 | F3-1 (P1) and F3-709 (P1) |

## Thermal expansion and heat capacity of polymorph F3

The phonons here are calculated in the learned interatomic potential that was used for the structure search.

A harmonic crystal doesn't expand. A real one does because its frequencies change with strain, so that straining it can lower the phonons' free energy at the cost of some elastic energy. Two routes are taken. The first expands to first order about the static structure, which gives every direction. The second finds the least of the free energy over several volumes, which also gives the bulk modulus against temperature, but it keeps the static shape of the cell at each volume. Neither includes the change of frequency that the phonons' own amplitudes bring.

Polymorph F3 is an ensemble of orderings. The values are for ordering F3-1 (P1, 42 atoms) and ordering F3-709 (P1, 42 atoms), which stand for 83% and 16% of its weight at 300 K, each for itself and for any uncalculated orderings that are assigned to it. Its values are their averages with those weights, scaled to add up to one, at every temperature, and a spread is their weighted standard deviation. Each is a periodic ordering, so disorder within a crystal isn't included.

### Ordering F3-1

The ordering (P1, 42 atoms) was taken from DFT and relaxed again in the learned potential, since phonons need a structure at rest in the forces that are used. Its volume went from 23.585 to 23.677 Å³ per atom, a change of 0.4%, and the furthest that an atom moved within the cell was 0.059 Å. The conventional cell is then a = 6.445, b = 6.439 and c = 27.731 Å, with α = 94.0°, β = 91.2° and γ = 119.8°.

The force constants come from moving each of the 42 atoms of the primitive cell by ±0.02 Å along three axes, in a supercell of 378 atoms whose shortest repeat is 19.3 Å. On a mesh of 12×12×2 wave vectors, which avoids Γ, the frequencies reach 17.30 THz and average 4.62 THz. The lowest is 0.18 THz, so none is imaginary.

The mesh's modes are spread as follows, per atom of the crystal. Each mode is divided among the elements by their shares of its kinetic energy.

| Frequency (THz) | All | O | Fe | Co | Zn | Br |
| --- | --- | --- | --- | --- | --- | --- |
| 0.00 to 0.58 | 0.0122 | 0.0002 | 0.0012 | 0.0012 | 0.0015 | 0.0082 |
| 0.58 to 1.15 | 0.0863 | 0.0009 | 0.0077 | 0.0086 | 0.0080 | 0.0612 |
| 1.15 to 1.73 | 0.1728 | 0.0016 | 0.0143 | 0.0158 | 0.0224 | 0.1187 |
| 1.73 to 2.31 | 0.2839 | 0.0019 | 0.0289 | 0.0346 | 0.0379 | 0.1807 |
| 2.31 to 2.88 | 0.2971 | 0.0029 | 0.0282 | 0.0234 | 0.0438 | 0.1989 |
| 2.88 to 3.46 | 0.4329 | 0.0023 | 0.0261 | 0.0260 | 0.0368 | 0.3418 |
| 3.46 to 4.04 | 0.2831 | 0.0018 | 0.0186 | 0.0172 | 0.0330 | 0.2126 |
| 4.04 to 4.61 | 0.1797 | 0.0011 | 0.0148 | 0.0059 | 0.0276 | 0.1303 |
| 4.61 to 5.19 | 0.4272 | 0.0012 | 0.0575 | 0.0819 | 0.0137 | 0.2728 |
| 5.19 to 5.77 | 0.1695 | 0.0016 | 0.0402 | 0.0521 | 0.0134 | 0.0621 |
| 5.77 to 6.34 | 0.1782 | 0.0016 | 0.0504 | 0.0546 | 0.0186 | 0.0531 |
| 6.34 to 6.92 | 0.1364 | 0.0012 | 0.0402 | 0.0354 | 0.0224 | 0.0373 |
| 6.92 to 7.50 | 0.0569 | 0.0026 | 0.0056 | 0.0005 | 0.0282 | 0.0200 |
| 7.50 to 8.07 | 0.0476 | 0.0041 | 0.0095 | 0.0001 | 0.0230 | 0.0109 |
| 8.07 to 8.65 | 0.0218 | 0.0015 | 0.0054 | 0.0000 | 0.0105 | 0.0044 |
| 9.80 to 10.38 | 0.0179 | 0.0123 | 0.0015 | 0.0000 | 0.0036 | 0.0005 |
| 10.38 to 10.96 | 0.0116 | 0.0097 | 0.0004 | 0.0000 | 0.0013 | 0.0001 |
| 10.96 to 11.54 | 0.0182 | 0.0162 | 0.0005 | 0.0000 | 0.0013 | 0.0002 |
| 11.54 to 12.11 | 0.0175 | 0.0154 | 0.0003 | 0.0000 | 0.0017 | 0.0002 |
| 12.11 to 12.69 | 0.0063 | 0.0055 | 0.0002 | 0.0000 | 0.0006 | 0.0001 |
| 13.27 to 13.84 | 0.0149 | 0.0129 | 0.0009 | 0.0000 | 0.0010 | 0.0000 |
| 13.84 to 14.42 | 0.0215 | 0.0192 | 0.0007 | 0.0000 | 0.0016 | 0.0000 |
| 14.42 to 15.00 | 0.0112 | 0.0102 | 0.0005 | 0.0000 | 0.0005 | 0.0000 |
| 15.00 to 15.57 | 0.0238 | 0.0214 | 0.0014 | 0.0000 | 0.0010 | 0.0001 |
| 15.57 to 16.15 | 0.0238 | 0.0217 | 0.0008 | 0.0000 | 0.0012 | 0.0001 |
| 16.15 to 16.73 | 0.0023 | 0.0021 | 0.0000 | 0.0000 | 0.0002 | 0.0000 |
| 16.73 to 17.30 | 0.0453 | 0.0416 | 0.0011 | 0.0000 | 0.0025 | 0.0001 |

#### Heat capacity and entropy

With x = hν/kT, a mode adds k·x²eˣ/(eˣ − 1)² to the heat capacity, k[x/(eˣ − 1) − ln(1 − e⁻ˣ)] to the entropy, and hν/2 + kT ln(1 − e⁻ˣ) to the free energy. These are averaged over the mesh, and given per atom. The mean square frequency is 31.30 THz², which corresponds to a Debye temperature of (h/k)·√(5⟨ν²⟩/3) = 347 K.

| T (K) | Free energy (meV) | Energy (meV) | Entropy (k) | Cv (k) | Cv (J/(g K)) |
| --- | --- | --- | --- | --- | --- |
| 0 | 28.67 | 28.67 | 0.0000 | 0.0000 | 0.0000 |
| 30 | 28.49 | 29.11 | 0.2389 | 0.5232 | 0.0637 |
| 40 | 28.20 | 29.69 | 0.4333 | 0.8425 | 0.1026 |
| 50 | 27.73 | 30.55 | 0.6540 | 1.1418 | 0.1391 |
| 75 | 25.70 | 33.68 | 1.2343 | 1.7176 | 0.2092 |
| 100 | 22.44 | 37.80 | 1.7821 | 2.0794 | 0.2533 |
| 125 | 18.06 | 42.54 | 2.2727 | 2.3104 | 0.2815 |
| 150 | 12.69 | 47.70 | 2.7085 | 2.4655 | 0.3004 |
| 200 | −0.63 | 58.77 | 3.4465 | 2.6543 | 0.3234 |
| 250 | −16.82 | 70.46 | 4.0512 | 2.7602 | 0.3363 |
| 300 | −35.40 | 82.50 | 4.5606 | 2.8250 | 0.3442 |
| 350 | −56.02 | 94.77 | 4.9995 | 2.8672 | 0.3493 |
| 400 | −78.41 | 107.19 | 5.3843 | 2.8960 | 0.3528 |
| 450 | −102.36 | 119.71 | 5.7267 | 2.9165 | 0.3553 |
| 500 | −127.71 | 132.31 | 6.0348 | 2.9316 | 0.3571 |
| 600 | −182.09 | 157.67 | 6.5712 | 2.9518 | 0.3596 |
| 700 | −240.73 | 183.16 | 7.0273 | 2.9642 | 0.3611 |
| 800 | −303.03 | 208.74 | 7.4236 | 2.9724 | 0.3621 |
| 900 | −368.54 | 234.38 | 7.7741 | 2.9781 | 0.3628 |
| 1000 | −436.91 | 260.07 | 8.0881 | 2.9822 | 0.3633 |

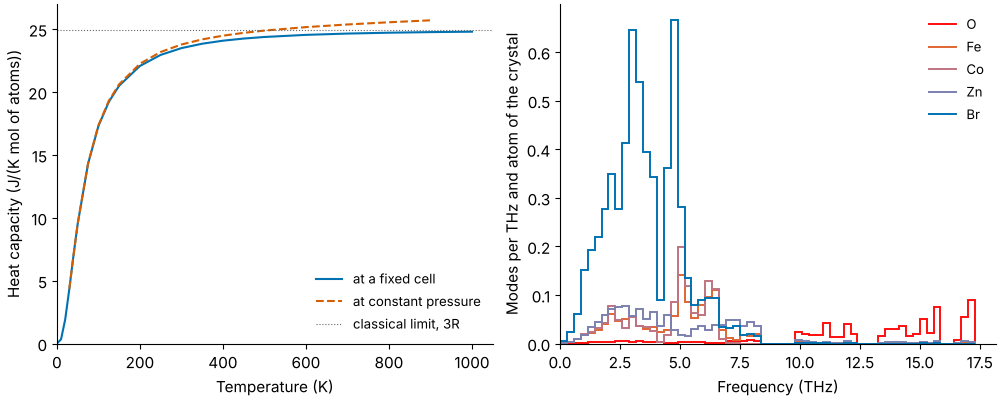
The lattice's heat capacity in ordering F3-1 (left), and the density of the phonons from which it comes, divided among the elements by their shares of each mode's kinetic energy (right). The curve at constant pressure ends before the strain from warming passes 1.7% in the mean or 3% in one direction.

#### Stiffness

The cell was strained by ±0.6% in each of the six Voigt directions, with shears as engineering strains, and its atoms were relaxed each time. x, y and z are the Cartesian axes in which the conventional cell's unit vectors are a = (0.497, −0.868, 0.000), b = (−1.000, 0.000, 0.000), c = (0.069, 0.064, −0.996). Stresses are in GPa, and positive in tension.

| Strain | xx | yy | zz | yz | xz | xy | Energy (meV/atom) | Largest shift (Å) |
| --- | --- | --- | --- | --- | --- | --- | --- | --- |
| +xx | 0.409 | 0.151 | 0.049 | 0.001 | −0.004 | 0.003 | 0.182 | 0.014 |
| −xx | −0.421 | −0.157 | −0.051 | −0.001 | 0.004 | −0.003 | 0.186 | 0.014 |
| +yy | 0.152 | 0.410 | 0.048 | 0.002 | 0.000 | 0.000 | 0.186 | 0.012 |
| −yy | −0.154 | −0.425 | −0.050 | −0.002 | −0.001 | 0.000 | 0.190 | 0.012 |
| +zz | 0.047 | 0.046 | 0.141 | 0.001 | −0.001 | 0.002 | 0.066 | 0.016 |
| −zz | −0.054 | −0.052 | −0.157 | −0.001 | 0.002 | −0.003 | 0.069 | 0.016 |
| +yz | 0.001 | 0.002 | 0.000 | 0.031 | 0.000 | 0.003 | 0.014 | 0.014 |
| −yz | −0.002 | −0.002 | −0.003 | −0.031 | −0.001 | −0.003 | 0.016 | 0.013 |
| +xz | −0.004 | 0.000 | −0.003 | 0.000 | 0.033 | 0.000 | 0.017 | 0.016 |
| −xz | 0.004 | −0.001 | 0.000 | 0.000 | −0.032 | −0.001 | 0.014 | 0.020 |
| +xy | 0.001 | 0.000 | 0.003 | 0.003 | 0.001 | 0.137 | 0.063 | 0.009 |
| −xy | −0.004 | 0.000 | −0.002 | −0.003 | 0.000 | −0.138 | 0.063 | 0.009 |

Each column of the stiffness is the difference between two such stresses over 0.012. So C₁₁ = (0.409 − (−0.421))/0.012 = 69.2 GPa. Making the matrix symmetric and giving it the relaxed structure's symmetry changes no entry by more than 0.1 GPa.

| C (GPa) | xx | yy | zz | yz | xz | xy |
| --- | --- | --- | --- | --- | --- | --- |
| xx | 69.2 | 25.6 | 8.4 | 0.2 | −0.7 | 0.5 |
| yy | 25.6 | 69.6 | 8.1 | 0.3 | 0.1 | 0.0 |
| zz | 8.4 | 8.1 | 24.9 | 0.2 | −0.2 | 0.4 |
| yz | 0.2 | 0.3 | 0.2 | 5.2 | 0.0 | 0.5 |
| xz | −0.7 | 0.1 | −0.2 | 0.0 | 5.4 | 0.1 |
| xy | 0.5 | 0.0 | 0.4 | 0.5 | 0.1 | 22.9 |

Its least eigenvalue is 5.2 GPa, so it resists every strain. Its inverse is the compliance S, and one over the sum of S's upper left nine entries is the static bulk modulus under even pressure, 19.9 GPa.

#### Grüneisen parameters

The force constants were calculated again in each of the twelve strained cells. A mode with eigenvector e and angular frequency ω then has γᵢ = −⟨e|∂D/∂εᵢ|e⟩/(2ω²) = −∂ln ω/∂εᵢ, where D is the dynamical matrix, and its volume parameter is the mean of γ along x, y and z. The optical modes at Γ are these. Modes within 0.005 THz share their mean. No separate long-range electric term is added to the phonons, so the splitting of longitudinal from transverse optical modes is missing at Γ and rough near it.

| Mode | THz | Mostly | γ xx | γ yy | γ zz | γ volume |
| --- | --- | --- | --- | --- | --- | --- |
| 4 | 0.32 | Br 62% | 2.66 | 2.44 | 9.87 | 4.99 |
| 5 | 0.33 | Br 59% | 2.25 | 2.24 | 9.72 | 4.74 |
| 6 | 0.36 | Br 73% | 2.67 | 1.63 | 8.97 | 4.43 |
| 7 | 0.39 | Br 70% | 1.84 | 2.88 | 9.09 | 4.60 |
| 8 | 0.53 | Br 70% | 2.85 | 2.17 | 9.30 | 4.77 |
| 9 | 0.54 | Br 70% | 2.03 | 2.66 | 9.27 | 4.65 |
| 10 | 0.70 | Br 62% | 3.21 | 3.16 | 9.65 | 5.34 |
| 11 | 0.80 | Br 73% | 3.20 | 3.05 | 9.35 | 5.20 |
| 12 | 1.12 | Br 76% | 1.79 | 1.29 | 6.36 | 3.14 |
| 13 | 1.14 | Br 80% | −0.36 | −2.19 | 2.78 | 0.08 |
| 14 | 1.34 | Br 80% | 0.04 | −0.66 | 0.91 | 0.10 |
| 15 | 1.71 | Br 63% | 0.09 | −0.33 | 0.31 | 0.03 |
| 16 | 1.88 | Br 71% | 1.24 | 0.83 | 0.17 | 0.75 |
| 17 | 2.01 | Zn 49% | 0.83 | 0.89 | −0.20 | 0.51 |
| 18 | 2.18 | Br 57% | 0.49 | 1.21 | 0.16 | 0.62 |
| 19 | 2.22 | Br 60% | 0.30 | 0.49 | 0.06 | 0.28 |
| 20 | 2.32 | Br 52% | 0.82 | 0.76 | −0.01 | 0.53 |
| 21 | 2.34 | Zn 55% | 0.45 | 0.25 | 0.18 | 0.29 |
| 22 | 2.38 | Co 53% | 0.98 | 0.96 | −0.17 | 0.59 |
| 23 | 2.38 | Co 53% | 0.98 | 0.96 | −0.17 | 0.59 |
| 24 | 2.39 | Br 50% | 1.01 | 1.00 | −0.21 | 0.60 |
| 25 | 2.42 | Br 49% | 1.02 | 1.00 | −0.01 | 0.67 |
| 26 | 2.56 | Zn 48% | 0.47 | −0.17 | 0.01 | 0.10 |
| 27 | 2.58 | Br 59% | −0.06 | 0.85 | −0.13 | 0.22 |
| 28 | 2.63 | Br 97% | 0.49 | 1.13 | 0.97 | 0.87 |
| 29 | 2.64 | Br 97% | 1.11 | 0.47 | 0.95 | 0.84 |
| 30 | 2.74 | Br 77% | 0.78 | 1.82 | 0.15 | 0.92 |
| 31 | 2.86 | Br 93% | 0.41 | 0.38 | 0.75 | 0.51 |
| 32 | 2.88 | Br 95% | 0.64 | 0.41 | 0.75 | 0.60 |
| 33 | 2.89 | Br 60% | 0.67 | 1.38 | 0.70 | 0.92 |
| 34 | 2.90 | Br 67% | 1.13 | 0.69 | 0.79 | 0.87 |
| 35 | 2.94 | Br 99% | −0.15 | 0.97 | 0.68 | 0.50 |
| 36 | 2.95 | Br 97% | 0.92 | −0.16 | 0.61 | 0.46 |
| 37 | 2.96 | Br 77% | 0.48 | 0.49 | 0.92 | 0.63 |
| 38 | 2.99 | Br 77% | 0.36 | 0.55 | 0.79 | 0.57 |
| 39 | 3.00 | Br 68% | 0.67 | 0.41 | 0.52 | 0.53 |
| 40 | 3.03 | Br 83% | 0.43 | 1.09 | 0.78 | 0.76 |
| 41 | 3.04 | Br 77% | 0.95 | 0.49 | 0.60 | 0.68 |
| 42 | 3.06 | Br 68% | 0.67 | 0.39 | 0.49 | 0.52 |
| 43 | 3.08 | Br 75% | 0.22 | 0.92 | 0.83 | 0.66 |
| 44 | 3.08 | Br 73% | 0.73 | 0.23 | 0.71 | 0.55 |
| 45 | 3.10 | Br 68% | 0.74 | 0.29 | 0.63 | 0.55 |
| 46 | 3.11 | Br 79% | 0.63 | 0.96 | 0.72 | 0.77 |
| 47 | 3.13 | Br 81% | 0.28 | 1.25 | 0.83 | 0.79 |
| 48 | 3.15 | Br 81% | 1.14 | 0.39 | 0.92 | 0.82 |
| 49 | 3.16 | Br 79% | 0.90 | 0.46 | 0.93 | 0.76 |
| 50 | 3.22 | Br 61% | 0.07 | 0.30 | 0.25 | 0.21 |
| 51 | 3.27 | Br 74% | 0.47 | 0.32 | 0.24 | 0.34 |
| 52 | 3.53 | Br 57% | 0.75 | 0.64 | 0.27 | 0.55 |
| 53 | 3.68 | Br 59% | 1.21 | 0.78 | 0.38 | 0.79 |
| 54 | 3.75 | Br 82% | 1.06 | 1.25 | 0.14 | 0.82 |
| 55 | 3.76 | Br 82% | 1.27 | 1.07 | 0.13 | 0.82 |
| 56 | 3.77 | Br 87% | 1.04 | 1.20 | 0.19 | 0.81 |
| 57 | 3.78 | Br 84% | 1.24 | 1.08 | 0.29 | 0.87 |
| 58 | 3.79 | Br 90% | 1.14 | 1.22 | 0.22 | 0.86 |
| 59 | 3.79 | Br 88% | 1.14 | 1.22 | 0.22 | 0.86 |
| 60 | 3.81 | Br 84% | 1.04 | 1.00 | 0.27 | 0.77 |
| 61 | 3.81 | Br 85% | 1.04 | 1.00 | 0.27 | 0.77 |
| 62 | 3.83 | Br 75% | 1.36 | 1.65 | 0.59 | 1.20 |
| 63 | 3.85 | Br 84% | 0.76 | 0.86 | 0.24 | 0.62 |
| 64 | 3.86 | Br 84% | 0.76 | 0.86 | 0.24 | 0.62 |
| 65 | 3.86 | Br 85% | 0.83 | 0.76 | 0.25 | 0.61 |
| 66 | 3.87 | Br 83% | 0.89 | 0.78 | 0.32 | 0.66 |
| 67 | 3.98 | Fe 48% | 1.63 | 0.61 | 0.18 | 0.81 |
| 68 | 4.11 | Zn 46% | 0.81 | 0.09 | 0.11 | 0.34 |
| 69 | 4.20 | Br 70% | 2.31 | 3.03 | 0.41 | 1.92 |
| 70 | 4.32 | Br 52% | 0.56 | 1.71 | 0.59 | 0.96 |
| 71 | 4.36 | Br 51% | 1.96 | 0.18 | 0.59 | 0.91 |
| 72 | 4.53 | Br 100% | 0.99 | 0.93 | 0.33 | 0.75 |
| 73 | 4.56 | Br 99% | 1.66 | 1.69 | 0.32 | 1.22 |
| 74 | 4.56 | Br 57% | 1.66 | 1.69 | 0.32 | 1.22 |
| 75 | 4.57 | Br 56% | 2.31 | 2.49 | 0.38 | 1.73 |
| 76 | 4.59 | Br 99% | 0.98 | 0.93 | 0.34 | 0.75 |
| 77 | 4.62 | Br 81% | 0.86 | 0.65 | 0.33 | 0.61 |
| 78 | 4.63 | Br 96% | 1.02 | 0.92 | 0.32 | 0.75 |
| 79 | 4.67 | Br 73% | 1.16 | 0.81 | 0.47 | 0.81 |
| 80 | 4.67 | Br 97% | 0.82 | 0.78 | 0.44 | 0.68 |
| 81 | 4.67 | Br 98% | 0.82 | 0.78 | 0.44 | 0.68 |
| 82 | 4.68 | Br 96% | 0.82 | 0.78 | 0.44 | 0.68 |
| 83 | 4.72 | Br 52% | 2.33 | 2.31 | 0.34 | 1.66 |
| 84 | 4.76 | Br 50% | 2.32 | 2.49 | 0.40 | 1.74 |
| 85 | 4.79 | Br 99% | 0.68 | 0.65 | 0.81 | 0.71 |
| 86 | 4.83 | Fe 52% | 1.82 | 2.39 | 0.30 | 1.50 |
| 87 | 4.92 | Br 48% | 0.78 | 1.23 | 0.10 | 0.70 |
| 88 | 4.94 | Fe 39% | 1.41 | 1.08 | 0.53 | 1.01 |
| 89 | 4.97 | Fe 44% | 1.08 | 1.33 | 0.63 | 1.01 |
| 90 | 5.03 | Co 72% | 0.48 | 1.64 | 0.55 | 0.89 |
| 91 | 5.06 | Co 72% | 1.50 | 0.48 | 0.52 | 0.83 |
| 92 | 5.21 | Fe 54% | 1.21 | 0.17 | 0.36 | 0.58 |
| 93 | 5.40 | Co 44% | 0.50 | 1.91 | 0.46 | 0.96 |
| 94 | 5.45 | Co 43% | 1.92 | 0.40 | 0.45 | 0.92 |
| 95 | 5.56 | Br 39% | 1.08 | 0.49 | 0.32 | 0.63 |
| 96 | 5.59 | Co 36% | 0.68 | 1.60 | 0.45 | 0.91 |
| 97 | 5.64 | Co 39% | 1.63 | 0.54 | 0.43 | 0.87 |
| 98 | 5.67 | Co 67% | 0.86 | 1.35 | 0.39 | 0.87 |
| 99 | 5.68 | Co 66% | 0.70 | 1.52 | 0.46 | 0.89 |
| 100 | 5.71 | Co 67% | 1.41 | 0.71 | 0.40 | 0.84 |
| 101 | 5.74 | Co 67% | 1.52 | 0.62 | 0.51 | 0.89 |
| 102 | 5.77 | Fe 64% | 0.40 | 1.81 | 0.47 | 0.89 |
| 103 | 5.81 | Fe 64% | 1.87 | 0.26 | 0.47 | 0.86 |
| 104 | 5.81 | Fe 50% | 0.71 | 1.69 | 0.44 | 0.95 |
| 105 | 5.86 | Fe 49% | 1.77 | 0.53 | 0.42 | 0.91 |
| 106 | 5.88 | Br 46% | 1.02 | 0.70 | 0.33 | 0.68 |
| 107 | 5.91 | Br 37% | 0.45 | 0.66 | 0.38 | 0.49 |
| 108 | 6.51 | Zn 42% | 0.76 | 0.47 | 0.42 | 0.55 |
| 109 | 6.59 | Co 43% | 1.16 | 1.03 | 0.02 | 0.74 |
| 110 | 6.87 | Co 40% | 1.27 | 1.18 | 0.01 | 0.82 |
| 111 | 7.06 | Fe 42% | 1.13 | 1.07 | 0.04 | 0.75 |
| 112 | 7.15 | Zn 53% | 0.74 | 0.40 | 0.32 | 0.49 |
| 113 | 7.21 | Zn 46% | 0.51 | 0.48 | 0.30 | 0.43 |
| 114 | 7.31 | Zn 37% | 0.82 | 0.68 | 0.20 | 0.57 |
| 115 | 7.37 | Zn 51% | 0.76 | 0.20 | 0.20 | 0.39 |
| 116 | 8.09 | Zn 52% | 0.61 | 0.45 | 0.22 | 0.43 |
| 117 | 8.27 | Zn 45% | 0.56 | 0.59 | 0.24 | 0.46 |
| 118 | 9.80 | O 59% | 0.46 | 0.91 | 0.22 | 0.53 |
| 119 | 11.20 | O 91% | 0.99 | 0.85 | 0.21 | 0.68 |
| 120 | 11.72 | O 86% | 0.82 | 0.64 | 0.07 | 0.51 |
| 121 | 13.33 | O 85% | 1.05 | 1.19 | 0.13 | 0.79 |
| 122 | 13.87 | O 88% | 0.75 | 1.07 | 0.27 | 0.70 |
| 123 | 15.01 | O 91% | 0.40 | 0.72 | 0.22 | 0.45 |
| 124 | 15.82 | O 92% | 0.64 | 1.12 | 0.15 | 0.63 |
| 125 | 17.25 | O 96% | 0.77 | 1.05 | 0.06 | 0.62 |
| 126 | 17.31 | O 89% | 0.40 | 0.70 | 0.11 | 0.40 |

Over the whole mesh, with the branches numbered by frequency at each wave vector:

| Branch | Range (THz) | Mean γ | Its standard deviation | Heat capacity at 300 K (k) | Mostly |
| --- | --- | --- | --- | --- | --- |
| 1 | 0.18 to 1.28 | 1.09 | 1.33 | 0.998 | Br 75% |
| 2 | 0.22 to 1.45 | 1.50 | 0.98 | 0.998 | Br 65% |
| 3 | 0.32 to 1.48 | 1.64 | 0.83 | 0.997 | Br 68% |
| 4 | 0.33 to 1.57 | 1.41 | 0.81 | 0.997 | Br 70% |
| 5 | 0.39 to 1.59 | 2.00 | 0.81 | 0.997 | Br 69% |
| 6 | 0.46 to 1.61 | 1.17 | 0.83 | 0.996 | Br 68% |
| 7 | 0.50 to 1.68 | 1.39 | 0.80 | 0.996 | Br 70% |
| 8 | 0.56 to 1.70 | 1.55 | 1.03 | 0.996 | Br 69% |
| 9 | 0.58 to 1.71 | 1.02 | 0.78 | 0.996 | Br 71% |
| 10 | 0.60 to 1.74 | 1.01 | 0.63 | 0.995 | Br 69% |
| 11 | 0.87 to 1.82 | 1.11 | 0.92 | 0.994 | Br 66% |
| 12 | 1.07 to 1.91 | 1.26 | 0.98 | 0.994 | Br 69% |
| 13 | 1.14 to 1.94 | 0.81 | 0.62 | 0.994 | Br 70% |
| 14 | 1.36 to 2.02 | 0.78 | 0.32 | 0.993 | Br 70% |
| 15 | 1.72 to 2.06 | 0.66 | 0.26 | 0.992 | Br 65% |
| 16 | 1.84 to 2.11 | 0.77 | 0.19 | 0.992 | Br 65% |
| 17 | 1.87 to 2.17 | 0.71 | 0.23 | 0.991 | Br 59% |
| 18 | 1.89 to 2.22 | 0.79 | 0.20 | 0.991 | Br 64% |
| 19 | 1.96 to 2.28 | 0.77 | 0.18 | 0.990 | Br 63% |
| 20 | 1.99 to 2.31 | 0.77 | 0.17 | 0.990 | Br 62% |
| 21 | 2.02 to 2.34 | 0.72 | 0.20 | 0.990 | Br 60% |
| 22 | 2.04 to 2.37 | 0.68 | 0.18 | 0.989 | Br 60% |
| 23 | 2.08 to 2.38 | 0.71 | 0.15 | 0.989 | Br 61% |
| 24 | 2.09 to 2.40 | 0.63 | 0.18 | 0.989 | Br 59% |
| 25 | 2.15 to 2.45 | 0.46 | 0.25 | 0.988 | Br 55% |
| 26 | 2.17 to 2.57 | 0.48 | 0.28 | 0.987 | Br 63% |
| 27 | 2.25 to 2.67 | 0.45 | 0.25 | 0.987 | Br 61% |
| 28 | 2.38 to 2.76 | 0.58 | 0.29 | 0.986 | Br 70% |
| 29 | 2.45 to 2.80 | 0.56 | 0.29 | 0.986 | Br 67% |
| 30 | 2.47 to 2.84 | 0.66 | 0.30 | 0.985 | Br 70% |
| 31 | 2.49 to 2.90 | 0.65 | 0.30 | 0.985 | Br 70% |
| 32 | 2.53 to 2.92 | 0.57 | 0.29 | 0.984 | Br 69% |
| 33 | 2.54 to 2.94 | 0.58 | 0.31 | 0.984 | Br 69% |
| 34 | 2.65 to 2.96 | 0.70 | 0.32 | 0.984 | Br 72% |
| 35 | 2.67 to 2.99 | 0.71 | 0.28 | 0.983 | Br 74% |
| 36 | 2.71 to 3.03 | 0.55 | 0.28 | 0.983 | Br 70% |
| 37 | 2.73 to 3.03 | 0.72 | 0.33 | 0.982 | Br 79% |
| 38 | 2.76 to 3.05 | 0.77 | 0.36 | 0.982 | Br 79% |
| 39 | 2.77 to 3.08 | 0.74 | 0.30 | 0.982 | Br 79% |
| 40 | 2.78 to 3.10 | 0.75 | 0.22 | 0.981 | Br 80% |
| 41 | 2.84 to 3.11 | 0.77 | 0.21 | 0.981 | Br 81% |
| 42 | 2.90 to 3.13 | 0.75 | 0.27 | 0.980 | Br 82% |
| 43 | 3.00 to 3.16 | 0.70 | 0.14 | 0.980 | Br 79% |
| 44 | 3.01 to 3.21 | 0.72 | 0.11 | 0.980 | Br 78% |
| 45 | 3.05 to 3.24 | 0.72 | 0.10 | 0.979 | Br 81% |
| 46 | 3.06 to 3.30 | 0.74 | 0.11 | 0.979 | Br 81% |
| 47 | 3.11 to 3.32 | 0.74 | 0.13 | 0.978 | Br 76% |
| 48 | 3.12 to 3.37 | 0.73 | 0.17 | 0.978 | Br 77% |
| 49 | 3.12 to 3.40 | 0.74 | 0.17 | 0.977 | Br 83% |
| 50 | 3.14 to 3.41 | 0.69 | 0.16 | 0.977 | Br 80% |
| 51 | 3.16 to 3.43 | 0.69 | 0.19 | 0.977 | Br 79% |
| 52 | 3.21 to 3.54 | 0.74 | 0.17 | 0.976 | Br 78% |
| 53 | 3.27 to 3.67 | 0.75 | 0.20 | 0.976 | Br 76% |
| 54 | 3.35 to 3.70 | 0.72 | 0.21 | 0.975 | Br 71% |
| 55 | 3.37 to 3.71 | 0.80 | 0.18 | 0.974 | Br 75% |
| 56 | 3.38 to 3.82 | 0.82 | 0.15 | 0.973 | Br 76% |
| 57 | 3.40 to 3.92 | 0.82 | 0.17 | 0.972 | Br 80% |
| 58 | 3.48 to 3.96 | 0.73 | 0.11 | 0.972 | Br 75% |
| 59 | 3.54 to 3.99 | 0.73 | 0.09 | 0.971 | Br 77% |
| 60 | 3.58 to 4.05 | 0.73 | 0.11 | 0.971 | Br 79% |
| 61 | 3.61 to 4.07 | 0.74 | 0.11 | 0.970 | Br 79% |
| 62 | 3.63 to 4.09 | 0.74 | 0.09 | 0.970 | Br 82% |
| 63 | 3.65 to 4.10 | 0.74 | 0.08 | 0.969 | Br 85% |
| 64 | 3.71 to 4.12 | 0.74 | 0.16 | 0.969 | Br 81% |
| 65 | 3.74 to 4.13 | 0.74 | 0.19 | 0.969 | Br 77% |
| 66 | 3.85 to 4.15 | 0.88 | 0.26 | 0.967 | Br 63% |
| 67 | 3.93 to 4.17 | 0.79 | 0.15 | 0.966 | Br 47% |
| 68 | 4.11 to 4.40 | 1.00 | 0.39 | 0.962 | Br 47% |
| 69 | 4.22 to 4.51 | 1.11 | 0.22 | 0.960 | Br 55% |
| 70 | 4.32 to 4.55 | 1.09 | 0.22 | 0.959 | Br 66% |
| 71 | 4.37 to 4.58 | 0.76 | 0.17 | 0.957 | Br 81% |
| 72 | 4.54 to 4.59 | 0.73 | 0.16 | 0.957 | Br 88% |
| 73 | 4.57 to 4.62 | 0.64 | 0.10 | 0.956 | Br 96% |
| 74 | 4.57 to 4.65 | 0.66 | 0.20 | 0.956 | Br 94% |
| 75 | 4.58 to 4.68 | 0.72 | 0.14 | 0.955 | Br 95% |
| 76 | 4.60 to 4.70 | 0.75 | 0.14 | 0.955 | Br 93% |
| 77 | 4.62 to 4.74 | 0.80 | 0.19 | 0.954 | Br 84% |
| 78 | 4.64 to 4.77 | 0.80 | 0.16 | 0.954 | Br 83% |
| 79 | 4.64 to 4.80 | 0.80 | 0.11 | 0.953 | Br 82% |
| 80 | 4.67 to 4.84 | 0.92 | 0.24 | 0.953 | Br 77% |
| 81 | 4.68 to 4.86 | 0.94 | 0.23 | 0.952 | Br 79% |
| 82 | 4.69 to 4.90 | 1.14 | 0.22 | 0.952 | Br 70% |
| 83 | 4.72 to 4.93 | 1.24 | 0.24 | 0.951 | Br 51% |
| 84 | 4.77 to 4.95 | 1.03 | 0.27 | 0.951 | Br 53% |
| 85 | 4.79 to 4.98 | 1.13 | 0.34 | 0.950 | Br 47% |
| 86 | 4.84 to 5.02 | 1.18 | 0.30 | 0.949 | Br 45% |
| 87 | 4.91 to 5.03 | 1.18 | 0.26 | 0.949 | Br 46% |
| 88 | 4.94 to 5.05 | 1.05 | 0.32 | 0.948 | Br 43% |
| 89 | 4.98 to 5.09 | 1.15 | 0.27 | 0.947 | Br 44% |
| 90 | 5.01 to 5.30 | 0.95 | 0.25 | 0.946 | Br 40% |
| 91 | 5.02 to 5.36 | 1.03 | 0.17 | 0.945 | Br 41% |
| 92 | 5.03 to 5.40 | 1.04 | 0.22 | 0.944 | Br 41% |
| 93 | 5.05 to 5.45 | 0.93 | 0.21 | 0.943 | Br 39% |
| 94 | 5.09 to 5.46 | 0.96 | 0.12 | 0.942 | Br 38% |
| 95 | 5.13 to 5.57 | 0.94 | 0.15 | 0.941 | Co 40% |
| 96 | 5.16 to 5.67 | 0.91 | 0.17 | 0.939 | Co 37% |
| 97 | 5.22 to 5.72 | 0.89 | 0.18 | 0.937 | Br 35% |
| 98 | 5.24 to 5.86 | 0.89 | 0.16 | 0.935 | Br 33% |
| 99 | 5.45 to 5.93 | 0.74 | 0.14 | 0.933 | Br 35% |
| 100 | 5.73 to 5.99 | 0.60 | 0.16 | 0.929 | Br 37% |
| 101 | 5.79 to 6.14 | 0.63 | 0.12 | 0.926 | Br 31% |
| 102 | 5.79 to 6.27 | 0.60 | 0.12 | 0.925 | Br 30% |
| 103 | 5.83 to 6.37 | 0.64 | 0.10 | 0.923 | Co 40% |
| 104 | 5.84 to 6.40 | 0.65 | 0.09 | 0.922 | Co 45% |
| 105 | 5.87 to 6.46 | 0.64 | 0.08 | 0.921 | Co 42% |
| 106 | 5.88 to 6.50 | 0.66 | 0.08 | 0.920 | Co 36% |
| 107 | 5.92 to 6.51 | 0.66 | 0.06 | 0.919 | Co 35% |
| 108 | 6.21 to 6.55 | 0.68 | 0.09 | 0.917 | Co 39% |
| 109 | 6.31 to 6.59 | 0.66 | 0.09 | 0.915 | Fe 33% |
| 110 | 6.39 to 6.84 | 0.66 | 0.10 | 0.913 | Fe 41% |
| 111 | 6.46 to 7.04 | 0.61 | 0.10 | 0.911 | Fe 34% |
| 112 | 6.69 to 7.15 | 0.52 | 0.05 | 0.905 | Zn 48% |
| 113 | 7.05 to 7.25 | 0.50 | 0.05 | 0.898 | Zn 52% |
| 114 | 7.32 to 7.44 | 0.35 | 0.04 | 0.891 | Zn 50% |
| 115 | 7.38 to 7.75 | 0.46 | 0.04 | 0.885 | Zn 47% |
| 116 | 7.83 to 8.10 | 0.44 | 0.07 | 0.875 | Zn 49% |
| 117 | 8.03 to 8.27 | 0.44 | 0.03 | 0.870 | Zn 49% |
| 118 | 9.81 to 10.56 | 0.59 | 0.07 | 0.806 | O 72% |
| 119 | 10.67 to 11.43 | 0.64 | 0.04 | 0.775 | O 88% |
| 120 | 11.72 to 12.25 | 0.51 | 0.03 | 0.743 | O 87% |
| 121 | 13.36 to 14.30 | 0.68 | 0.13 | 0.678 | O 88% |
| 122 | 13.88 to 14.97 | 0.69 | 0.07 | 0.653 | O 90% |
| 123 | 15.00 to 15.46 | 0.45 | 0.05 | 0.624 | O 90% |
| 124 | 15.61 to 15.82 | 0.53 | 0.06 | 0.606 | O 91% |
| 125 | 16.67 to 17.24 | 0.44 | 0.04 | 0.564 | O 90% |
| 126 | 17.09 to 17.30 | 0.62 | 0.04 | 0.552 | O 93% |

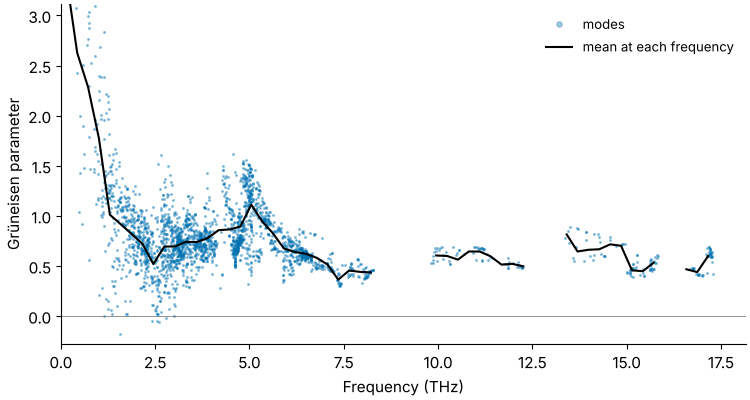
The volume Grüneisen parameters of 2,500 modes of ordering F3-1 picked at random from the mesh, of which 24 lie outside the plot. A positive one softens as the crystal swells. Modes with a negative one hold 0.7% of the heat capacity at 300 K.

#### Expansion to first order

Warming at a fixed cell builds up a thermal pressure, positive in compression, whose slope with temperature is Σ c·γᵢ/V over the modes, where c is a mode's heat capacity. Letting the cell yield turns that into α = S·Σ c·γ/V. At 300 K, Cv = 2.8250 k per atom and V = 23.677 Å³ per atom, so Cv/V = 1.6473 MPa/K.

| Direction | γ, weighted by heat capacity | Thermal pressure's slope (MPa/K) | α (10⁻⁶/K) |
| --- | --- | --- | --- |
| xx | 0.968 | 1.594 | 14.98 |
| yy | 0.919 | 1.513 | 13.20 |
| zz | 0.537 | 0.884 | 26.20 |
| yz | −0.013 | −0.021 | −6.44 |
| xz | −0.012 | −0.020 | −0.88 |
| xy | 0.011 | 0.017 | 0.16 |

The first three add up to a volume coefficient of 54.4×10⁻⁶/K, and the shears are engineering strains. The tensor's principal values are 12.4, 15.0, 27.0×10⁻⁶/K. Zero-point motion alone swells the static cell by 0.51% in volume. The heat capacity at constant pressure adds T·V·α·C·α, which is 0.0346 k per atom at 300 K.

| T (K) | γ = αBV/Cv | α along a (10⁻⁶/K) | along b | along c | α volume | Volume over the static one (%) | Cp (J/(K mol of atoms)) |
| --- | --- | --- | --- | --- | --- | --- | --- |
| 30 | 1.047 | 1.96 | 2.19 | 12.38 | 16.04 | 0.529 | 4.352 |
| 40 | 0.891 | 3.51 | 3.83 | 15.21 | 21.97 | 0.548 | 7.011 |
| 50 | 0.817 | 5.01 | 5.47 | 17.43 | 27.30 | 0.573 | 9.504 |
| 75 | 0.739 | 7.93 | 8.78 | 21.11 | 37.18 | 0.655 | 14.312 |
| 100 | 0.708 | 9.75 | 10.89 | 23.14 | 43.14 | 0.756 | 17.347 |
| 125 | 0.692 | 10.91 | 12.22 | 24.33 | 46.80 | 0.869 | 19.296 |
| 150 | 0.681 | 11.70 | 13.09 | 25.08 | 49.18 | 0.989 | 20.614 |
| 200 | 0.669 | 12.67 | 14.11 | 25.90 | 51.97 | 1.242 | 22.243 |
| 250 | 0.662 | 13.22 | 14.65 | 26.32 | 53.48 | 1.506 | 23.180 |
| 300 | 0.657 | 13.57 | 14.98 | 26.56 | 54.37 | 1.776 | 23.776 |
| 350 | 0.654 | 13.80 | 15.18 | 26.71 | 54.95 | 2.050 | 24.182 |
| 400 | 0.653 | 13.95 | 15.32 | 26.81 | 55.34 | 2.325 | 24.477 |
| 450 | 0.651 | 14.06 | 15.42 | 26.88 | 55.61 | 2.603 | 24.703 |
| 500 | 0.650 | 14.15 | 15.49 | 26.93 | 55.81 | 2.881 | 24.882 |
| 600 | 0.649 | 14.26 | 15.59 | 26.99 | 56.08 | 3.441 | 25.158 |
| 700 | 0.648 | 14.33 | 15.64 | 27.03 | 56.24 | 4.003 | 25.369 |
| 800 | 0.647 | 14.37 | 15.68 | 27.06 | 56.35 | 4.565 | 25.544 |
| 900 | 0.647 | 14.40 | 15.71 | 27.07 | 56.42 | 5.129 | 25.698 |

Under 30 K the mesh is too coarse for the few modes that count. By 1000 K the strain from warming has passed 1.7% in the mean or 3% in one direction, and a theory of first order gives no value.

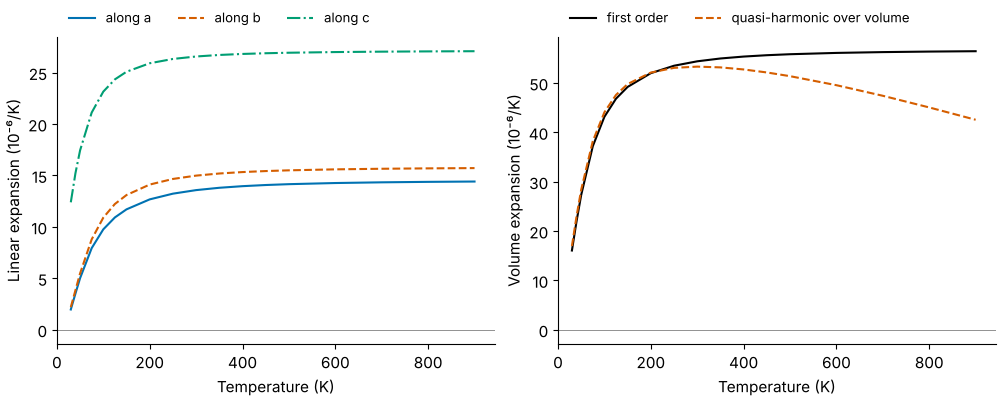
The coefficients of thermal expansion of ordering F3-1, along the conventional cell's axes to first order (left) and of its volume (right). The first-order curves end before the strain from warming passes 1.7% in the mean or 3% in one direction. The quasi-harmonic curve ends where its least free energy leaves the volumes in the fit, or at 1,000 K.

#### The quasi-harmonic approximation over volume

At each of these volumes the cell's shape and the atoms were relaxed in the static potential, and the phonons were calculated again. Energies are in meV per atom, the static one being measured from the static minimum.

| Change (%) | Volume (Å³/atom) | Static energy | Static pressure (GPa) | Lowest mode (THz) | Mean (THz) | Phonons' free energy at 0 K | 300 K | 600 K | 900 K | In the fit |
| --- | --- | --- | --- | --- | --- | --- | --- | --- | --- | --- |
| −3.5 | 22.849 | 2.09 | 0.868 | 0.21 | 4.722 | 29.29 | −33.32 | −178.06 | −362.53 | yes |
| −2.0 | 23.204 | 0.64 | 0.453 | 0.20 | 4.675 | 29.00 | −34.27 | −179.90 | −365.28 | yes |
| −1.0 | 23.441 | 0.15 | 0.213 | 0.19 | 4.647 | 28.83 | −34.86 | −181.04 | −366.98 | yes |
| 0.0 | 23.677 | 0.00 | 0.000 | 0.18 | 4.622 | 28.67 | −35.40 | −182.09 | −368.54 | yes |
| 1.0 | 23.914 | 0.14 | −0.186 | 0.16 | 4.599 | 28.53 | −35.91 | −183.08 | −370.01 | yes |
| 2.0 | 24.151 | 0.54 | −0.345 | 0.14 | 4.578 | 28.40 | −36.40 | −184.03 | −371.43 | yes |
| 3.5 | 24.506 | 1.52 | −0.537 | 0.11 | 4.550 | 28.23 | −37.07 | −185.34 | −373.38 | yes |
| 5.0 | 24.861 | 2.88 | −0.677 | 0.07 | 4.529 | 28.10 | −37.57 | −186.28 | −374.78 | yes |
| 7.0 | 25.335 | 5.06 | −0.777 | 0.13i | 4.512 | 27.99 | −38.03 | −187.17 | −376.09 | no |
| 9.5 | 25.927 | 6.58 | −0.225 | 0.21i | 4.580 | 28.41 | −36.54 | −184.23 | −371.68 | no |

Modes that are imaginary or under 0.1 THz are left out of the sums, and take their entropy with them. So the fit uses the longest run of volumes round the static one in which a real lowest mode keeps a third of its frequency, the share that is left out changes by under 0.05%, the cell relaxed, and the results lie on smooth curves.

The static energy is fitted by a third-order Birch–Murnaghan curve, which gives the calculated pressures within 0.01 GPa, and the phonons' free energy by a parabola, which misses it at 300 K by at most 0.035 meV per atom. Their sum F is least at the equilibrium volume. There B = V·∂²F/∂V², α = (∂s/∂V)/B with s the entropy, and Cp = Cv + T·V·B·α².

| T (K) | Volume (Å³/atom) | B (GPa) | α volume (10⁻⁶/K) | The same to first order | Cp (J/(K mol of atoms)) |
| --- | --- | --- | --- | --- | --- |
| 0 | 23.7972 | 19.4 | 0.0 | 0.0 | 0.000 |
| 50 | 23.8133 | 19.3 | 28.4 | 27.3 | 9.545 |
| 75 | 23.8334 | 19.2 | 38.2 | 37.2 | 14.353 |
| 100 | 23.8581 | 19.0 | 44.0 | 43.1 | 17.382 |
| 125 | 23.8858 | 18.9 | 47.6 | 46.8 | 19.322 |
| 150 | 23.9150 | 18.7 | 49.8 | 49.2 | 20.631 |
| 200 | 23.9758 | 18.5 | 52.1 | 52.0 | 22.241 |
| 250 | 24.0392 | 18.2 | 53.0 | 53.5 | 23.158 |
| 300 | 24.1031 | 18.0 | 53.3 | 54.4 | 23.730 |
| 350 | 24.1675 | 17.8 | 53.1 | 54.9 | 24.112 |
| 400 | 24.2314 | 17.6 | 52.7 | 55.3 | 24.379 |
| 450 | 24.2953 | 17.5 | 52.1 | 55.6 | 24.574 |
| 500 | 24.3582 | 17.4 | 51.4 | 55.8 | 24.721 |
| 600 | 24.4815 | 17.2 | 49.5 | 56.1 | 24.923 |
| 700 | 24.6002 | 17.1 | 47.4 | 56.2 | 25.049 |
| 800 | 24.7145 | 17.0 | 45.0 | 56.3 | 25.129 |
| 900 | 24.8226 | 17.1 | 42.5 | 56.4 | 25.179 |

By 1000 K the least free energy has left the volumes in the fit, and no value is given.

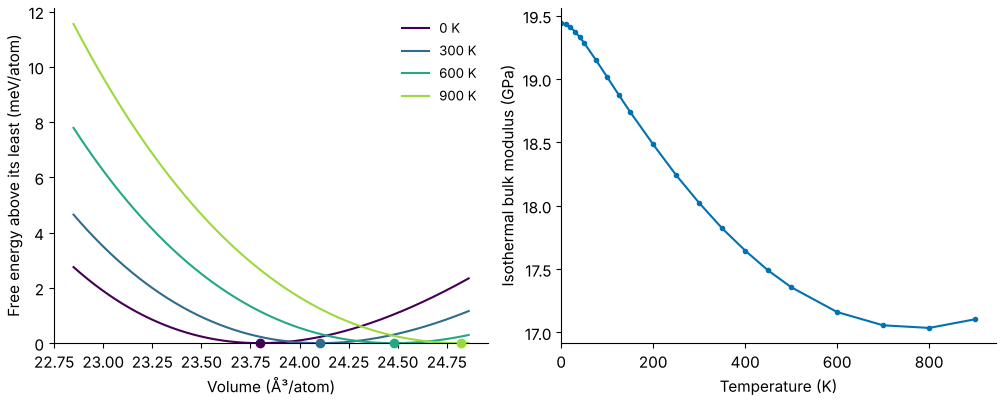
The fitted quasi-harmonic free energy of ordering F3-1 against volume, each curve measured from its own lowest value, with a dot on each minimum that lies inside the range (left). The bulk modulus is the curvature at the minimum (right).

#### Error bars

The first-order calculation was repeated with a supercell of 294 atoms, a mesh of 10×10×2 and strains of ±1.0%. Its lowest mode is 0.18 THz. At 300 K the two runs give the following.

| Run | α along a (10⁻⁶/K) | along b | along c | α volume | γ = αBV/Cv | Static B (GPa) | Cp (J/(K mol of atoms)) | Entropy (J/(K mol of atoms)) |
| --- | --- | --- | --- | --- | --- | --- | --- | --- |
| Main | 13.57 | 14.98 | 26.56 | 54.37 | 0.66 | 19.91 | 23.78 | 37.92 |
| Repeated | 13.91 | 15.10 | 27.24 | 56.02 | 0.68 | 19.95 | 23.79 | 37.94 |

The fit over volume was repeated without an outer volume.

| Fit | B (GPa) | α volume (10⁻⁶/K) |
| --- | --- | --- |
| All volumes | 18.02 | 53.30 |
| Without the smallest | 18.10 | 53.16 |
| Without the largest | 17.80 | 55.51 |

| Value | Source | Arithmetic | Change |
| --- | --- | --- | --- |
| Volume expansion, first order (10⁻⁶/K) | supercell, mesh and strain | 56.02 − 54.37 | 1.65 |
| Volume expansion, first order (10⁻⁶/K) | the two theories | 53.30 − 54.37 | −1.07 |
| Volume expansion, quasi-harmonic over volume (10⁻⁶/K) | the two theories | 54.37 − 53.30 | 1.07 |
| Volume expansion, quasi-harmonic over volume (10⁻⁶/K) | the fit's range | 55.51 − 53.30 | 2.21 |
| Grüneisen parameter, αBV/Cv | supercell, mesh and strain | 0.68 − 0.66 | 0.02 |
| Grüneisen parameter, αBV/Cv | the two theories | −1.07 × 0.0121, which is BV/Cv in 10⁶ K | −0.01 |
| Cp (J/(K mol of atoms)) | supercell, mesh and strain | 23.79 − 23.78 | 0.01 |
| Cp (J/(K mol of atoms)) | the expansion's bar | 2 × 1.97/54.37 × 0.29, which is Cp − Cv | 0.02 |
| Vibrational entropy (J/(K mol of atoms)) | supercell, mesh and strain | 37.94 − 37.92 | 0.02 |
| Static bulk modulus (GPa) | supercell, mesh and strain | 19.95 − 19.91 | 0.04 |
| Bulk modulus, quasi-harmonic over volume (GPa) | the fit's range | 17.80 − 18.02 | −0.22 |

A value's bar is the root of the sum of the squares of its changes, and at least one in the last place that is printed.

### Ordering F3-709

The ordering (P1, 42 atoms) was taken from DFT and relaxed again in the learned potential, since phonons need a structure at rest in the forces that are used. Its volume went from 23.573 to 23.689 Å³ per atom, a change of 0.5%, and the furthest that an atom moved within the cell was 0.209 Å. The conventional cell is then a = 6.448, b = 6.451 and c = 27.586 Å, with α = 88.0°, β = 87.1° and γ = 60.3°.

The force constants come from moving each of the 42 atoms of the primitive cell by ±0.02 Å along three axes, in a supercell of 378 atoms whose shortest repeat is 19.3 Å. On a mesh of 12×12×2 wave vectors, which avoids Γ, the frequencies reach 17.53 THz and average 4.59 THz. The lowest is 0.16 THz, so none is imaginary.

The mesh's modes are spread as follows, per atom of the crystal. Each mode is divided among the elements by their shares of its kinetic energy.

| Frequency (THz) | All | O | Fe | Co | Zn | Br |
| --- | --- | --- | --- | --- | --- | --- |
| 0.00 to 0.58 | 0.0126 | 0.0002 | 0.0013 | 0.0012 | 0.0015 | 0.0083 |
| 0.58 to 1.17 | 0.0937 | 0.0010 | 0.0077 | 0.0088 | 0.0098 | 0.0664 |
| 1.17 to 1.75 | 0.1809 | 0.0016 | 0.0148 | 0.0166 | 0.0270 | 0.1209 |
| 1.75 to 2.34 | 0.2941 | 0.0023 | 0.0291 | 0.0363 | 0.0468 | 0.1798 |
| 2.34 to 2.92 | 0.3252 | 0.0028 | 0.0327 | 0.0217 | 0.0419 | 0.2261 |
| 2.92 to 3.51 | 0.4011 | 0.0023 | 0.0261 | 0.0254 | 0.0336 | 0.3138 |
| 3.51 to 4.09 | 0.2505 | 0.0017 | 0.0164 | 0.0171 | 0.0249 | 0.1904 |
| 4.09 to 4.67 | 0.2865 | 0.0020 | 0.0289 | 0.0127 | 0.0450 | 0.1980 |
| 4.67 to 5.26 | 0.3664 | 0.0012 | 0.0416 | 0.0747 | 0.0147 | 0.2342 |
| 5.26 to 5.84 | 0.1612 | 0.0017 | 0.0396 | 0.0476 | 0.0140 | 0.0583 |
| 5.84 to 6.43 | 0.2080 | 0.0015 | 0.0422 | 0.0803 | 0.0249 | 0.0591 |
| 6.43 to 7.01 | 0.0883 | 0.0020 | 0.0265 | 0.0146 | 0.0200 | 0.0252 |
| 7.01 to 7.60 | 0.0618 | 0.0052 | 0.0115 | 0.0003 | 0.0239 | 0.0209 |
| 7.60 to 8.18 | 0.0476 | 0.0050 | 0.0185 | 0.0001 | 0.0142 | 0.0099 |
| 8.18 to 8.76 | 0.0076 | 0.0005 | 0.0033 | 0.0000 | 0.0025 | 0.0013 |
| 8.76 to 9.35 | 0.0086 | 0.0044 | 0.0021 | 0.0000 | 0.0018 | 0.0004 |
| 9.35 to 9.93 | 0.0152 | 0.0095 | 0.0026 | 0.0000 | 0.0027 | 0.0004 |
| 9.93 to 10.52 | 0.0238 | 0.0209 | 0.0010 | 0.0000 | 0.0017 | 0.0002 |
| 11.69 to 12.27 | 0.0132 | 0.0114 | 0.0011 | 0.0000 | 0.0006 | 0.0001 |
| 12.27 to 12.85 | 0.0106 | 0.0093 | 0.0006 | 0.0000 | 0.0005 | 0.0001 |
| 12.85 to 13.44 | 0.0046 | 0.0039 | 0.0006 | 0.0000 | 0.0001 | 0.0000 |
| 13.44 to 14.02 | 0.0172 | 0.0151 | 0.0012 | 0.0000 | 0.0009 | 0.0001 |
| 14.02 to 14.61 | 0.0241 | 0.0216 | 0.0011 | 0.0000 | 0.0014 | 0.0001 |
| 14.61 to 15.19 | 0.0053 | 0.0047 | 0.0004 | 0.0000 | 0.0002 | 0.0000 |
| 15.19 to 15.78 | 0.0235 | 0.0208 | 0.0021 | 0.0000 | 0.0005 | 0.0001 |
| 15.78 to 16.36 | 0.0205 | 0.0184 | 0.0014 | 0.0000 | 0.0007 | 0.0001 |
| 16.36 to 16.94 | 0.0149 | 0.0137 | 0.0006 | 0.0000 | 0.0006 | 0.0000 |
| 16.94 to 17.53 | 0.0327 | 0.0295 | 0.0021 | 0.0000 | 0.0011 | 0.0000 |

#### Heat capacity and entropy

With x = hν/kT, a mode adds k·x²eˣ/(eˣ − 1)² to the heat capacity, k[x/(eˣ − 1) − ln(1 − e⁻ˣ)] to the entropy, and hν/2 + kT ln(1 − e⁻ˣ) to the free energy. These are averaged over the mesh, and given per atom. The mean square frequency is 30.96 THz², which corresponds to a Debye temperature of (h/k)·√(5⟨ν²⟩/3) = 345 K.

| T (K) | Free energy (meV) | Energy (meV) | Entropy (k) | Cv (k) | Cv (J/(g K)) |
| --- | --- | --- | --- | --- | --- |
| 0 | 28.45 | 28.45 | 0.0000 | 0.0000 | 0.0000 |
| 30 | 28.26 | 28.90 | 0.2449 | 0.5325 | 0.0649 |
| 40 | 27.97 | 29.50 | 0.4422 | 0.8534 | 0.1040 |
| 50 | 27.50 | 30.36 | 0.6655 | 1.1535 | 0.1405 |
| 75 | 25.43 | 33.51 | 1.2506 | 1.7290 | 0.2106 |
| 100 | 22.13 | 37.66 | 1.8014 | 2.0894 | 0.2545 |
| 125 | 17.71 | 42.42 | 2.2941 | 2.3186 | 0.2825 |
| 150 | 12.29 | 47.59 | 2.7313 | 2.4721 | 0.3012 |
| 200 | −1.13 | 58.69 | 3.4708 | 2.6587 | 0.3239 |
| 250 | −17.43 | 70.39 | 4.0763 | 2.7632 | 0.3366 |
| 300 | −36.12 | 82.44 | 4.5862 | 2.8271 | 0.3444 |
| 350 | −56.85 | 94.72 | 5.0253 | 2.8687 | 0.3495 |
| 400 | −79.35 | 107.14 | 5.4104 | 2.8972 | 0.3530 |
| 450 | −103.41 | 119.67 | 5.7528 | 2.9175 | 0.3554 |
| 500 | −128.87 | 132.28 | 6.0610 | 2.9324 | 0.3572 |
| 600 | −183.48 | 157.64 | 6.5976 | 2.9523 | 0.3597 |
| 700 | −242.35 | 183.14 | 7.0537 | 2.9646 | 0.3612 |
| 800 | −304.88 | 208.72 | 7.4501 | 2.9727 | 0.3622 |
| 900 | −370.62 | 234.37 | 7.8006 | 2.9784 | 0.3628 |
| 1000 | −439.21 | 260.05 | 8.1146 | 2.9824 | 0.3633 |

#### Stiffness

The cell was strained by ±0.6% in each of the six Voigt directions, with shears as engineering strains, and its atoms were relaxed each time. x, y and z are the Cartesian axes in which the conventional cell's unit vectors are a = (1.000, 0.002, 0.000), b = (0.495, 0.869, 0.001), c = (0.051, 0.010, 0.999). Stresses are in GPa, and positive in tension.

| Strain | xx | yy | zz | yz | xz | xy | Energy (meV/atom) | Largest shift (Å) |
| --- | --- | --- | --- | --- | --- | --- | --- | --- |
| +xx | 0.410 | 0.151 | 0.051 | 0.001 | 0.008 | −0.003 | 0.184 | 0.013 |
| −xx | −0.420 | −0.158 | −0.054 | −0.001 | −0.009 | 0.006 | 0.185 | 0.017 |
| +yy | 0.153 | 0.408 | 0.049 | 0.002 | −0.007 | 0.001 | 0.185 | 0.016 |
| −yy | −0.156 | −0.424 | −0.052 | −0.002 | 0.008 | −0.001 | 0.187 | 0.017 |
| +zz | 0.050 | 0.047 | 0.141 | 0.001 | 0.001 | −0.002 | 0.066 | 0.016 |
| −zz | −0.056 | −0.054 | −0.157 | −0.001 | 0.000 | 0.003 | 0.071 | 0.016 |
| +yz | 0.000 | 0.002 | −0.001 | 0.032 | 0.001 | −0.006 | 0.017 | 0.014 |
| −yz | −0.001 | −0.003 | −0.003 | −0.032 | 0.002 | 0.006 | 0.017 | 0.014 |
| +xz | 0.008 | −0.008 | −0.001 | 0.000 | 0.033 | 0.000 | 0.017 | 0.017 |
| −xz | −0.009 | 0.007 | −0.002 | 0.000 | −0.035 | 0.000 | 0.018 | 0.017 |
| +xy | −0.003 | 0.000 | −0.002 | −0.006 | 0.000 | 0.137 | 0.063 | 0.006 |
| −xy | 0.005 | −0.003 | 0.002 | 0.006 | 0.000 | −0.134 | 0.060 | 0.008 |

Each column of the stiffness is the difference between two such stresses over 0.012. So C₁₁ = (0.410 − (−0.420))/0.012 = 69.1 GPa. Making the matrix symmetric and giving it the relaxed structure's symmetry changes no entry by more than 0.1 GPa.

| C (GPa) | xx | yy | zz | yz | xz | xy |
| --- | --- | --- | --- | --- | --- | --- |
| xx | 69.1 | 25.8 | 8.8 | 0.2 | 1.4 | −0.8 |
| yy | 25.8 | 69.3 | 8.4 | 0.4 | −1.2 | 0.2 |
| zz | 8.8 | 8.4 | 24.8 | 0.2 | 0.1 | −0.4 |
| yz | 0.2 | 0.4 | 0.2 | 5.3 | −0.1 | −1.0 |
| xz | 1.4 | −1.2 | 0.1 | −0.1 | 5.6 | 0.0 |
| xy | −0.8 | 0.2 | −0.4 | −1.0 | 0.0 | 22.5 |

Its least eigenvalue is 5.2 GPa, so it resists every strain. Its inverse is the compliance S, and one over the sum of S's upper left nine entries is the static bulk modulus under even pressure, 20.0 GPa.

#### Grüneisen parameters

The force constants were calculated again in each of the twelve strained cells. A mode with eigenvector e and angular frequency ω then has γᵢ = −⟨e|∂D/∂εᵢ|e⟩/(2ω²) = −∂ln ω/∂εᵢ, where D is the dynamical matrix, and its volume parameter is the mean of γ along x, y and z. The optical modes at Γ are these. Modes within 0.005 THz share their mean. No separate long-range electric term is added to the phonons, so the splitting of longitudinal from transverse optical modes is missing at Γ and rough near it.

| Mode | THz | Mostly | γ xx | γ yy | γ zz | γ volume |
| --- | --- | --- | --- | --- | --- | --- |
| 4 | 0.32 | Br 61% | 2.75 | 3.42 | 10.28 | 5.48 |
| 5 | 0.34 | Br 61% | 2.51 | 2.16 | 9.68 | 4.78 |
| 6 | 0.37 | Br 72% | 2.27 | 1.83 | 9.05 | 4.38 |
| 7 | 0.39 | Br 70% | 2.23 | 2.37 | 8.93 | 4.51 |
| 8 | 0.54 | Br 70% | 2.30 | 2.27 | 9.38 | 4.65 |
| 9 | 0.55 | Br 70% | 2.62 | 2.62 | 9.55 | 4.93 |
| 10 | 0.71 | Br 62% | 3.48 | 3.13 | 9.56 | 5.39 |
| 11 | 0.79 | Br 72% | 3.32 | 3.03 | 9.28 | 5.21 |
| 12 | 1.11 | Br 77% | 1.74 | 1.40 | 5.60 | 2.91 |
| 13 | 1.15 | Br 78% | 1.47 | 1.15 | 4.52 | 2.38 |
| 14 | 1.33 | Br 77% | 0.22 | −0.31 | 0.88 | 0.27 |
| 15 | 1.82 | Br 73% | 1.57 | 1.35 | 0.37 | 1.09 |
| 16 | 1.88 | Br 59% | 0.76 | 0.45 | 0.45 | 0.55 |
| 17 | 1.91 | Br 48% | −0.01 | −1.41 | 0.25 | −0.39 |
| 18 | 1.99 | Zn 50% | 0.93 | 0.90 | −0.06 | 0.59 |
| 19 | 2.03 | Zn 50% | 0.98 | 0.96 | 0.13 | 0.69 |
| 20 | 2.06 | Br 53% | 0.95 | 0.05 | 0.49 | 0.50 |
| 21 | 2.34 | Br 52% | 0.78 | 0.79 | −0.13 | 0.48 |
| 22 | 2.38 | Br 52% | 0.73 | 0.90 | −0.11 | 0.51 |
| 23 | 2.39 | Br 48% | 0.89 | 0.94 | −0.02 | 0.60 |
| 24 | 2.40 | Br 46% | 0.87 | 0.92 | −0.02 | 0.59 |
| 25 | 2.45 | Co 49% | 0.99 | 1.02 | −0.08 | 0.64 |
| 26 | 2.48 | Br 48% | 0.11 | 0.94 | −0.08 | 0.32 |
| 27 | 2.57 | Br 71% | 0.80 | 1.00 | 0.24 | 0.68 |
| 28 | 2.58 | Br 96% | 0.91 | 0.82 | 0.88 | 0.87 |
| 29 | 2.59 | Br 91% | 0.80 | 0.96 | 0.83 | 0.86 |
| 30 | 2.67 | Br 97% | 1.33 | 0.33 | 1.10 | 0.92 |
| 31 | 2.69 | Br 97% | 0.26 | 1.42 | 1.30 | 0.99 |
| 32 | 2.79 | Br 65% | 0.87 | 1.05 | −0.16 | 0.59 |
| 33 | 2.84 | Br 58% | 0.67 | 1.63 | 0.69 | 1.00 |
| 34 | 2.86 | Br 60% | 1.37 | 0.72 | 0.70 | 0.93 |
| 35 | 2.89 | Br 60% | 0.86 | 1.25 | 0.68 | 0.93 |
| 36 | 2.92 | Br 74% | 0.78 | 0.86 | 0.71 | 0.79 |
| 37 | 2.93 | Br 79% | 0.47 | 0.96 | 0.74 | 0.72 |
| 38 | 2.94 | Br 85% | 0.70 | 0.33 | 0.68 | 0.57 |
| 39 | 2.95 | Br 74% | 0.70 | 0.33 | 0.68 | 0.57 |
| 40 | 2.96 | Br 91% | 0.53 | 0.47 | 0.81 | 0.60 |
| 41 | 2.97 | Br 90% | 0.53 | 0.47 | 0.81 | 0.60 |
| 42 | 3.02 | Br 59% | 0.49 | 0.67 | 0.32 | 0.49 |
| 43 | 3.08 | Br 86% | 0.39 | 1.42 | 0.82 | 0.88 |
| 44 | 3.10 | Br 82% | 0.63 | 1.14 | 0.78 | 0.85 |
| 45 | 3.12 | Br 82% | 0.87 | 0.80 | 0.80 | 0.82 |
| 46 | 3.13 | Br 81% | 1.12 | 0.49 | 0.86 | 0.82 |
| 47 | 3.14 | Br 82% | 1.11 | 0.47 | 0.96 | 0.85 |
| 48 | 3.15 | Br 81% | 1.01 | 0.71 | 1.02 | 0.91 |
| 49 | 3.19 | Br 61% | 0.99 | 0.36 | 0.45 | 0.60 |
| 50 | 3.26 | Br 49% | 0.68 | 0.39 | 0.31 | 0.46 |
| 51 | 3.35 | Br 83% | −0.36 | −0.28 | 0.07 | −0.19 |
| 52 | 3.49 | Br 56% | 1.27 | 0.83 | 0.12 | 0.74 |
| 53 | 3.65 | Br 56% | 0.56 | 0.45 | 0.39 | 0.47 |
| 54 | 3.73 | Br 76% | 1.15 | 1.29 | 0.14 | 0.86 |
| 55 | 3.75 | Br 79% | 1.29 | 1.12 | 0.20 | 0.87 |
| 56 | 3.77 | Br 85% | 1.09 | 1.12 | 0.24 | 0.82 |
| 57 | 3.77 | Br 85% | 1.09 | 1.12 | 0.24 | 0.82 |
| 58 | 3.78 | Br 84% | 1.11 | 1.43 | 0.31 | 0.95 |
| 59 | 3.79 | Br 84% | 1.50 | 1.15 | 0.39 | 1.01 |
| 60 | 3.84 | Br 85% | 0.66 | 0.84 | 0.23 | 0.57 |
| 61 | 3.85 | Br 84% | 0.66 | 0.84 | 0.23 | 0.57 |
| 62 | 3.86 | Br 82% | 0.75 | 0.67 | 0.25 | 0.56 |
| 63 | 3.86 | Br 84% | 0.75 | 0.67 | 0.25 | 0.56 |
| 64 | 3.86 | Br 84% | 0.75 | 0.67 | 0.25 | 0.56 |
| 65 | 3.87 | Br 82% | 0.75 | 0.67 | 0.25 | 0.56 |
| 66 | 4.00 | Br 43% | 0.57 | 0.78 | 0.25 | 0.53 |
| 67 | 4.06 | Br 65% | 0.22 | 1.23 | 0.45 | 0.63 |
| 68 | 4.10 | Br 72% | 2.93 | 2.68 | 0.41 | 2.00 |
| 69 | 4.20 | Br 59% | 0.79 | 2.71 | 0.60 | 1.37 |
| 70 | 4.26 | Br 57% | 0.74 | 2.79 | 0.52 | 1.35 |
| 71 | 4.28 | Br 55% | 3.60 | −0.33 | 0.61 | 1.29 |
| 72 | 4.39 | Br 54% | 1.32 | 0.72 | 0.55 | 0.86 |
| 73 | 4.45 | Br 51% | 0.53 | 1.50 | 0.66 | 0.90 |
| 74 | 4.51 | Br 95% | 1.24 | 1.17 | 0.27 | 0.90 |
| 75 | 4.53 | Fe 54% | 0.92 | 1.28 | 0.14 | 0.78 |
| 76 | 4.54 | Br 60% | 2.25 | 2.36 | 0.34 | 1.65 |
| 77 | 4.55 | Br 59% | 2.26 | 2.46 | 0.39 | 1.70 |
| 78 | 4.59 | Br 97% | 1.10 | 1.02 | 0.28 | 0.80 |
| 79 | 4.61 | Br 58% | 1.67 | 1.77 | 0.39 | 1.28 |
| 80 | 4.61 | Br 67% | 1.67 | 1.77 | 0.39 | 1.28 |
| 81 | 4.63 | Br 98% | 1.06 | 0.95 | 0.38 | 0.80 |
| 82 | 4.65 | Br 98% | 0.92 | 0.91 | 0.43 | 0.75 |
| 83 | 4.66 | Br 82% | 0.93 | 0.87 | 0.50 | 0.76 |
| 84 | 4.67 | Br 97% | 0.99 | 0.92 | 0.43 | 0.78 |
| 85 | 4.68 | Br 96% | 0.99 | 0.92 | 0.43 | 0.78 |
| 86 | 4.70 | Br 99% | 0.47 | 0.46 | 0.58 | 0.50 |
| 87 | 4.81 | Br 99% | 0.71 | 0.67 | 0.82 | 0.73 |
| 88 | 4.84 | Fe 45% | 1.82 | 0.46 | 0.35 | 0.88 |
| 89 | 4.87 | Fe 52% | 2.21 | 2.42 | 0.44 | 1.69 |
| 90 | 5.01 | Co 72% | 0.52 | 1.70 | 0.59 | 0.94 |
| 91 | 5.05 | Co 72% | 1.53 | 0.49 | 0.54 | 0.85 |
| 92 | 5.31 | Fe 55% | 0.95 | 0.24 | 0.55 | 0.58 |
| 93 | 5.38 | Fe 42% | 0.62 | 2.03 | 0.43 | 1.03 |
| 94 | 5.42 | Co 39% | 0.61 | 1.86 | 0.49 | 0.98 |
| 95 | 5.44 | Fe 40% | 1.93 | 0.53 | 0.43 | 0.96 |
| 96 | 5.49 | Co 38% | 1.78 | 0.51 | 0.50 | 0.93 |
| 97 | 5.54 | Br 38% | 1.06 | 0.07 | 0.49 | 0.54 |
| 98 | 5.64 | Co 65% | 0.95 | 1.33 | 0.40 | 0.90 |
| 99 | 5.65 | Co 66% | 0.58 | 1.71 | 0.47 | 0.92 |
| 100 | 5.69 | Co 65% | 1.00 | 1.26 | 0.44 | 0.90 |
| 101 | 5.69 | Co 66% | 1.00 | 1.26 | 0.44 | 0.90 |
| 102 | 5.72 | Co 66% | 1.54 | 0.65 | 0.49 | 0.89 |
| 103 | 5.74 | Co 66% | 2.03 | 0.23 | 0.45 | 0.90 |
| 104 | 5.81 | Br 46% | 1.45 | 0.69 | 0.29 | 0.81 |
| 105 | 5.82 | Fe 61% | 0.66 | 1.71 | 0.46 | 0.94 |
| 106 | 5.87 | Fe 58% | 1.17 | 0.45 | 0.48 | 0.70 |
| 107 | 5.87 | Br 40% | 1.17 | 0.45 | 0.48 | 0.70 |
| 108 | 6.51 | Br 34% | 1.05 | 0.77 | 0.22 | 0.68 |
| 109 | 6.51 | Br 36% | 1.05 | 0.77 | 0.22 | 0.68 |
| 110 | 6.71 | Co 63% | 1.34 | 1.23 | −0.01 | 0.85 |
| 111 | 7.00 | Zn 46% | 0.96 | 0.18 | 0.42 | 0.52 |
| 112 | 7.06 | Fe 50% | 1.19 | 1.14 | 0.07 | 0.80 |
| 113 | 7.12 | Zn 31% | 0.91 | 0.55 | 0.26 | 0.57 |
| 114 | 7.29 | Fe 31% | 0.72 | 0.60 | 0.29 | 0.54 |
| 115 | 7.38 | Zn 47% | 0.80 | 0.48 | 0.27 | 0.52 |
| 116 | 8.17 | Fe 51% | 0.55 | 0.38 | 0.27 | 0.40 |
| 117 | 8.32 | Fe 41% | 0.64 | 0.62 | 0.23 | 0.50 |
| 118 | 9.18 | O 45% | 0.48 | 0.50 | 0.18 | 0.39 |
| 119 | 10.24 | O 90% | 0.87 | 0.71 | 0.07 | 0.55 |
| 120 | 12.17 | O 84% | 1.30 | 0.63 | 0.26 | 0.73 |
| 121 | 13.35 | O 85% | 1.02 | 1.65 | 0.11 | 0.93 |
| 122 | 14.09 | O 89% | 0.77 | 0.81 | 0.24 | 0.60 |
| 123 | 15.09 | O 89% | 0.45 | 0.43 | 0.20 | 0.36 |
| 124 | 15.86 | O 91% | 0.63 | 0.99 | 0.16 | 0.59 |
| 125 | 17.17 | O 95% | 0.78 | 0.83 | 0.12 | 0.58 |
| 126 | 17.54 | O 89% | 0.48 | 0.91 | 0.10 | 0.50 |

Over the whole mesh, with the branches numbered by frequency at each wave vector:

| Branch | Range (THz) | Mean γ | Its standard deviation | Heat capacity at 300 K (k) | Mostly |
| --- | --- | --- | --- | --- | --- |
| 1 | 0.16 to 1.25 | 1.52 | 1.07 | 0.998 | Br 74% |
| 2 | 0.22 to 1.39 | 1.74 | 0.87 | 0.998 | Br 65% |
| 3 | 0.31 to 1.44 | 1.66 | 0.72 | 0.998 | Br 66% |
| 4 | 0.34 to 1.51 | 1.68 | 0.72 | 0.997 | Br 67% |
| 5 | 0.38 to 1.56 | 2.20 | 0.83 | 0.997 | Br 68% |
| 6 | 0.46 to 1.61 | 1.34 | 0.71 | 0.996 | Br 68% |
| 7 | 0.50 to 1.65 | 1.45 | 0.75 | 0.996 | Br 67% |
| 8 | 0.57 to 1.67 | 1.70 | 1.00 | 0.996 | Br 68% |
| 9 | 0.59 to 1.70 | 1.32 | 0.67 | 0.996 | Br 69% |
| 10 | 0.61 to 1.74 | 1.19 | 0.56 | 0.995 | Br 68% |
| 11 | 0.88 to 1.82 | 1.25 | 0.90 | 0.994 | Br 65% |
| 12 | 1.06 to 1.89 | 1.37 | 0.97 | 0.994 | Br 66% |
| 13 | 1.15 to 1.92 | 1.00 | 0.33 | 0.994 | Br 67% |
| 14 | 1.34 to 1.97 | 0.85 | 0.27 | 0.993 | Br 68% |
| 15 | 1.73 to 2.02 | 0.83 | 0.21 | 0.992 | Br 64% |
| 16 | 1.84 to 2.10 | 0.78 | 0.23 | 0.992 | Br 64% |
| 17 | 1.86 to 2.15 | 0.81 | 0.27 | 0.992 | Br 58% |
| 18 | 1.89 to 2.18 | 0.82 | 0.22 | 0.991 | Br 58% |
| 19 | 1.93 to 2.21 | 0.78 | 0.32 | 0.991 | Br 61% |
| 20 | 1.98 to 2.26 | 0.77 | 0.30 | 0.990 | Br 61% |
| 21 | 2.00 to 2.33 | 0.73 | 0.22 | 0.990 | Br 60% |
| 22 | 2.00 to 2.37 | 0.77 | 0.18 | 0.990 | Br 59% |
| 23 | 2.07 to 2.38 | 0.72 | 0.20 | 0.989 | Br 59% |
| 24 | 2.12 to 2.39 | 0.66 | 0.19 | 0.989 | Br 60% |
| 25 | 2.15 to 2.44 | 0.62 | 0.18 | 0.988 | Br 60% |
| 26 | 2.16 to 2.54 | 0.55 | 0.27 | 0.988 | Br 59% |
| 27 | 2.21 to 2.63 | 0.63 | 0.22 | 0.987 | Br 63% |
| 28 | 2.34 to 2.71 | 0.74 | 0.24 | 0.987 | Br 71% |
| 29 | 2.44 to 2.77 | 0.77 | 0.36 | 0.986 | Br 70% |
| 30 | 2.46 to 2.78 | 0.82 | 0.25 | 0.986 | Br 71% |
| 31 | 2.49 to 2.80 | 0.88 | 0.28 | 0.985 | Br 74% |
| 32 | 2.52 to 2.85 | 0.84 | 0.32 | 0.985 | Br 71% |
| 33 | 2.57 to 2.87 | 0.77 | 0.35 | 0.984 | Br 69% |
| 34 | 2.62 to 2.90 | 0.77 | 0.32 | 0.984 | Br 71% |
| 35 | 2.65 to 2.94 | 0.65 | 0.26 | 0.984 | Br 67% |
| 36 | 2.70 to 2.96 | 0.79 | 0.30 | 0.983 | Br 71% |
| 37 | 2.72 to 2.99 | 0.80 | 0.36 | 0.983 | Br 75% |
| 38 | 2.74 to 3.04 | 0.77 | 0.33 | 0.983 | Br 74% |
| 39 | 2.78 to 3.06 | 0.60 | 0.29 | 0.982 | Br 73% |
| 40 | 2.80 to 3.08 | 0.77 | 0.24 | 0.982 | Br 78% |
| 41 | 2.84 to 3.11 | 0.78 | 0.17 | 0.981 | Br 80% |
| 42 | 2.90 to 3.13 | 0.74 | 0.27 | 0.981 | Br 78% |
| 43 | 2.93 to 3.14 | 0.79 | 0.18 | 0.980 | Br 81% |
| 44 | 3.01 to 3.19 | 0.75 | 0.14 | 0.980 | Br 78% |
| 45 | 3.03 to 3.20 | 0.75 | 0.14 | 0.979 | Br 81% |
| 46 | 3.07 to 3.28 | 0.73 | 0.20 | 0.979 | Br 78% |
| 47 | 3.10 to 3.29 | 0.75 | 0.19 | 0.978 | Br 78% |
| 48 | 3.11 to 3.30 | 0.78 | 0.18 | 0.978 | Br 77% |
| 49 | 3.13 to 3.34 | 0.71 | 0.18 | 0.978 | Br 72% |
| 50 | 3.14 to 3.37 | 0.78 | 0.21 | 0.977 | Br 80% |
| 51 | 3.17 to 3.41 | 0.77 | 0.27 | 0.977 | Br 84% |
| 52 | 3.21 to 3.53 | 0.83 | 0.15 | 0.976 | Br 82% |
| 53 | 3.24 to 3.64 | 0.85 | 0.14 | 0.976 | Br 81% |
| 54 | 3.35 to 3.69 | 0.68 | 0.23 | 0.975 | Br 72% |
| 55 | 3.36 to 3.74 | 0.79 | 0.19 | 0.974 | Br 73% |
| 56 | 3.37 to 3.83 | 0.80 | 0.20 | 0.974 | Br 76% |
| 57 | 3.39 to 3.90 | 0.80 | 0.22 | 0.973 | Br 77% |
| 58 | 3.50 to 3.96 | 0.74 | 0.19 | 0.972 | Br 77% |
| 59 | 3.54 to 3.97 | 0.73 | 0.18 | 0.972 | Br 73% |
| 60 | 3.57 to 4.03 | 0.77 | 0.15 | 0.971 | Br 76% |
| 61 | 3.59 to 4.05 | 0.73 | 0.14 | 0.970 | Br 80% |
| 62 | 3.63 to 4.10 | 0.74 | 0.14 | 0.970 | Br 81% |
| 63 | 3.67 to 4.11 | 0.68 | 0.12 | 0.969 | Br 80% |
| 64 | 3.70 to 4.12 | 0.67 | 0.09 | 0.969 | Br 83% |
| 65 | 3.73 to 4.14 | 0.67 | 0.11 | 0.968 | Br 81% |
| 66 | 3.97 to 4.19 | 0.61 | 0.11 | 0.965 | Br 54% |
| 67 | 4.06 to 4.32 | 0.82 | 0.21 | 0.963 | Br 46% |
| 68 | 4.13 to 4.35 | 1.18 | 0.21 | 0.962 | Br 59% |
| 69 | 4.21 to 4.41 | 1.26 | 0.20 | 0.961 | Br 67% |
| 70 | 4.27 to 4.49 | 1.13 | 0.18 | 0.959 | Br 65% |
| 71 | 4.29 to 4.53 | 1.09 | 0.13 | 0.959 | Br 64% |
| 72 | 4.38 to 4.60 | 1.01 | 0.14 | 0.958 | Br 64% |
| 73 | 4.43 to 4.61 | 0.87 | 0.13 | 0.957 | Br 57% |
| 74 | 4.51 to 4.63 | 0.74 | 0.13 | 0.956 | Br 80% |
| 75 | 4.52 to 4.65 | 0.73 | 0.10 | 0.956 | Br 87% |
| 76 | 4.55 to 4.66 | 0.80 | 0.24 | 0.956 | Br 85% |
| 77 | 4.56 to 4.70 | 0.84 | 0.25 | 0.955 | Br 82% |
| 78 | 4.60 to 4.71 | 0.78 | 0.16 | 0.955 | Br 88% |
| 79 | 4.62 to 4.72 | 0.75 | 0.10 | 0.954 | Br 90% |
| 80 | 4.62 to 4.80 | 0.81 | 0.13 | 0.954 | Br 86% |
| 81 | 4.63 to 4.81 | 0.89 | 0.17 | 0.954 | Br 79% |
| 82 | 4.65 to 4.83 | 0.94 | 0.22 | 0.953 | Br 81% |
| 83 | 4.66 to 4.85 | 0.93 | 0.19 | 0.953 | Br 82% |
| 84 | 4.67 to 4.87 | 1.04 | 0.22 | 0.952 | Br 76% |
| 85 | 4.69 to 4.90 | 1.14 | 0.28 | 0.952 | Br 72% |
| 86 | 4.71 to 4.92 | 1.16 | 0.25 | 0.951 | Br 65% |
| 87 | 4.81 to 4.94 | 1.18 | 0.24 | 0.950 | Br 62% |
| 88 | 4.84 to 5.01 | 1.03 | 0.24 | 0.949 | Br 46% |
| 89 | 4.88 to 5.07 | 1.04 | 0.33 | 0.949 | Br 42% |
| 90 | 4.97 to 5.10 | 1.27 | 0.20 | 0.947 | Br 45% |
| 91 | 4.99 to 5.32 | 0.99 | 0.21 | 0.945 | Co 43% |
| 92 | 5.01 to 5.35 | 0.93 | 0.25 | 0.944 | Br 39% |
| 93 | 5.02 to 5.39 | 0.97 | 0.22 | 0.943 | Br 39% |
| 94 | 5.06 to 5.42 | 1.02 | 0.22 | 0.942 | Br 40% |
| 95 | 5.08 to 5.47 | 0.90 | 0.22 | 0.941 | Co 40% |
| 96 | 5.12 to 5.65 | 0.87 | 0.21 | 0.939 | Co 36% |
| 97 | 5.18 to 5.73 | 0.88 | 0.20 | 0.938 | Co 37% |
| 98 | 5.25 to 5.79 | 0.90 | 0.17 | 0.936 | Br 34% |
| 99 | 5.41 to 5.87 | 0.77 | 0.12 | 0.933 | Br 35% |
| 100 | 5.70 to 5.93 | 0.65 | 0.16 | 0.930 | Br 36% |
| 101 | 5.71 to 6.08 | 0.70 | 0.09 | 0.928 | Br 32% |
| 102 | 5.76 to 6.24 | 0.65 | 0.09 | 0.926 | Br 32% |
| 103 | 5.77 to 6.29 | 0.68 | 0.08 | 0.925 | Co 42% |
| 104 | 5.81 to 6.36 | 0.67 | 0.09 | 0.923 | Co 44% |
| 105 | 5.83 to 6.40 | 0.68 | 0.10 | 0.922 | Co 48% |
| 106 | 5.88 to 6.42 | 0.66 | 0.09 | 0.922 | Co 48% |
| 107 | 5.89 to 6.45 | 0.70 | 0.08 | 0.920 | Co 45% |
| 108 | 6.17 to 6.51 | 0.70 | 0.09 | 0.918 | Co 54% |
| 109 | 6.26 to 6.56 | 0.70 | 0.08 | 0.917 | Co 36% |
| 110 | 6.35 to 6.67 | 0.69 | 0.08 | 0.915 | Fe 37% |
| 111 | 6.41 to 7.00 | 0.66 | 0.08 | 0.912 | Fe 42% |
| 112 | 6.68 to 7.03 | 0.57 | 0.05 | 0.906 | Zn 38% |
| 113 | 6.99 to 7.13 | 0.59 | 0.04 | 0.900 | Zn 46% |
| 114 | 7.30 to 7.44 | 0.45 | 0.03 | 0.891 | Br 37% |
| 115 | 7.38 to 7.71 | 0.51 | 0.04 | 0.886 | Zn 32% |
| 116 | 7.84 to 8.17 | 0.49 | 0.08 | 0.875 | Fe 37% |
| 117 | 8.03 to 8.31 | 0.49 | 0.03 | 0.870 | Fe 44% |
| 118 | 9.19 to 9.80 | 0.43 | 0.02 | 0.829 | O 58% |
| 119 | 10.08 to 10.45 | 0.54 | 0.03 | 0.804 | O 88% |
| 120 | 12.11 to 12.49 | 0.76 | 0.02 | 0.732 | O 87% |
| 121 | 13.34 to 14.07 | 0.80 | 0.10 | 0.678 | O 87% |
| 122 | 14.09 to 14.70 | 0.53 | 0.07 | 0.655 | O 90% |
| 123 | 15.09 to 15.51 | 0.40 | 0.05 | 0.619 | O 88% |
| 124 | 15.70 to 16.11 | 0.49 | 0.07 | 0.599 | O 90% |
| 125 | 16.67 to 17.16 | 0.62 | 0.05 | 0.562 | O 93% |
| 126 | 17.20 to 17.53 | 0.53 | 0.01 | 0.547 | O 89% |

#### Expansion to first order

Warming at a fixed cell builds up a thermal pressure, positive in compression, whose slope with temperature is Σ c·γᵢ/V over the modes, where c is a mode's heat capacity. Letting the cell yield turns that into α = S·Σ c·γ/V. At 300 K, Cv = 2.8271 k per atom and V = 23.689 Å³ per atom, so Cv/V = 1.6477 MPa/K.

| Direction | γ, weighted by heat capacity | Thermal pressure's slope (MPa/K) | α (10⁻⁶/K) |
| --- | --- | --- | --- |
| xx | 1.029 | 1.695 | 15.71 |
| yy | 0.969 | 1.597 | 13.83 |
| zz | 0.581 | 0.958 | 28.26 |
| yz | −0.005 | −0.008 | −5.28 |
| xz | 0.003 | 0.005 | −0.57 |
| xy | −0.108 | −0.179 | −7.26 |

The first three add up to a volume coefficient of 57.8×10⁻⁶/K, and the shears are engineering strains. The tensor's principal values are 10.7, 18.3, 28.7×10⁻⁶/K. Zero-point motion alone swells the static cell by 0.53% in volume. The heat capacity at constant pressure adds T·V·α·C·α, which is 0.0397 k per atom at 300 K.

| T (K) | γ = αBV/Cv | α along a (10⁻⁶/K) | along b | along c | α volume | Volume over the static one (%) | Cp (J/(K mol of atoms)) |
| --- | --- | --- | --- | --- | --- | --- | --- |
| 30 | 1.139 | 2.38 | 0.97 | 12.98 | 17.65 | 0.550 | 4.430 |
| 40 | 0.969 | 4.11 | 2.17 | 16.03 | 24.06 | 0.571 | 7.103 |
| 50 | 0.885 | 5.81 | 3.41 | 18.42 | 29.72 | 0.597 | 9.604 |
| 75 | 0.796 | 9.21 | 5.94 | 22.37 | 40.07 | 0.686 | 14.413 |
| 100 | 0.761 | 11.38 | 7.58 | 24.54 | 46.26 | 0.794 | 17.440 |
| 125 | 0.742 | 12.76 | 8.64 | 25.81 | 50.04 | 0.915 | 19.378 |
| 150 | 0.730 | 13.68 | 9.37 | 26.59 | 52.49 | 1.043 | 20.688 |
| 200 | 0.715 | 14.76 | 10.29 | 27.46 | 55.35 | 1.314 | 22.306 |
| 250 | 0.707 | 15.34 | 10.83 | 27.89 | 56.88 | 1.595 | 23.240 |
| 300 | 0.703 | 15.69 | 11.16 | 28.14 | 57.80 | 1.882 | 23.836 |
| 350 | 0.699 | 15.92 | 11.39 | 28.30 | 58.38 | 2.172 | 24.246 |
| 400 | 0.697 | 16.07 | 11.54 | 28.40 | 58.78 | 2.465 | 24.545 |
| 450 | 0.696 | 16.17 | 11.65 | 28.47 | 59.06 | 2.760 | 24.776 |
| 500 | 0.695 | 16.25 | 11.73 | 28.52 | 59.26 | 3.056 | 24.962 |
| 600 | 0.693 | 16.36 | 11.84 | 28.59 | 59.53 | 3.650 | 25.251 |
| 700 | 0.692 | 16.42 | 11.91 | 28.63 | 59.70 | 4.246 | 25.476 |
| 800 | 0.691 | 16.46 | 11.95 | 28.66 | 59.81 | 4.844 | 25.665 |
| 900 | 0.691 | 16.49 | 11.98 | 28.67 | 59.89 | 5.442 | 25.833 |

Under 30 K the mesh is too coarse for the few modes that count. By 1000 K the strain from warming has passed 1.7% in the mean or 3% in one direction, and a theory of first order gives no value.

#### The quasi-harmonic approximation over volume

At each of these volumes the cell's shape and the atoms were relaxed in the static potential, and the phonons were calculated again. Energies are in meV per atom, the static one being measured from the static minimum.

| Change (%) | Volume (Å³/atom) | Static energy | Static pressure (GPa) | Lowest mode (THz) | Mean (THz) | Phonons' free energy at 0 K | 300 K | 600 K | 900 K | In the fit |
| --- | --- | --- | --- | --- | --- | --- | --- | --- | --- | --- |
| −3.5 | 22.860 | 2.11 | 0.877 | 0.20 | 4.688 | 29.08 | −34.00 | −179.38 | −364.50 | yes |
| −2.0 | 23.215 | 0.65 | 0.457 | 0.19 | 4.640 | 28.78 | −34.99 | −181.29 | −367.35 | yes |
| −1.0 | 23.452 | 0.15 | 0.214 | 0.18 | 4.612 | 28.61 | −35.58 | −182.43 | −369.06 | yes |
| 0.0 | 23.689 | 0.00 | 0.000 | 0.17 | 4.587 | 28.45 | −36.12 | −183.48 | −370.62 | yes |
| 1.0 | 23.926 | 0.14 | −0.187 | 0.15 | 4.563 | 28.31 | −36.63 | −184.48 | −372.10 | yes |
| 2.0 | 24.162 | 0.54 | −0.347 | 0.13 | 4.542 | 28.18 | −37.13 | −185.45 | −373.56 | yes |
| 3.5 | 24.518 | 1.53 | −0.541 | 0.08 | 4.514 | 28.00 | −37.78 | −186.70 | −375.41 | yes |
| 5.0 | 24.873 | 2.90 | −0.681 | 0.10i | 4.492 | 27.87 | −38.34 | −187.77 | −376.99 | no |
| 7.0 | 25.347 | 5.09 | −0.778 | 0.19i | 4.475 | 27.76 | −38.80 | −188.65 | −378.29 | no |
| 9.5 | 25.939 | 6.46 | −0.185 | 0.21i | 4.557 | 28.27 | −36.86 | −184.88 | −372.66 | no |

Modes that are imaginary or under 0.1 THz are left out of the sums, and take their entropy with them. So the fit uses the longest run of volumes round the static one in which a real lowest mode keeps a third of its frequency, the share that is left out changes by under 0.05%, the cell relaxed, and the results lie on smooth curves.

The static energy is fitted by a third-order Birch–Murnaghan curve, which gives the calculated pressures within 0.01 GPa, and the phonons' free energy by a parabola, which misses it at 300 K by at most 0.015 meV per atom. Their sum F is least at the equilibrium volume. There B = V·∂²F/∂V², α = (∂s/∂V)/B with s the entropy, and Cp = Cv + T·V·B·α².

| T (K) | Volume (Å³/atom) | B (GPa) | α volume (10⁻⁶/K) | The same to first order | Cp (J/(K mol of atoms)) |
| --- | --- | --- | --- | --- | --- |
| 0 | 23.8101 | 19.6 | 0.0 | 0.0 | 0.000 |
| 50 | 23.8263 | 19.5 | 28.5 | 29.7 | 9.644 |
| 75 | 23.8466 | 19.4 | 38.4 | 40.1 | 14.450 |
| 100 | 23.8715 | 19.2 | 44.2 | 46.3 | 17.466 |
| 125 | 23.8988 | 19.1 | 47.7 | 50.0 | 19.392 |
| 150 | 23.9283 | 18.9 | 49.9 | 52.5 | 20.689 |
| 200 | 23.9896 | 18.7 | 52.3 | 55.3 | 22.280 |
| 250 | 24.0530 | 18.5 | 53.2 | 56.9 | 23.186 |
| 300 | 24.1173 | 18.2 | 53.5 | 57.8 | 23.752 |
| 350 | 24.1820 | 18.0 | 53.4 | 58.4 | 24.130 |
| 400 | 24.2462 | 17.9 | 53.0 | 58.8 | 24.396 |
| 450 | 24.3105 | 17.7 | 52.4 | 59.1 | 24.590 |
| 500 | 24.3735 | 17.6 | 51.7 | 59.3 | 24.736 |
| 600 | 24.4979 | 17.4 | 49.9 | 59.5 | 24.937 |

By 700 K the least free energy has left the volumes in the fit, and no value is given.

#### Error bars

The first-order calculation was repeated with a supercell of 294 atoms, a mesh of 10×10×2 and strains of ±1.0%. Its lowest mode is 0.18 THz. At 300 K the two runs give the following.

| Run | α along a (10⁻⁶/K) | along b | along c | α volume | γ = αBV/Cv | Static B (GPa) | Cp (J/(K mol of atoms)) | Entropy (J/(K mol of atoms)) |
| --- | --- | --- | --- | --- | --- | --- | --- | --- |
| Main | 15.69 | 11.16 | 28.14 | 57.80 | 0.70 | 20.03 | 23.84 | 38.13 |
| Repeated | 15.69 | 13.73 | 28.37 | 57.94 | 0.71 | 20.06 | 23.83 | 38.15 |

The fit over volume was repeated without an outer volume.

| Fit | B (GPa) | α volume (10⁻⁶/K) |
| --- | --- | --- |
| All volumes | 18.23 | 53.50 |
| Without the smallest | 17.83 | 54.98 |
| Without the largest | 18.59 | 52.40 |

| Value | Source | Arithmetic | Change |
| --- | --- | --- | --- |
| Volume expansion, first order (10⁻⁶/K) | supercell, mesh and strain | 57.94 − 57.80 | 0.14 |
| Volume expansion, first order (10⁻⁶/K) | the two theories | 53.50 − 57.80 | −4.30 |
| Volume expansion, quasi-harmonic over volume (10⁻⁶/K) | the two theories | 57.80 − 53.50 | 4.30 |
| Volume expansion, quasi-harmonic over volume (10⁻⁶/K) | the fit's range | 54.98 − 53.50 | 1.48 |
| Grüneisen parameter, αBV/Cv | supercell, mesh and strain | 0.71 − 0.70 | 0.01 |
| Grüneisen parameter, αBV/Cv | the two theories | −4.30 × 0.0122, which is BV/Cv in 10⁶ K | −0.05 |
| Cp (J/(K mol of atoms)) | supercell, mesh and strain | 23.83 − 23.84 | −0.01 |
| Cp (J/(K mol of atoms)) | the expansion's bar | 2 × 4.30/57.80 × 0.33, which is Cp − Cv | 0.05 |
| Vibrational entropy (J/(K mol of atoms)) | supercell, mesh and strain | 38.15 − 38.13 | 0.02 |
| Static bulk modulus (GPa) | supercell, mesh and strain | 20.06 − 20.03 | 0.03 |
| Bulk modulus, quasi-harmonic over volume (GPa) | the fit's range | 17.83 − 18.23 | −0.40 |

A value's bar is the root of the sum of the squares of its changes, and at least one in the last place that is printed.

### The polymorph's values

| At 300 K | Value | Error bar | The bar covers | Spread among orderings |
| --- | --- | --- | --- | --- |
| Volume expansion, first order (10⁻⁶/K) | 54.9 | ±2.3 | supercell, mesh and strain; the two theories | 1.3 |
| Volume expansion, quasi-harmonic over volume (10⁻⁶/K) | 53.3 | ±2.8 | the two theories; the fit's range | 0.1 |
| Grüneisen parameter, αBV/Cv | 0.66 | ±0.03 | supercell, mesh and strain; the two theories | 0.02 |
| Cp (J/(K mol of atoms)) | 23.79 | ±0.03 | supercell, mesh and strain; the expansion's bar | 0.02 |
| Vibrational entropy (J/(K mol of atoms)) | 37.95 | ±0.02 | supercell, mesh and strain | 0.08 |
| Static bulk modulus (GPa) | 19.9 | ±0.1 | supercell, mesh and strain | 0.0 |
| Bulk modulus, quasi-harmonic over volume (GPa) | 18.1 | ±0.2 | the fit's range | 0.1 |
| Cp (J/(g K)) | 0.349 | ±0.001 | supercell, mesh and strain; the expansion's bar | 0.000 |
| Debye temperature of the hot limit, from the mean square frequency (K) | 346 | not calculated | nothing | 1 |

The linear expansion of ordering F3-1 at 300 K, to first order and in 10⁻⁶/K, is:

| Run | Along a | Along b | Along c | Least principal value | Middle | Greatest |
| --- | --- | --- | --- | --- | --- | --- |
| Main | 13.6 | 15.0 | 26.6 | 12.4 | 15.0 | 27.0 |
| Repeated with other settings | 13.9 | 15.1 | 27.2 | 13.3 | 15.1 | 27.6 |

As a test, six supercells were drawn from the harmonic phonons' own distribution of displacements, with zero-point motion. This is the rms force that the harmonic constants miss in them, as a share of the whole, at the first of 100, 300 and 600 K where it passes 40%. A large share need not shift an element's mean frequency much.

| T (K) | All atoms of ordering F3-1 | O | Fe | Co | Zn | Br |
| --- | --- | --- | --- | --- | --- | --- |
| 600 | 41% | 33% | 46% | 44% | 41% | 40% |

| T (K) | All atoms of ordering F3-709 | O | Fe | Co | Zn | Br |
| --- | --- | --- | --- | --- | --- | --- |
| 600 | 44% | 35% | 45% | 47% | 48% | 43% |

Each error bar is the weighted mean of the orderings' own. No bar covers anharmonicity beyond the quasi-harmonic level or the functional's error. The potential has no spins, so magnetic order, its heat capacity and its coupling to the lattice are left out. In ordering F3-1 41% of the rms force at 600 K isn't harmonic, so its values at that temperature and above are rough. In ordering F3-709 44% of the rms force at 600 K isn't harmonic, so its values at that temperature and above are rough. No separate long-range electric term is added to the phonons, so the splitting of longitudinal from transverse optical modes is missing at Γ and rough near it. Values above room temperature assume that the phase survives.



Further known sources of error: the size of the finite steps or strains.

## Inelastic neutron scattering of polymorph F3

The phonons here are calculated in the learned interatomic potential that was used for the structure search.

A neutron that creates a phonon loses that phonon's energy, so the scattering at each momentum transfer Q maps the spectrum. For one mode of angular frequency ω and eigenvector e, the strength is |Σ b·exp(−Q·U·Q/2)·(Q·e)/√m|²·(n + 1)·ħ/(2ω). Σ runs over the primitive cell's N atoms, b is the natural element's coherent scattering length in pymatgen's table, U the atom's mean square displacement, m its mass and n the mode's occupation. The dynamical matrix is taken at Q with the atoms' positions in its phases, so e already holds the phase factor through which the atoms interfere. S(Q, E) is the sum of the strengths in an energy bin, averaged over the directions of Q, and divided by N and by the bin's width. Modes under 0.1 THz are left out.

Polymorph F3 is an ensemble of orderings. This covers ordering F3-1 (P1, 42 atoms) and ordering F3-709 (P1, 42 atoms), which stand for 83% and 16% of its weight at 300 K, each for itself and for any uncalculated orderings that are assigned to it.

### Ordering F3-1

The phonons are the learned potential's, from a supercell of 378 atoms. In each of 40 shells of Q, 0.25 1/Å thick, 100 vectors were drawn at random. The table gives S(Q, E) in thousandths of fm² per meV and atom, averaged over ranges of Q in 1/Å. Empty rows are skipped. Below the optical modes the scattering comes from few of the vectors, and is the least sure. Warming fills the low modes, but its thermal factor also weakens every one-phonon line, so the warm spectrum can lie under the cold one at high energies.

| Energy (meV) | 20 K, Q 0 to 2 | 20 K, Q 2 to 4 | 20 K, Q 4 to 6 | 20 K, Q 6 to 8 | 20 K, Q 8 to 10 | 300 K, Q 2 to 10 |
| --- | --- | --- | --- | --- | --- | --- |
| 0.0 to 1.9 | 1.2 | 29.0 | 79.8 | 97.2 | 111.8 | 503.6 |
| 1.9 to 3.7 | 2.5 | 38.6 | 97.1 | 159.2 | 244.8 | 517.3 |
| 3.7 to 5.6 | 4.0 | 56.4 | 133.8 | 231.7 | 349.2 | 504.6 |
| 5.6 to 7.4 | 3.8 | 56.5 | 128.3 | 228.6 | 338.8 | 387.5 |
| 7.4 to 9.3 | 4.0 | 67.6 | 151.6 | 252.9 | 401.8 | 376.6 |
| 9.3 to 11.2 | 3.8 | 53.4 | 125.2 | 232.2 | 366.2 | 293.2 |
| 11.2 to 13.0 | 5.4 | 61.9 | 148.5 | 265.6 | 415.8 | 299.1 |
| 13.0 to 14.9 | 3.9 | 42.1 | 106.0 | 193.9 | 303.7 | 194.5 |
| 14.9 to 16.7 | 3.5 | 30.2 | 78.3 | 154.8 | 207.8 | 131.0 |
| 16.7 to 18.6 | 2.1 | 11.4 | 29.3 | 58.0 | 89.7 | 47.7 |
| 18.6 to 20.5 | 7.4 | 34.5 | 100.6 | 190.7 | 276.7 | 144.0 |
| 20.5 to 22.3 | 5.2 | 22.0 | 60.8 | 118.4 | 177.0 | 84.1 |
| 22.3 to 24.2 | 2.3 | 9.2 | 25.8 | 48.3 | 71.5 | 32.4 |
| 24.2 to 26.0 | 3.0 | 12.2 | 37.3 | 70.2 | 104.2 | 45.7 |
| 26.0 to 27.9 | 2.6 | 11.8 | 33.3 | 65.4 | 94.9 | 40.1 |
| 27.9 to 29.8 | 0.8 | 3.6 | 9.5 | 18.4 | 25.2 | 10.8 |
| 29.8 to 31.6 | 0.6 | 2.9 | 8.2 | 15.1 | 22.9 | 9.1 |
| 31.6 to 33.5 | 0.8 | 3.4 | 10.2 | 20.5 | 25.7 | 11.0 |
| 33.5 to 35.3 | 0.3 | 1.5 | 3.6 | 6.9 | 10.7 | 4.1 |
| 39.1 to 40.9 | 0.0 | 0.4 | 1.1 | 1.5 | 2.2 | 1.0 |
| 40.9 to 42.8 | 0.2 | 2.1 | 4.8 | 7.7 | 13.2 | 5.2 |
| 42.8 to 44.7 | 0.2 | 1.3 | 4.1 | 6.0 | 9.4 | 3.9 |
| 44.7 to 46.5 | 0.4 | 2.6 | 6.7 | 11.8 | 17.8 | 7.1 |
| 46.5 to 48.4 | 0.1 | 0.5 | 1.3 | 2.1 | 4.6 | 1.5 |
| 48.4 to 50.2 | 0.3 | 2.6 | 6.2 | 11.3 | 16.8 | 6.5 |
| 50.2 to 52.1 | 0.1 | 0.7 | 1.8 | 2.9 | 4.3 | 1.7 |
| 54.0 to 55.8 | 0.0 | 0.3 | 1.2 | 1.6 | 3.5 | 1.2 |
| 55.8 to 57.7 | 0.2 | 1.8 | 4.6 | 8.4 | 11.2 | 4.6 |
| 57.7 to 59.5 | 0.3 | 1.7 | 4.8 | 7.7 | 13.3 | 4.7 |
| 59.5 to 61.4 | 0.2 | 1.2 | 3.2 | 4.8 | 7.8 | 3.0 |
| 61.4 to 63.3 | 0.3 | 2.0 | 5.5 | 9.4 | 14.7 | 5.2 |
| 63.3 to 65.1 | 0.5 | 2.4 | 6.8 | 11.8 | 17.3 | 6.3 |
| 65.1 to 67.0 | 0.1 | 0.6 | 1.9 | 3.3 | 4.7 | 1.8 |
| 68.8 to 70.7 | 0.4 | 2.0 | 5.5 | 9.3 | 14.7 | 4.9 |
| 70.7 to 72.6 | 0.6 | 2.5 | 6.8 | 11.0 | 18.2 | 6.5 |

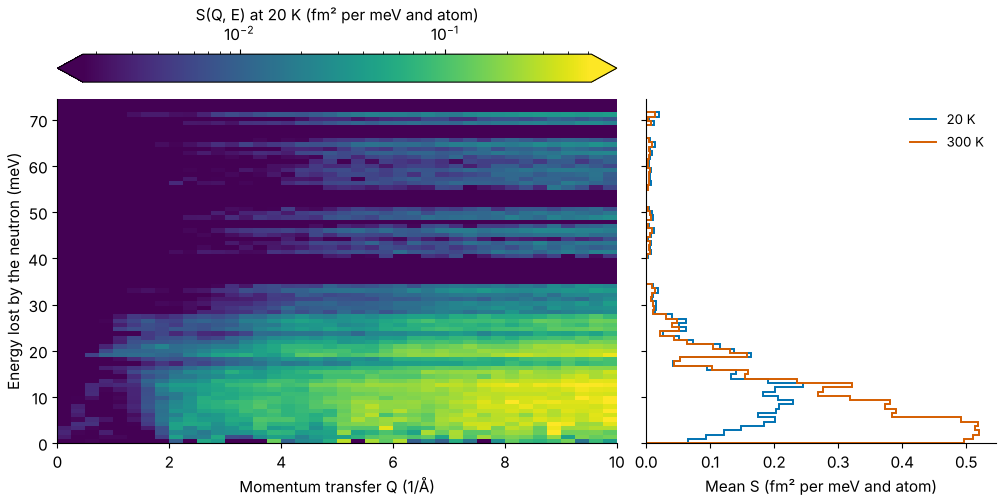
The coherent one-phonon scattering by a powder of ordering F3-1 at 20 K (left, on a logarithmic scale), and its mean over Q from 2 to 10 1/Å at two temperatures (right). The speckle comes from sampling 100 vectors in each shell of Q.

These are the peaks of the mean spectrum at 20 K. A peak is a bin, 0.93 meV wide, that stands over three combined standard errors above the dip between it and any higher one. The search starts after the first bin that lies wholly above 0.1 THz, and at most the ten highest are listed.

| Energy (meV) | THz | S (fm² per meV and atom) | Standard error of S over ten batches of directions |
| --- | --- | --- | --- |
| 8.8 | 2.14 | 0.2295 | ±0.0050 |
| 12.6 | 3.04 | 0.2450 | ±0.0038 |
| 19.1 | 4.61 | 0.1634 | ±0.0037 |
| 24.7 | 5.96 | 0.0615 | ±0.0017 |
| 26.5 | 6.41 | 0.0623 | ±0.0019 |
| 29.3 | 7.09 | 0.0154 | ±0.0004 |
| 33.0 | 7.98 | 0.0185 | ±0.0004 |
| 46.0 | 11.13 | 0.0119 | ±0.0004 |
| 64.6 | 15.63 | 0.0133 | ±0.0004 |
| 71.2 | 17.21 | 0.0193 | ±0.0004 |

### Ordering F3-709

The phonons are the learned potential's, from a supercell of 378 atoms. In each of 40 shells of Q, 0.25 1/Å thick, 100 vectors were drawn at random. The table gives S(Q, E) in thousandths of fm² per meV and atom, averaged over ranges of Q in 1/Å. Empty rows are skipped. Below the optical modes the scattering comes from few of the vectors, and is the least sure. Warming fills the low modes, but its thermal factor also weakens every one-phonon line, so the warm spectrum can lie under the cold one at high energies.

| Energy (meV) | 20 K, Q 0 to 2 | 20 K, Q 2 to 4 | 20 K, Q 4 to 6 | 20 K, Q 6 to 8 | 20 K, Q 8 to 10 | 300 K, Q 2 to 10 |
| --- | --- | --- | --- | --- | --- | --- |
| 0.0 to 1.9 | 1.4 | 35.4 | 56.4 | 105.3 | 166.9 | 512.1 |
| 1.9 to 3.8 | 2.6 | 45.5 | 88.3 | 162.1 | 222.7 | 495.5 |
| 3.8 to 5.7 | 4.5 | 61.3 | 127.6 | 241.2 | 368.1 | 502.6 |
| 5.7 to 7.5 | 4.1 | 56.4 | 114.5 | 239.8 | 347.3 | 379.5 |
| 7.5 to 9.4 | 4.1 | 68.0 | 169.0 | 280.1 | 419.6 | 395.2 |
| 9.4 to 11.3 | 4.1 | 51.3 | 124.2 | 232.6 | 344.3 | 275.3 |
| 11.3 to 13.2 | 5.2 | 57.7 | 147.0 | 258.8 | 402.5 | 285.7 |
| 13.2 to 15.1 | 4.1 | 43.5 | 111.8 | 194.9 | 294.5 | 191.3 |
| 15.1 to 17.0 | 2.7 | 24.4 | 62.4 | 117.1 | 172.3 | 102.1 |
| 17.0 to 18.8 | 4.0 | 18.6 | 49.5 | 95.0 | 145.6 | 75.8 |
| 18.8 to 20.7 | 7.7 | 36.8 | 104.9 | 198.7 | 295.5 | 150.4 |
| 20.7 to 22.6 | 3.7 | 16.4 | 42.9 | 83.7 | 131.4 | 58.7 |
| 22.6 to 24.5 | 2.1 | 10.1 | 27.9 | 53.9 | 81.9 | 35.5 |
| 24.5 to 26.4 | 2.7 | 10.6 | 30.9 | 59.1 | 89.0 | 37.6 |
| 26.4 to 28.3 | 1.7 | 7.9 | 22.6 | 43.3 | 61.5 | 26.1 |
| 28.3 to 30.2 | 0.8 | 2.7 | 8.4 | 17.2 | 22.6 | 9.4 |
| 30.2 to 32.0 | 0.9 | 4.4 | 12.5 | 24.3 | 32.6 | 13.5 |
| 32.0 to 33.9 | 0.9 | 4.6 | 11.5 | 22.8 | 32.1 | 12.3 |
| 33.9 to 35.8 | 0.1 | 0.6 | 1.6 | 3.4 | 4.5 | 1.7 |
| 37.7 to 39.6 | 0.3 | 2.1 | 5.7 | 10.6 | 15.2 | 6.0 |
| 39.6 to 41.5 | 0.2 | 1.0 | 2.8 | 4.9 | 7.4 | 2.9 |
| 41.5 to 43.3 | 0.6 | 3.7 | 9.5 | 16.2 | 24.7 | 9.6 |
| 49.0 to 50.9 | 0.3 | 2.1 | 5.4 | 8.1 | 13.9 | 4.9 |
| 50.9 to 52.8 | 0.3 | 1.1 | 3.0 | 5.2 | 8.7 | 2.9 |
| 54.7 to 56.5 | 0.2 | 1.0 | 2.9 | 4.5 | 7.1 | 2.7 |
| 56.5 to 58.4 | 0.2 | 1.9 | 5.2 | 8.5 | 13.7 | 4.9 |
| 58.4 to 60.3 | 0.3 | 2.1 | 6.0 | 9.8 | 14.7 | 5.4 |
| 60.3 to 62.2 | 0.0 | 0.2 | 0.7 | 1.2 | 1.7 | 0.7 |
| 62.2 to 64.1 | 0.4 | 2.4 | 6.3 | 10.6 | 16.1 | 5.6 |
| 64.1 to 66.0 | 0.3 | 1.7 | 4.9 | 7.4 | 12.1 | 4.2 |
| 66.0 to 67.8 | 0.2 | 0.9 | 2.3 | 4.0 | 6.5 | 2.2 |
| 67.8 to 69.7 | 0.2 | 1.0 | 2.5 | 4.2 | 6.9 | 2.4 |
| 69.7 to 71.6 | 0.5 | 2.2 | 6.7 | 10.7 | 16.8 | 5.7 |
| 71.6 to 73.5 | 0.2 | 1.1 | 3.0 | 5.0 | 7.6 | 2.6 |

These are the peaks of the mean spectrum at 20 K. A peak is a bin, 0.94 meV wide, that stands over three combined standard errors above the dip between it and any higher one. The search starts after the first bin that lies wholly above 0.1 THz, and at most the ten highest are listed.

| Energy (meV) | THz | S (fm² per meV and atom) | Standard error of S over ten batches of directions |
| --- | --- | --- | --- |
| 9.0 | 2.16 | 0.2352 | ±0.0069 |
| 11.8 | 2.85 | 0.2185 | ±0.0028 |
| 19.3 | 4.67 | 0.2053 | ±0.0036 |
| 25.0 | 6.04 | 0.0500 | ±0.0010 |
| 30.6 | 7.41 | 0.0213 | ±0.0004 |
| 33.5 | 8.09 | 0.0248 | ±0.0006 |
| 41.9 | 10.14 | 0.0177 | ±0.0006 |
| 50.4 | 12.19 | 0.0147 | ±0.0006 |
| 63.6 | 15.38 | 0.0129 | ±0.0005 |
| 65.5 | 15.84 | 0.0111 | ±0.0004 |

### Limits

As a test, six supercells were drawn from the harmonic phonons' own distribution of displacements, with zero-point motion. This is the rms force that the harmonic constants miss in them, as a share of the whole, at the first of 100, 300 and 600 K where it passes 40%. A large share need not shift an element's mean frequency much.

| T (K) | All atoms of ordering F3-1 | O | Fe | Co | Zn | Br |
| --- | --- | --- | --- | --- | --- | --- |
| 600 | 41% | 33% | 46% | 44% | 41% | 40% |

| T (K) | All atoms of ordering F3-709 | O | Fe | Co | Zn | Br |
| --- | --- | --- | --- | --- | --- | --- |
| 600 | 44% | 35% | 45% | 47% | 48% | 43% |

The bars cover the sampling alone. Incoherent scattering, absorption, scattering by several phonons and the modes' widths are left out, as is which Q and E an instrument can reach. In ordering F3-1 41% of the rms force at 600 K isn't harmonic, so its values at that temperature and above are rough. In ordering F3-709 44% of the rms force at 600 K isn't harmonic, so its values at that temperature and above are rough. No separate long-range electric term is added to the phonons, so the splitting of longitudinal from transverse optical modes is missing at Γ and rough near it. The potential has no spins, and magnetic scattering is left out.

## Powder patterns and thermal motion of polymorph F3

DFT here is VASP in r²SCAN+rVV10.

The phonons here are calculated in the learned interatomic potential that was used for the structure search.

A powder pattern is how a laboratory would recognise the phase. The lines' places follow from the cell by Bragg's law, λ = 2d sin θ, and their strengths from the structure factor F = Σ f·exp(−2π² g·U·g)·exp(2πi g·r), summed over the atoms. Here g is the reciprocal vector of length 1/d, r an atom's place, U its tensor of mean square displacements, and f its scattering strength. For X-rays f starts at the atomic number and falls with sin θ/λ, and for neutrons it's a fixed length, which doesn't grow with the atomic number. Both come from standard tables for neutral, natural atoms. The wavelength is set to λ = 1.5406 Å (copper Kα₁) throughout.

Polymorph F3 is an ensemble of orderings. Patterns were simulated for ordering F3-1 (P1, 42 atoms) and ordering F3-709 (P1, 42 atoms), which stand for 83% and 16% of its weight at 300 K, each for itself and for any uncalculated orderings that are assigned to it. The drawn pattern is their sum with those weights. Each is a periodic ordering, so disorder within a crystal isn't included.

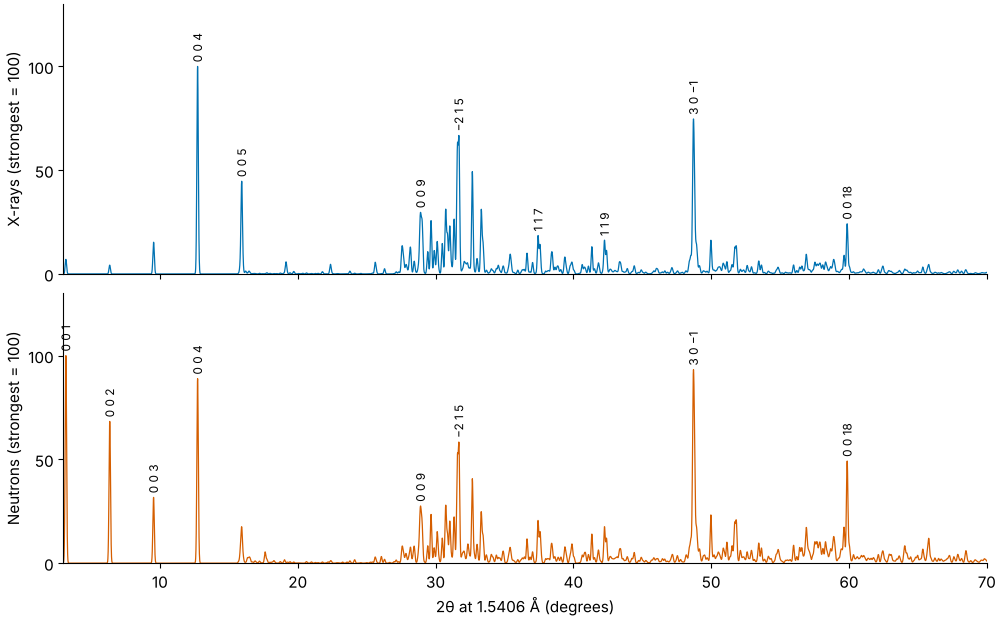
The calculated powder pattern of ordering F3-1 and ordering F3-709, added by their weights as separate crystallites, for X-rays (top) and neutrons (bottom). Lines are given a full width of 0.12°, and some strong peaks are labelled, in the conventional cell of ordering F3-1, by the reflection that adds the most at their top.

### Ordering F3-1

DFT's static cell, in P1, has a = 6.437, b = 6.440 and c = 27.688 Å, with α = 93.9°, β = 91.1° and γ = 119.9°. The thermal strain comes from the learned potential's phonons in twelve strained cells. To first order it is the elastic compliance times Σ E·γ/V, where E is a mode's energy with its zero-point part, γ its Grüneisen tensor and V the volume. At 300 K that gives 0.47%, 0.50% and 0.83% along a, b and c. The cell then has a = 6.467, b = 6.472 and c = 27.918 Å, with α = 94.0°, β = 91.2° and γ = 119.9°, which is 1.8% larger in volume. The fractional coordinates are left as DFT's.

#### Thermal motion

An atom of mass m has U = Σ E·e·e*/(m·ω²), averaged over the mesh's wave vectors and summed over the branches, where E is a mode's energy with its zero-point part and e the atom's part of its eigenvector. These come from the learned potential's harmonic phonons, on a mesh of 12×12×2. A finite mesh misses a little of the longest waves' motion. At 300 K the distinct sites have the following, in Å², with B = 8π²U for the mean.

| Element and Wyckoff letter | x | y | z | Least U | Middle | Greatest | Mean U | B |
| --- | --- | --- | --- | --- | --- | --- | --- | --- |
| O a | 0.9086 | 0.6987 | 0.9974 | 0.0090 | 0.0106 | 0.0162 | 0.0119 | 0.94 |
| O a | 0.3595 | 0.7178 | 0.9969 | 0.0093 | 0.0118 | 0.0157 | 0.0122 | 0.97 |
| O a | 0.4068 | 0.2506 | 0.0067 | 0.0098 | 0.0125 | 0.0160 | 0.0128 | 1.01 |
| Fe a | 0.6875 | 0.8074 | 0.9790 | 0.0096 | 0.0132 | 0.0201 | 0.0143 | 1.13 |
| Fe a | 0.6485 | 0.9220 | 0.2788 | 0.0127 | 0.0127 | 0.0239 | 0.0164 | 1.30 |
| Fe a | 0.3197 | 0.2567 | 0.2789 | 0.0125 | 0.0128 | 0.0238 | 0.0164 | 1.29 |
| Fe a | 0.0542 | 0.6875 | 0.5023 | 0.0120 | 0.0122 | 0.0237 | 0.0160 | 1.26 |
| Fe a | 0.3213 | 0.5134 | 0.0483 | 0.0117 | 0.0133 | 0.0190 | 0.0147 | 1.16 |
| Co a | 0.9831 | 0.5870 | 0.2785 | 0.0122 | 0.0125 | 0.0233 | 0.0160 | 1.26 |
| Co a | 0.3880 | 0.3556 | 0.5024 | 0.0117 | 0.0119 | 0.0230 | 0.0155 | 1.23 |
| Co a | 0.4593 | 0.1223 | 0.7255 | 0.0115 | 0.0119 | 0.0228 | 0.0154 | 1.22 |
| Co a | 0.7924 | 0.7893 | 0.7257 | 0.0116 | 0.0118 | 0.0231 | 0.0155 | 1.22 |
| Co a | 0.1259 | 0.4561 | 0.7256 | 0.0115 | 0.0118 | 0.0230 | 0.0154 | 1.22 |
| Zn a | 0.7210 | 0.0210 | 0.5025 | 0.0146 | 0.0147 | 0.0302 | 0.0198 | 1.57 |
| Zn a | 0.2344 | 0.9398 | 0.0304 | 0.0094 | 0.0152 | 0.0176 | 0.0141 | 1.11 |
| Zn a | 0.4302 | 0.2131 | 0.9383 | 0.0132 | 0.0168 | 0.0216 | 0.0172 | 1.36 |
| Zn a | 0.7349 | 0.4423 | 0.0404 | 0.0110 | 0.0131 | 0.0207 | 0.0149 | 1.18 |
| Zn a | 0.0847 | 0.5943 | 0.9497 | 0.0118 | 0.0144 | 0.0168 | 0.0143 | 1.13 |
| Br a | 0.8074 | 0.4772 | 0.7775 | 0.0126 | 0.0132 | 0.0177 | 0.0145 | 1.15 |
| Br a | 0.6364 | 0.2340 | 0.2251 | 0.0136 | 0.0139 | 0.0186 | 0.0154 | 1.21 |
| Br a | 0.0004 | 0.2820 | 0.3324 | 0.0134 | 0.0137 | 0.0177 | 0.0150 | 1.18 |
| Br a | 0.7768 | 0.0994 | 0.6737 | 0.0128 | 0.0131 | 0.0173 | 0.0144 | 1.14 |
| Br a | 0.3727 | 0.6619 | 0.4496 | 0.0131 | 0.0135 | 0.0179 | 0.0148 | 1.17 |
| Br a | 0.0743 | 0.3799 | 0.5559 | 0.0132 | 0.0136 | 0.0180 | 0.0149 | 1.18 |
| Br a | 0.8885 | 0.1667 | 0.0556 | 0.0125 | 0.0133 | 0.0239 | 0.0166 | 1.31 |
| Br a | 0.8076 | 0.1766 | 0.9232 | 0.0103 | 0.0160 | 0.0223 | 0.0162 | 1.28 |
| Br a | 0.1412 | 0.1469 | 0.7774 | 0.0125 | 0.0132 | 0.0177 | 0.0145 | 1.14 |
| Br a | 0.9679 | 0.8977 | 0.2257 | 0.0136 | 0.0137 | 0.0180 | 0.0151 | 1.19 |
| Br a | 0.3319 | 0.9415 | 0.3322 | 0.0134 | 0.0137 | 0.0180 | 0.0150 | 1.19 |
| Br a | 0.1098 | 0.7660 | 0.6740 | 0.0128 | 0.0130 | 0.0178 | 0.0145 | 1.14 |
| Br a | 0.7016 | 0.3312 | 0.4493 | 0.0130 | 0.0136 | 0.0179 | 0.0148 | 1.17 |
| Br a | 0.4049 | 0.0475 | 0.5556 | 0.0132 | 0.0137 | 0.0179 | 0.0149 | 1.18 |
| Br a | 0.2446 | 0.8192 | 0.1078 | 0.0153 | 0.0195 | 0.0330 | 0.0226 | 1.79 |
| Br a | 0.1472 | 0.8600 | 0.8880 | 0.0135 | 0.0147 | 0.0245 | 0.0176 | 1.39 |
| Br a | 0.4766 | 0.8136 | 0.7775 | 0.0128 | 0.0129 | 0.0178 | 0.0145 | 1.15 |
| Br a | 0.2972 | 0.5652 | 0.2254 | 0.0133 | 0.0139 | 0.0180 | 0.0151 | 1.19 |
| Br a | 0.6688 | 0.6103 | 0.3321 | 0.0133 | 0.0137 | 0.0181 | 0.0150 | 1.19 |
| Br a | 0.4435 | 0.4329 | 0.6740 | 0.0128 | 0.0130 | 0.0175 | 0.0144 | 1.14 |
| Br a | 0.0393 | 0.0000 | 0.4495 | 0.0130 | 0.0136 | 0.0179 | 0.0148 | 1.17 |
| Br a | 0.7339 | 0.7093 | 0.5556 | 0.0131 | 0.0138 | 0.0179 | 0.0149 | 1.18 |
| Br a | 0.5889 | 0.5247 | 0.1140 | 0.0144 | 0.0176 | 0.0431 | 0.0250 | 1.98 |
| Br a | 0.4941 | 0.5437 | 0.8962 | 0.0126 | 0.0175 | 0.0246 | 0.0182 | 1.44 |

| T (K) | Mean U of O | Mean U of Fe | Mean U of Co | Mean U of Zn | Mean U of Br |
| --- | --- | --- | --- | --- | --- |
| 0 | 0.0032 | 0.0025 | 0.0025 | 0.0024 | 0.0023 |
| 100 | 0.0055 | 0.0058 | 0.0058 | 0.0059 | 0.0057 |
| 200 | 0.0088 | 0.0106 | 0.0106 | 0.0109 | 0.0108 |
| 300 | 0.0123 | 0.0155 | 0.0156 | 0.0161 | 0.0160 |
| 400 | 0.0160 | 0.0206 | 0.0206 | 0.0213 | 0.0212 |
| 600 | 0.0235 | 0.0307 | 0.0308 | 0.0318 | 0.0317 |
| 900 | 0.0349 | 0.0460 | 0.0461 | 0.0477 | 0.0474 |

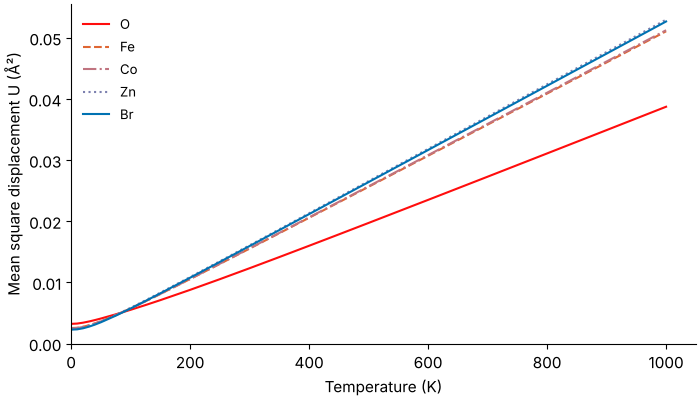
The harmonic mean square displacement along one direction in ordering F3-1, averaged over directions and over each element's atoms. What remains at 0 K is zero-point motion.

#### The strongest X-ray line, worked through

For 0 0 4, d = 6.9487 Å, so 2θ = 12.73° and sin θ/λ = 0.0720 per Å. Each element's sum is over its atoms in the calculated cell of 42, and holds their phases and thermal factors.

| Element | f (electrons) | Sum, real part | Imaginary part |
| --- | --- | --- | --- |
| O | 7.59 | 2.961 | 0.025 |
| Fe | 24.67 | 3.676 | 1.803 |
| Co | 25.71 | 4.165 | −1.002 |
| Zn | 28.84 | 2.547 | −0.350 |
| Br | 33.59 | −0.137 | −0.011 |

Adding f times each sum gives |F| = 289.2 electrons. The line's strength is |F|² times the number of equivalent reflections, 2, times the Lorentz and polarisation factor (1 + cos²2θ)/(sin²θ·cos θ) = 159.8. Neutrons have the same form without the factor 1 + cos²2θ.

#### Lines

From 2θ = 3.1° to 70°, 324 distinct reflections reach 1% of the strongest for X-rays or for neutrons. These are the 150 strongest. Reflections that overlap are listed apart.

| h k l | d (Å) | 2θ (°) | Equivalents | X-ray F (electrons) | X-ray strength (strongest = 100) | Neutron F (fm) | Neutron strength (strongest = 100) |
| --- | --- | --- | --- | --- | --- | --- | --- |
| 0 0 1 | 27.7948 | 3.18 | 2 | 19.3 | 7.2 | 20.8 | 100.0 |
| 0 0 2 | 13.8974 | 6.35 | 2 | 30.7 | 4.6 | 29.7 | 51.1 |
| 0 0 3 | 9.2649 | 9.54 | 2 | 84.1 | 15.1 | 35.8 | 32.9 |
| 0 0 4 | 6.9487 | 12.73 | 2 | 289.2 | 100.0 | 76.9 | 85.8 |
| 0 1 0 | 5.5857 | 15.85 | 2 | 45.1 | 1.6 | 18.1 | 3.1 |
| 0 0 5 | 5.5590 | 15.93 | 2 | 238.9 | 43.2 | 35.3 | 11.6 |
| 1 0 −1 | 5.5521 | 15.95 | 2 | 30.7 | 0.7 | 19.9 | 3.7 |
| 1 0 1 | 5.4165 | 16.35 | 2 | 19.7 | 0.3 | 17.0 | 2.6 |
| 0 1 2 | 5.0259 | 17.63 | 2 | 14.5 | 0.1 | 28.0 | 6.0 |
| 0 0 6 | 4.6325 | 19.14 | 2 | 107.0 | 5.9 | 3.8 | 0.1 |
| 0 0 7 | 3.9707 | 22.37 | 2 | 115.8 | 5.0 | 13.4 | 0.9 |
| 0 0 8 | 3.4743 | 25.62 | 2 | 145.0 | 6.0 | 29.0 | 3.1 |
| 0 1 6 | 3.4153 | 26.07 | 2 | 28.6 | 0.2 | 31.6 | 3.6 |
| 0 1 −7 | 3.3861 | 26.30 | 2 | 104.3 | 2.9 | 24.2 | 2.1 |
| 1 1 −1 | 3.2371 | 27.53 | 2 | 144.6 | 5.1 | 20.1 | 1.3 |
| 2 −1 0 | 3.2328 | 27.57 | 2 | 145.9 | 5.2 | 34.9 | 3.9 |
| 1 −2 0 | 3.2285 | 27.61 | 2 | 112.6 | 3.1 | 17.8 | 1.0 |
| 1 1 0 | 3.2252 | 27.64 | 2 | 111.9 | 3.0 | 25.4 | 2.1 |
| −2 1 1 | 3.2188 | 27.69 | 2 | 147.2 | 5.2 | 30.3 | 2.9 |
| 2 −1 1 | 3.2035 | 27.83 | 2 | 109.2 | 2.8 | 20.9 | 1.4 |
| 1 1 1 | 3.1713 | 28.12 | 2 | 151.9 | 5.4 | 28.0 | 2.4 |
| −2 1 2 | 3.1633 | 28.19 | 2 | 227.5 | 12.0 | 47.3 | 6.9 |
| 1 0 7 | 3.1443 | 28.36 | 2 | 49.0 | 0.5 | 30.5 | 2.8 |
| 1 1 −3 | 3.1345 | 28.45 | 2 | 157.6 | 5.6 | 48.9 | 7.2 |
| −1 2 2 | 3.0980 | 28.79 | 2 | 124.9 | 3.4 | 43.1 | 5.5 |
| 0 0 9 | 3.0883 | 28.89 | 2 | 340.9 | 25.5 | 87.9 | 22.7 |
| 1 1 2 | 3.0814 | 28.95 | 2 | 191.5 | 8.0 | 39.1 | 4.5 |
| 0 1 −8 | 3.0794 | 28.97 | 2 | 129.9 | 3.7 | 46.5 | 6.3 |
| −2 1 3 | 3.0723 | 29.04 | 2 | 321.2 | 22.4 | 69.8 | 14.2 |
| 2 −1 3 | 3.0327 | 29.43 | 2 | 181.4 | 6.9 | 50.6 | 7.3 |
| 1 1 −4 | 3.0311 | 29.44 | 2 | 160.2 | 5.4 | 26.2 | 1.9 |
| 1 −2 4 | 3.0083 | 29.67 | 2 | 375.3 | 29.2 | 95.9 | 25.7 |
| −1 2 3 | 2.9854 | 29.91 | 2 | 235.3 | 11.3 | 47.6 | 6.3 |
| 1 1 3 | 2.9644 | 30.12 | 2 | 283.3 | 16.1 | 75.5 | 15.5 |
| −2 1 4 | 2.9548 | 30.22 | 2 | 106.8 | 2.3 | 33.6 | 3.1 |
| 2 −1 4 | 2.9080 | 30.72 | 2 | 308.2 | 18.3 | 72.8 | 13.9 |
| 1 1 −5 | 2.9051 | 30.75 | 2 | 310.9 | 18.5 | 83.1 | 18.0 |
| 1 −2 5 | 2.8794 | 31.03 | 2 | 372.1 | 26.1 | 92.6 | 22.1 |
| −1 2 4 | 2.8537 | 31.32 | 2 | 239.5 | 10.6 | 58.8 | 8.7 |
| 0 1 8 | 2.8360 | 31.52 | 2 | 118.8 | 2.6 | 39.3 | 3.9 |
| 1 1 4 | 2.8300 | 31.59 | 2 | 575.6 | 60.0 | 138.2 | 47.5 |
| −2 1 5 | 2.8203 | 31.70 | 2 | 621.4 | 69.4 | 154.5 | 59.0 |
| 0 1 −9 | 2.8141 | 31.77 | 2 | 117.5 | 2.5 | 29.3 | 2.1 |
| 0 0 10 | 2.7795 | 32.18 | 2 | 124.8 | 2.7 | 16.6 | 0.7 |
| 2 −1 5 | 2.7696 | 32.30 | 2 | 139.8 | 3.4 | 29.6 | 2.1 |
| 1 1 −6 | 2.7658 | 32.34 | 2 | 108.8 | 2.0 | 43.7 | 4.6 |
| 2 0 1 | 2.7649 | 32.35 | 2 | 62.5 | 0.7 | 38.0 | 3.4 |
| 1 −2 6 | 2.7388 | 32.67 | 2 | 576.7 | 56.0 | 136.4 | 43.5 |
| −2 2 2 | 2.7296 | 32.78 | 2 | 81.9 | 1.1 | 33.1 | 2.5 |
| −1 2 5 | 2.7118 | 33.01 | 2 | 209.0 | 7.2 | 61.9 | 8.8 |
| 1 1 5 | 2.6870 | 33.32 | 2 | 457.7 | 33.8 | 102.9 | 23.8 |
| 0 2 −4 | 2.6776 | 33.44 | 2 | 83.4 | 1.1 | 37.1 | 3.1 |
| −2 1 6 | 2.6774 | 33.44 | 2 | 300.3 | 14.4 | 66.5 | 9.9 |
| −2 2 3 | 2.6593 | 33.68 | 2 | 90.4 | 1.3 | 37.9 | 3.2 |
| 2 0 3 | 2.6311 | 34.05 | 2 | 109.5 | 1.8 | 37.3 | 3.0 |
| 0 1 9 | 2.6036 | 34.42 | 2 | 129.5 | 2.5 | 41.5 | 3.7 |
| 1 −2 7 | 2.5941 | 34.55 | 2 | 145.8 | 3.2 | 14.2 | 0.4 |
| 0 2 −5 | 2.5927 | 34.57 | 2 | 103.7 | 1.6 | 34.0 | 2.4 |
| −2 2 4 | 2.5719 | 34.86 | 2 | 111.6 | 1.8 | 37.8 | 3.0 |
| −1 2 6 | 2.5669 | 34.93 | 2 | 138.0 | 2.8 | 43.3 | 3.9 |
| −2 1 7 | 2.5330 | 35.41 | 2 | 250.8 | 8.9 | 57.0 | 6.5 |
| −2 2 5 | 2.4728 | 36.30 | 2 | 120.0 | 1.9 | 35.9 | 2.5 |
| −1 1 10 | 2.4624 | 36.46 | 2 | 101.1 | 1.4 | 38.5 | 2.8 |
| 1 −2 8 | 2.4509 | 36.64 | 2 | 295.4 | 11.4 | 82.4 | 12.8 |
| 2 0 5 | 2.4365 | 36.86 | 2 | 66.3 | 0.6 | 37.5 | 2.6 |
| −1 2 7 | 2.4244 | 37.05 | 2 | 179.8 | 4.1 | 45.9 | 3.9 |
| 0 1 10 | 2.4022 | 37.41 | 2 | 91.0 | 1.0 | 38.8 | 2.7 |
| 1 1 7 | 2.4002 | 37.44 | 2 | 396.9 | 19.7 | 104.0 | 19.6 |
| −2 1 8 | 2.3917 | 37.58 | 2 | 337.7 | 14.1 | 82.7 | 12.4 |
| 0 2 −7 | 2.3897 | 37.61 | 2 | 127.1 | 2.0 | 49.5 | 4.4 |
| 2 −1 8 | 2.3425 | 38.40 | 2 | 262.8 | 8.2 | 68.5 | 8.2 |
| 1 1 −9 | 2.3378 | 38.48 | 2 | 261.6 | 8.1 | 55.1 | 5.3 |
| 2 −2 7 | 2.3186 | 38.81 | 2 | 150.9 | 2.6 | 19.1 | 0.6 |
| 1 −2 9 | 2.3128 | 38.91 | 2 | 163.2 | 3.1 | 40.3 | 2.8 |
| −1 2 8 | 2.2876 | 39.35 | 2 | 205.4 | 4.7 | 47.5 | 3.7 |
| −2 2 7 | 2.2585 | 39.88 | 2 | 75.2 | 0.6 | 41.5 | 2.8 |
| −2 1 9 | 2.2567 | 39.92 | 2 | 202.4 | 4.4 | 62.9 | 6.4 |
| 1 1 −10 | 2.2056 | 40.88 | 2 | 147.8 | 2.2 | 54.9 | 4.7 |
| 1 −2 10 | 2.1822 | 41.34 | 2 | 388.9 | 15.2 | 101.4 | 15.6 |
| −1 2 9 | 2.1585 | 41.82 | 2 | 199.2 | 3.9 | 57.6 | 5.0 |
| 1 1 9 | 2.1368 | 42.26 | 2 | 418.7 | 16.7 | 109.2 | 17.4 |
| −2 1 10 | 2.1297 | 42.41 | 2 | 357.1 | 12.1 | 91.0 | 12.0 |
| 2 −1 10 | 2.0862 | 43.34 | 2 | 236.4 | 5.0 | 62.7 | 5.5 |
| 1 1 −11 | 2.0818 | 43.43 | 2 | 230.2 | 4.8 | 65.6 | 6.0 |
| −1 2 10 | 2.0380 | 44.42 | 2 | 181.4 | 2.8 | 51.9 | 3.6 |
| 1 −1 13 | 2.0162 | 44.92 | 2 | 144.3 | 1.7 | 42.9 | 2.4 |
| 2 −1 11 | 1.9710 | 46.01 | 2 | 174.5 | 2.4 | 38.0 | 1.8 |
| −1 3 5 | 1.9244 | 47.19 | 2 | 120.0 | 1.1 | 46.3 | 2.6 |
| 1 −1 14 | 1.8878 | 48.16 | 2 | 136.4 | 1.3 | 46.7 | 2.5 |
| 0 3 −1 | 1.8692 | 48.67 | 2 | 646.6 | 29.0 | 177.4 | 36.1 |
| 3 0 −1 | 1.8681 | 48.70 | 2 | 650.7 | 29.4 | 169.1 | 32.7 |
| 0 3 −2 | 1.8681 | 48.71 | 2 | 383.4 | 10.2 | 104.1 | 12.4 |
| 3 −3 0 | 1.8663 | 48.76 | 2 | 520.9 | 18.8 | 130.8 | 19.5 |
| 3 −3 1 | 1.8656 | 48.78 | 2 | 496.6 | 17.0 | 148.6 | 25.2 |
| 2 −1 12 | 1.8645 | 48.80 | 2 | 337.6 | 7.9 | 88.3 | 8.9 |
| 3 0 0 | 1.8643 | 48.81 | 2 | 253.7 | 4.4 | 78.4 | 7.0 |
| 3 0 −2 | 1.8635 | 48.83 | 2 | 145.0 | 1.5 | 49.0 | 2.7 |
| 1 1 −13 | 1.8606 | 48.91 | 2 | 354.0 | 8.6 | 90.9 | 9.4 |
| 3 −3 2 | 1.8565 | 49.03 | 2 | 152.9 | 1.6 | 52.0 | 3.1 |
| 3 0 1 | 1.8523 | 49.15 | 2 | 187.6 | 2.4 | 57.1 | 3.7 |
| −1 2 12 | 1.8234 | 49.98 | 2 | 515.8 | 17.4 | 143.2 | 22.5 |
| 0 3 3 | 1.7939 | 50.86 | 2 | 251.4 | 4.0 | 66.8 | 4.7 |
| −3 3 4 | 1.7900 | 50.98 | 2 | 201.6 | 2.5 | 53.4 | 3.0 |
| 0 3 −6 | 1.7851 | 51.13 | 2 | 255.3 | 4.0 | 73.7 | 5.7 |
| 3 −3 5 | 1.7843 | 51.15 | 2 | 193.4 | 2.3 | 68.8 | 5.0 |
| 3 0 4 | 1.7725 | 51.52 | 2 | 255.0 | 4.0 | 85.4 | 7.6 |
| 2 −1 13 | 1.7664 | 51.71 | 2 | 465.4 | 13.1 | 136.9 | 19.4 |
| 1 1 −14 | 1.7628 | 51.82 | 2 | 470.0 | 13.3 | 135.1 | 18.8 |
| −1 2 13 | 1.7285 | 52.93 | 2 | 236.9 | 3.2 | 68.9 | 4.7 |
| 1 1 13 | 1.7127 | 53.46 | 2 | 222.9 | 2.8 | 61.3 | 3.7 |
| 1 1 −15 | 1.6728 | 54.84 | 2 | 225.2 | 2.7 | 67.9 | 4.3 |
| −1 2 14 | 1.6414 | 55.98 | 2 | 289.7 | 4.2 | 87.8 | 7.0 |
| 0 0 17 | 1.6350 | 56.22 | 2 | 193.0 | 1.9 | 61.7 | 3.4 |
| 0 3 7 | 1.6294 | 56.43 | 2 | 223.1 | 2.5 | 75.0 | 5.1 |
| −3 3 8 | 1.6253 | 56.58 | 2 | 241.9 | 2.9 | 71.6 | 4.6 |
| 3 −3 9 | 1.6173 | 56.89 | 2 | 287.9 | 4.0 | 72.4 | 4.7 |
| 0 3 −10 | 1.6169 | 56.90 | 2 | 244.0 | 2.9 | 64.3 | 3.7 |
| 4 −2 0 | 1.6164 | 56.92 | 2 | 132.5 | 0.9 | 57.8 | 3.0 |
| −4 2 1 | 1.6156 | 56.95 | 2 | 195.8 | 1.9 | 70.8 | 4.4 |
| 4 −2 1 | 1.6117 | 57.10 | 2 | 135.0 | 0.9 | 54.9 | 2.7 |
| 3 0 8 | 1.6007 | 57.53 | 2 | 323.5 | 5.0 | 89.2 | 6.9 |
| −4 2 3 | 1.5980 | 57.64 | 2 | 157.8 | 1.2 | 69.9 | 4.3 |
| 2 −4 4 | 1.5969 | 57.68 | 2 | 116.2 | 0.6 | 57.8 | 2.9 |
| 3 0 −10 | 1.5962 | 57.71 | 2 | 280.6 | 3.7 | 74.9 | 4.9 |
| 2 −1 15 | 1.5933 | 57.82 | 2 | 224.5 | 2.4 | 62.4 | 3.4 |
| 2 0 −15 | 1.5922 | 57.87 | 2 | 140.4 | 0.9 | 53.4 | 2.5 |
| −2 4 2 | 1.5910 | 57.92 | 2 | 270.5 | 3.4 | 82.5 | 5.9 |
| 2 2 2 | 1.5856 | 58.13 | 2 | 217.5 | 2.2 | 71.9 | 4.4 |
| −4 2 4 | 1.5816 | 58.29 | 2 | 269.9 | 3.4 | 95.8 | 7.9 |
| −3 3 9 | 1.5779 | 58.44 | 2 | 191.0 | 1.7 | 60.3 | 3.1 |
| −2 4 3 | 1.5721 | 58.68 | 2 | 192.7 | 1.7 | 71.0 | 4.3 |
| 2 2 −6 | 1.5672 | 58.88 | 2 | 318.1 | 4.6 | 96.3 | 7.8 |
| 4 −2 4 | 1.5672 | 58.88 | 2 | 198.3 | 1.8 | 60.2 | 3.1 |
| −2 4 4 | 1.5490 | 59.64 | 2 | 443.4 | 8.6 | 127.1 | 13.4 |
| 0 0 18 | 1.5442 | 59.85 | 2 | 545.3 | 12.9 | 171.8 | 24.3 |
| 4 −2 5 | 1.5435 | 59.88 | 2 | 460.8 | 9.2 | 144.4 | 17.1 |
| 2 2 −7 | 1.5431 | 59.89 | 2 | 392.5 | 6.7 | 127.4 | 13.3 |
| 2 0 −16 | 1.5198 | 60.91 | 2 | 130.4 | 0.7 | 57.8 | 2.7 |
| −2 4 6 | 1.4927 | 62.13 | 2 | 218.5 | 1.9 | 65.3 | 3.3 |
| 2 2 −9 | 1.4852 | 62.48 | 2 | 251.0 | 2.5 | 56.4 | 2.5 |
| 2 −4 9 | 1.4729 | 63.06 | 2 | 176.6 | 1.2 | 69.9 | 3.7 |
| −2 4 7 | 1.4607 | 63.66 | 2 | 206.6 | 1.6 | 60.3 | 2.7 |
| 4 −2 8 | 1.4540 | 63.98 | 2 | 135.9 | 0.7 | 62.3 | 2.9 |
| 2 0 −17 | 1.4525 | 64.06 | 2 | 117.3 | 0.5 | 58.7 | 2.6 |
| 2 2 7 | 1.4494 | 64.21 | 2 | 167.0 | 1.0 | 65.1 | 3.1 |
| −2 4 8 | 1.4268 | 65.35 | 2 | 316.3 | 3.6 | 96.0 | 6.7 |
| 4 −2 9 | 1.4200 | 65.70 | 2 | 241.5 | 2.1 | 79.1 | 4.5 |
| 2 2 −11 | 1.4183 | 65.79 | 2 | 346.6 | 4.2 | 122.2 | 10.7 |
| 2 2 9 | 1.3796 | 67.89 | 2 | 220.4 | 1.6 | 61.6 | 2.6 |
| 2 −4 12 | 1.3694 | 68.46 | 2 | 212.0 | 1.5 | 67.2 | 3.1 |

### Ordering F3-709

DFT's static cell, in P1, has a = 6.423, b = 6.443 and c = 27.508 Å, with α = 88.1°, β = 87.1° and γ = 60.6°. The thermal strain comes from the learned potential's phonons in twelve strained cells. To first order it is the elastic compliance times Σ E·γ/V, where E is a mode's energy with its zero-point part, γ its Grüneisen tensor and V the volume. At 300 K that gives 0.53%, 0.39% and 0.88% along a, b and c. The cell then has a = 6.457, b = 6.469 and c = 27.750 Å, with α = 88.2°, β = 87.1° and γ = 60.6°, which is 1.9% larger in volume. The fractional coordinates are left as DFT's.

#### Thermal motion

An atom of mass m has U = Σ E·e·e*/(m·ω²), averaged over the mesh's wave vectors and summed over the branches, where E is a mode's energy with its zero-point part and e the atom's part of its eigenvector. These come from the learned potential's harmonic phonons, on a mesh of 12×12×2. A finite mesh misses a little of the longest waves' motion. At 300 K the distinct sites have the following, in Å², with B = 8π²U for the mean.

| Element and Wyckoff letter | x | y | z | Least U | Middle | Greatest | Mean U | B |
| --- | --- | --- | --- | --- | --- | --- | --- | --- |
| O a | 0.2996 | 0.7651 | 0.0022 | 0.0098 | 0.0126 | 0.0169 | 0.0131 | 1.04 |
| O a | 0.3265 | 0.3121 | 0.0012 | 0.0095 | 0.0116 | 0.0172 | 0.0128 | 1.01 |
| O a | 0.7738 | 0.7984 | 0.9938 | 0.0106 | 0.0135 | 0.0171 | 0.0137 | 1.08 |
| Fe a | 0.0300 | 0.9793 | 0.4976 | 0.0122 | 0.0127 | 0.0239 | 0.0163 | 1.28 |
| Fe a | 0.2029 | 0.0896 | 0.0192 | 0.0102 | 0.0139 | 0.0208 | 0.0150 | 1.18 |
| Fe a | 0.6932 | 0.6450 | 0.4977 | 0.0122 | 0.0127 | 0.0240 | 0.0163 | 1.28 |
| Fe a | 0.0942 | 0.6153 | 0.9692 | 0.0098 | 0.0176 | 0.0228 | 0.0167 | 1.32 |
| Fe a | 0.5256 | 0.7186 | 0.9484 | 0.0127 | 0.0138 | 0.0185 | 0.0150 | 1.18 |
| Co a | 0.6461 | 0.6364 | 0.7224 | 0.0116 | 0.0120 | 0.0234 | 0.0157 | 1.24 |
| Co a | 0.7324 | 0.6569 | 0.2739 | 0.0115 | 0.0121 | 0.0230 | 0.0155 | 1.23 |
| Co a | 0.9787 | 0.9696 | 0.7223 | 0.0116 | 0.0121 | 0.0234 | 0.0157 | 1.24 |
| Co a | 0.0656 | 0.9907 | 0.2736 | 0.0116 | 0.0120 | 0.0233 | 0.0156 | 1.23 |
| Co a | 0.3992 | 0.3241 | 0.2737 | 0.0115 | 0.0121 | 0.0232 | 0.0156 | 1.23 |
| Zn a | 0.3619 | 0.3118 | 0.4975 | 0.0149 | 0.0153 | 0.0312 | 0.0205 | 1.62 |
| Zn a | 0.3123 | 0.3038 | 0.7223 | 0.0144 | 0.0150 | 0.0303 | 0.0199 | 1.57 |
| Zn a | 0.7643 | 0.7416 | 0.0626 | 0.0134 | 0.0175 | 0.0212 | 0.0174 | 1.37 |
| Zn a | 0.3863 | 0.4971 | 0.0496 | 0.0128 | 0.0146 | 0.0172 | 0.0149 | 1.17 |
| Zn a | 0.6204 | 0.1179 | 0.9624 | 0.0109 | 0.0145 | 0.0221 | 0.0158 | 1.25 |
| Br a | 0.4108 | 0.6584 | 0.2215 | 0.0128 | 0.0132 | 0.0180 | 0.0147 | 1.16 |
| Br a | 0.9663 | 0.6354 | 0.7749 | 0.0134 | 0.0135 | 0.0187 | 0.0152 | 1.20 |
| Br a | 0.9865 | 0.3057 | 0.6697 | 0.0129 | 0.0137 | 0.0177 | 0.0148 | 1.17 |
| Br a | 0.7228 | 0.3209 | 0.3256 | 0.0127 | 0.0132 | 0.0174 | 0.0144 | 1.14 |
| Br a | 0.6833 | 0.3107 | 0.5516 | 0.0134 | 0.0140 | 0.0182 | 0.0152 | 1.20 |
| Br a | 0.0391 | 0.3135 | 0.4435 | 0.0134 | 0.0140 | 0.0182 | 0.0152 | 1.20 |
| Br a | 0.8932 | 0.2824 | 0.9429 | 0.0134 | 0.0138 | 0.0234 | 0.0169 | 1.33 |
| Br a | 0.7924 | 0.3336 | 0.0760 | 0.0110 | 0.0162 | 0.0232 | 0.0168 | 1.33 |
| Br a | 0.7405 | 0.9949 | 0.2217 | 0.0125 | 0.0135 | 0.0179 | 0.0146 | 1.15 |
| Br a | 0.3005 | 0.9659 | 0.7743 | 0.0130 | 0.0136 | 0.0180 | 0.0149 | 1.18 |
| Br a | 0.3227 | 0.6409 | 0.6699 | 0.0129 | 0.0136 | 0.0181 | 0.0149 | 1.17 |
| Br a | 0.0563 | 0.6549 | 0.3253 | 0.0126 | 0.0131 | 0.0179 | 0.0145 | 1.15 |
| Br a | 0.0188 | 0.6416 | 0.5512 | 0.0136 | 0.0138 | 0.0182 | 0.0152 | 1.20 |
| Br a | 0.3733 | 0.6474 | 0.4434 | 0.0134 | 0.0140 | 0.0182 | 0.0152 | 1.20 |
| Br a | 0.2727 | 0.6319 | 0.8909 | 0.0162 | 0.0203 | 0.0327 | 0.0231 | 1.82 |
| Br a | 0.0864 | 0.6791 | 0.1127 | 0.0139 | 0.0157 | 0.0245 | 0.0180 | 1.42 |
| Br a | 0.0743 | 0.3253 | 0.2218 | 0.0127 | 0.0132 | 0.0180 | 0.0146 | 1.16 |
| Br a | 0.6391 | 0.3009 | 0.7748 | 0.0128 | 0.0137 | 0.0184 | 0.0150 | 1.18 |
| Br a | 0.6586 | 0.9697 | 0.6698 | 0.0132 | 0.0133 | 0.0182 | 0.0149 | 1.18 |
| Br a | 0.3893 | 0.9879 | 0.3254 | 0.0127 | 0.0131 | 0.0177 | 0.0145 | 1.14 |
| Br a | 0.3494 | 0.9773 | 0.5517 | 0.0134 | 0.0140 | 0.0182 | 0.0152 | 1.20 |
| Br a | 0.7040 | 0.9825 | 0.4438 | 0.0136 | 0.0138 | 0.0183 | 0.0152 | 1.20 |
| Br a | 0.5780 | 0.9743 | 0.8863 | 0.0148 | 0.0183 | 0.0486 | 0.0272 | 2.15 |
| Br a | 0.4070 | 0.0186 | 0.1029 | 0.0129 | 0.0182 | 0.0248 | 0.0187 | 1.47 |

| T (K) | Mean U of O | Mean U of Fe | Mean U of Co | Mean U of Zn | Mean U of Br |
| --- | --- | --- | --- | --- | --- |
| 0 | 0.0033 | 0.0025 | 0.0025 | 0.0026 | 0.0023 |
| 100 | 0.0058 | 0.0059 | 0.0058 | 0.0064 | 0.0058 |
| 200 | 0.0094 | 0.0107 | 0.0106 | 0.0120 | 0.0109 |
| 300 | 0.0132 | 0.0158 | 0.0156 | 0.0177 | 0.0162 |
| 400 | 0.0172 | 0.0210 | 0.0207 | 0.0235 | 0.0215 |
| 600 | 0.0252 | 0.0313 | 0.0309 | 0.0351 | 0.0321 |
| 900 | 0.0375 | 0.0469 | 0.0463 | 0.0525 | 0.0481 |

#### The strongest X-ray line, worked through

For 2 1 5, d = 2.8504 Å, so 2θ = 31.36° and sin θ/λ = 0.1754 per Å. Each element's sum is over its atoms in the calculated cell of 42, and holds their phases and thermal factors.

| Element | f (electrons) | Sum, real part | Imaginary part |
| --- | --- | --- | --- |
| O | 6.04 | −0.114 | 1.396 |
| Fe | 20.90 | −4.243 | −1.662 |
| Co | 21.96 | −4.764 | −0.306 |
| Zn | 25.17 | −3.206 | −0.120 |
| Br | 28.87 | −17.304 | −1.348 |

Adding f times each sum gives |F| = 778.0 electrons. The line's strength is |F|² times the number of equivalent reflections, 2, times the Lorentz and polarisation factor (1 + cos²2θ)/(sin²θ·cos θ) = 24.6. Neutrons have the same form without the factor 1 + cos²2θ.

#### Lines

From 2θ = 3.1° to 70°, 245 distinct reflections reach 1% of the strongest for X-rays or for neutrons. These are the 150 strongest. Reflections that overlap are listed apart.

| h k l | d (Å) | 2θ (°) | Equivalents | X-ray F (electrons) | X-ray strength (strongest = 100) | Neutron F (fm) | Neutron strength (strongest = 100) |
| --- | --- | --- | --- | --- | --- | --- | --- |
| 0 0 1 | 27.7141 | 3.19 | 2 | 15.6 | 4.2 | 16.4 | 45.7 |
| 0 0 2 | 13.8571 | 6.37 | 2 | 20.1 | 1.7 | 48.5 | 100.0 |
| 0 0 3 | 9.2380 | 9.57 | 2 | 82.9 | 13.2 | 24.1 | 10.9 |
| 0 0 4 | 6.9285 | 12.77 | 2 | 290.6 | 90.1 | 77.9 | 64.7 |
| 0 1 0 | 5.6372 | 15.71 | 2 | 30.9 | 0.7 | 17.3 | 2.1 |
| 1 0 1 | 5.5540 | 15.94 | 2 | 38.8 | 1.0 | 21.2 | 3.1 |
| 0 0 5 | 5.5428 | 15.98 | 2 | 240.9 | 39.2 | 31.0 | 6.6 |
| 1 0 3 | 4.8912 | 18.12 | 2 | 6.0 | 0.0 | 18.1 | 1.7 |
| 0 0 6 | 4.6190 | 19.20 | 2 | 114.6 | 6.1 | 12.9 | 0.8 |
| 0 1 −4 | 4.3566 | 20.37 | 2 | 67.1 | 1.8 | 4.3 | 0.1 |
| 0 0 7 | 3.9592 | 22.44 | 2 | 95.6 | 3.1 | 27.6 | 2.7 |
| 1 0 −6 | 3.5005 | 25.42 | 2 | 95.6 | 2.4 | 29.0 | 2.3 |
| 0 0 8 | 3.4643 | 25.69 | 2 | 154.7 | 6.0 | 23.1 | 1.5 |
| 1 0 7 | 3.3004 | 26.99 | 2 | 50.8 | 0.6 | 25.5 | 1.6 |
| 1 −1 0 | 3.2616 | 27.32 | 2 | 149.3 | 4.9 | 34.5 | 2.9 |
| 1 2 0 | 3.2326 | 27.57 | 2 | 195.3 | 8.3 | 47.0 | 5.3 |
| −1 1 1 | 3.2321 | 27.58 | 2 | 86.0 | 1.6 | 23.7 | 1.3 |
| 2 1 1 | 3.2214 | 27.67 | 2 | 88.4 | 1.7 | 15.1 | 0.5 |
| 1 2 −1 | 3.1991 | 27.87 | 2 | 153.5 | 5.0 | 47.7 | 5.3 |
| 1 0 −7 | 3.1774 | 28.06 | 2 | 125.5 | 3.3 | 41.1 | 3.9 |
| 1 2 2 | 3.1705 | 28.12 | 2 | 88.5 | 1.6 | 4.0 | 0.0 |
| 1 1 −7 | 3.1576 | 28.24 | 2 | 72.5 | 1.1 | 28.0 | 1.8 |
| 1 2 −2 | 3.1261 | 28.53 | 2 | 132.9 | 3.6 | 25.3 | 1.4 |
| 2 1 −2 | 3.1059 | 28.72 | 2 | 53.9 | 0.6 | 32.6 | 2.3 |
| 1 −1 3 | 3.0940 | 28.83 | 2 | 97.8 | 1.9 | 38.0 | 3.1 |
| 2 1 3 | 3.0932 | 28.84 | 2 | 99.3 | 1.9 | 6.8 | 0.1 |
| 1 2 3 | 3.0819 | 28.95 | 2 | 99.2 | 1.9 | 39.4 | 3.4 |
| 0 0 9 | 3.0793 | 28.97 | 2 | 336.7 | 22.2 | 92.0 | 18.3 |
| −1 1 3 | 3.0573 | 29.19 | 2 | 114.4 | 2.5 | 32.1 | 2.2 |
| 1 0 8 | 3.0039 | 29.72 | 2 | 106.1 | 2.1 | 26.3 | 1.4 |
| 2 1 4 | 2.9815 | 29.95 | 2 | 188.7 | 6.5 | 37.9 | 2.9 |
| 1 −1 4 | 2.9728 | 30.04 | 2 | 205.8 | 7.7 | 48.2 | 4.7 |
| 1 2 4 | 2.9659 | 30.11 | 2 | 167.3 | 5.0 | 35.9 | 2.6 |
| −1 1 4 | 2.9296 | 30.49 | 2 | 665.7 | 77.8 | 161.1 | 51.0 |
| 1 0 −8 | 2.8977 | 30.83 | 2 | 121.4 | 2.5 | 34.1 | 2.2 |
| 1 2 −4 | 2.8943 | 30.87 | 2 | 738.1 | 93.1 | 167.7 | 54.0 |
| 1 1 −8 | 2.8815 | 31.01 | 2 | 96.9 | 1.6 | 25.6 | 1.3 |
| 2 1 −4 | 2.8683 | 31.16 | 2 | 337.9 | 19.1 | 80.9 | 12.4 |
| 2 1 5 | 2.8504 | 31.36 | 2 | 778.0 | 100.0 | 189.3 | 66.8 |
| 1 −1 5 | 2.8346 | 31.54 | 2 | 308.0 | 15.5 | 75.9 | 10.6 |
| 1 2 5 | 2.8319 | 31.57 | 2 | 317.8 | 16.4 | 80.1 | 11.8 |
| −1 1 5 | 2.7879 | 32.08 | 2 | 402.1 | 25.4 | 88.1 | 13.8 |
| 0 0 10 | 2.7714 | 32.28 | 2 | 106.5 | 1.8 | 10.7 | 0.2 |
| 2 2 −1 | 2.7595 | 32.42 | 2 | 65.9 | 0.7 | 32.0 | 1.8 |
| 1 2 −5 | 2.7544 | 32.48 | 2 | 241.4 | 8.9 | 65.2 | 7.4 |
| 1 0 9 | 2.7479 | 32.56 | 2 | 121.4 | 2.2 | 35.3 | 2.2 |
| 2 2 3 | 2.7035 | 33.11 | 2 | 70.6 | 0.7 | 37.3 | 2.3 |
| 0 2 −3 | 2.6902 | 33.28 | 2 | 68.4 | 0.7 | 34.5 | 2.0 |
| 1 −1 6 | 2.6885 | 33.30 | 2 | 140.8 | 2.9 | 49.6 | 4.1 |
| 2 0 −3 | 2.6598 | 33.67 | 2 | 93.0 | 1.2 | 36.0 | 2.1 |
| 1 0 −9 | 2.6561 | 33.72 | 2 | 97.3 | 1.3 | 32.0 | 1.7 |
| −1 1 6 | 2.6408 | 33.92 | 2 | 115.9 | 1.9 | 21.2 | 0.7 |
| 2 2 4 | 2.6288 | 34.08 | 2 | 114.3 | 1.8 | 39.7 | 2.5 |
| 2 1 −6 | 2.5832 | 34.70 | 2 | 63.5 | 0.5 | 42.7 | 2.8 |
| 2 0 −4 | 2.5691 | 34.89 | 2 | 99.2 | 1.3 | 38.5 | 2.3 |
| 1 −1 7 | 2.5412 | 35.29 | 2 | 127.1 | 2.1 | 33.2 | 1.6 |
| 2 2 5 | 2.5384 | 35.33 | 2 | 117.8 | 1.8 | 44.8 | 3.0 |
| 1 0 10 | 2.5266 | 35.50 | 2 | 128.2 | 2.1 | 31.2 | 1.4 |
| 0 0 11 | 2.5195 | 35.61 | 2 | 124.5 | 1.9 | 42.6 | 2.7 |
| 2 0 −5 | 2.4674 | 36.38 | 2 | 119.6 | 1.7 | 36.7 | 1.9 |
| 2 2 −5 | 2.4435 | 36.75 | 2 | 119.2 | 1.7 | 31.6 | 1.4 |
| 2 2 6 | 2.4377 | 36.84 | 2 | 119.2 | 1.7 | 39.0 | 2.1 |
| 1 −1 8 | 2.3975 | 37.48 | 2 | 145.1 | 2.4 | 46.7 | 2.9 |
| 2 0 −6 | 2.3596 | 38.11 | 2 | 131.6 | 1.9 | 48.4 | 3.0 |
| −1 1 8 | 2.3525 | 38.23 | 2 | 268.5 | 7.7 | 77.6 | 7.8 |
| 1 1 11 | 2.3378 | 38.48 | 2 | 84.4 | 0.8 | 37.0 | 1.7 |
| 2 2 −6 | 2.3374 | 38.48 | 2 | 125.4 | 1.7 | 29.1 | 1.1 |
| 2 2 7 | 2.3314 | 38.59 | 2 | 81.8 | 0.7 | 39.8 | 2.0 |
| 1 2 −8 | 2.3267 | 38.67 | 2 | 366.4 | 14.0 | 87.3 | 9.6 |
| 2 1 −8 | 2.3028 | 39.08 | 2 | 303.1 | 9.4 | 81.7 | 8.3 |
| 2 1 9 | 2.2854 | 39.40 | 2 | 479.1 | 23.0 | 125.0 | 19.1 |
| 1 2 9 | 2.2660 | 39.75 | 2 | 351.4 | 12.1 | 84.2 | 8.5 |
| 1 −1 9 | 2.2606 | 39.84 | 2 | 369.0 | 13.3 | 89.2 | 9.6 |
| 2 0 −7 | 2.2498 | 40.05 | 2 | 132.8 | 1.7 | 38.0 | 1.7 |
| −1 1 9 | 2.2181 | 40.64 | 2 | 494.3 | 22.9 | 115.3 | 15.4 |
| 1 2 −9 | 2.1950 | 41.09 | 2 | 452.7 | 18.7 | 117.7 | 15.7 |
| 2 1 −9 | 2.1727 | 41.53 | 2 | 278.5 | 6.9 | 66.6 | 4.9 |
| 2 1 10 | 2.1563 | 41.86 | 2 | 344.5 | 10.4 | 82.0 | 7.4 |
| 1 2 10 | 2.1379 | 42.24 | 2 | 202.4 | 3.5 | 56.3 | 3.4 |
| 1 −1 10 | 2.1320 | 42.36 | 2 | 195.1 | 3.2 | 64.4 | 4.5 |
| 2 1 11 | 2.0358 | 44.47 | 2 | 150.4 | 1.7 | 18.2 | 0.3 |
| 0 3 0 | 1.8791 | 48.40 | 2 | 658.3 | 27.4 | 176.2 | 26.5 |
| 0 3 1 | 1.8757 | 48.49 | 2 | 292.1 | 5.4 | 84.0 | 6.0 |
| 3 0 1 | 1.8750 | 48.51 | 2 | 600.4 | 22.6 | 161.5 | 22.2 |
| 3 0 0 | 1.8742 | 48.54 | 2 | 441.1 | 12.2 | 117.5 | 11.7 |
| 0 3 −1 | 1.8738 | 48.55 | 2 | 104.2 | 0.7 | 43.9 | 1.6 |
| 0 3 2 | 1.8639 | 48.82 | 2 | 169.0 | 1.8 | 29.1 | 0.7 |
| 3 3 1 | 1.8594 | 48.95 | 2 | 653.0 | 26.3 | 166.0 | 23.1 |
| 3 3 0 | 1.8577 | 49.00 | 2 | 319.0 | 6.2 | 98.5 | 8.1 |
| 1 3 −7 | 1.8519 | 49.16 | 2 | 95.9 | 0.6 | 46.3 | 1.8 |
| 2 0 −11 | 1.8397 | 49.51 | 2 | 88.0 | 0.5 | 45.5 | 1.7 |
| 2 1 −12 | 1.8341 | 49.67 | 2 | 180.6 | 1.9 | 60.9 | 3.0 |
| 3 2 −7 | 1.8222 | 50.01 | 2 | 119.1 | 0.8 | 48.2 | 1.9 |
| 3 3 4 | 1.8160 | 50.20 | 2 | 124.3 | 0.9 | 51.5 | 2.1 |
| 0 3 −4 | 1.8101 | 50.37 | 2 | 173.3 | 1.7 | 46.6 | 1.7 |
| 1 2 13 | 1.8063 | 50.48 | 2 | 339.5 | 6.6 | 89.2 | 6.3 |
| 1 −1 13 | 1.8002 | 50.67 | 2 | 402.7 | 9.2 | 102.9 | 8.4 |
| 3 0 5 | 1.7975 | 50.75 | 2 | 240.8 | 3.3 | 54.1 | 2.3 |
| 3 0 −4 | 1.7910 | 50.95 | 2 | 261.3 | 3.8 | 65.3 | 3.3 |
| 1 3 −8 | 1.7905 | 50.96 | 2 | 137.5 | 1.1 | 50.7 | 2.0 |
| 0 3 5 | 1.7837 | 51.17 | 2 | 230.1 | 2.9 | 63.6 | 3.1 |
| 0 3 −5 | 1.7755 | 51.42 | 2 | 155.6 | 1.3 | 48.5 | 1.8 |
| 3 3 −4 | 1.7734 | 51.49 | 2 | 218.5 | 2.6 | 67.7 | 3.5 |
| −1 1 13 | 1.7691 | 51.62 | 2 | 200.2 | 2.2 | 61.2 | 2.9 |
| 1 2 −13 | 1.7542 | 52.10 | 2 | 154.6 | 1.3 | 47.0 | 1.7 |
| 3 3 6 | 1.7525 | 52.15 | 2 | 218.0 | 2.5 | 71.0 | 3.8 |
| 2 1 −13 | 1.7383 | 52.61 | 2 | 600.7 | 18.9 | 164.4 | 20.1 |
| 1 3 −9 | 1.7281 | 52.94 | 2 | 135.5 | 0.9 | 57.4 | 2.4 |
| 3 3 7 | 1.7133 | 53.44 | 2 | 182.2 | 1.7 | 40.4 | 1.2 |
| 1 2 14 | 1.7127 | 53.46 | 2 | 542.1 | 14.8 | 157.5 | 18.0 |
| 1 −1 14 | 1.7067 | 53.66 | 2 | 513.2 | 13.2 | 151.3 | 16.5 |
| 0 2 13 | 1.7065 | 53.67 | 2 | 102.4 | 0.5 | 47.1 | 1.6 |
| 3 0 8 | 1.6769 | 54.69 | 2 | 83.1 | 0.3 | 51.2 | 1.8 |
| 3 3 8 | 1.6705 | 54.92 | 2 | 155.9 | 1.2 | 68.0 | 3.2 |
| 2 0 −13 | 1.6666 | 55.06 | 2 | 107.7 | 0.5 | 47.9 | 1.6 |
| 1 3 −10 | 1.6657 | 55.09 | 2 | 133.1 | 0.8 | 51.6 | 1.8 |
| 3 0 9 | 1.6304 | 56.39 | 2 | 239.4 | 2.6 | 85.1 | 4.8 |
| 0 0 17 | 1.6302 | 56.39 | 2 | 206.4 | 1.9 | 60.6 | 2.4 |
| 0 2 14 | 1.6258 | 56.56 | 2 | 120.9 | 0.6 | 50.2 | 1.7 |
| 3 3 9 | 1.6251 | 56.59 | 2 | 247.1 | 2.7 | 78.5 | 4.1 |
| 2 −2 2 | 1.6232 | 56.66 | 2 | 132.9 | 0.8 | 65.0 | 2.8 |
| 3 0 −8 | 1.6213 | 56.73 | 2 | 242.1 | 2.6 | 71.8 | 3.4 |
| 2 4 1 | 1.6165 | 56.92 | 2 | 148.2 | 1.0 | 62.5 | 2.6 |
| 2 4 2 | 1.6113 | 57.12 | 2 | 125.7 | 0.7 | 61.7 | 2.5 |
| 0 3 9 | 1.6094 | 57.19 | 2 | 305.0 | 4.0 | 82.1 | 4.4 |
| 3 3 −8 | 1.6057 | 57.33 | 2 | 263.5 | 3.0 | 74.4 | 3.6 |
| 1 3 −11 | 1.6042 | 57.39 | 2 | 104.5 | 0.5 | 55.1 | 2.0 |
| 2 4 −2 | 1.5995 | 57.58 | 2 | 92.7 | 0.4 | 56.0 | 2.0 |
| 0 3 −9 | 1.5986 | 57.61 | 2 | 276.9 | 3.3 | 84.7 | 4.6 |
| 2 −2 4 | 1.5942 | 57.79 | 2 | 333.3 | 4.7 | 108.7 | 7.6 |
| 2 4 4 | 1.5852 | 58.15 | 2 | 130.3 | 0.7 | 58.3 | 2.2 |
| −2 2 4 | 1.5807 | 58.33 | 2 | 241.5 | 2.4 | 54.5 | 1.9 |
| 4 2 −3 | 1.5747 | 58.57 | 2 | 398.0 | 6.5 | 123.3 | 9.5 |
| 2 −2 5 | 1.5726 | 58.66 | 2 | 440.8 | 7.9 | 116.8 | 8.5 |
| 4 2 5 | 1.5694 | 58.79 | 2 | 213.9 | 1.9 | 64.4 | 2.6 |
| 2 4 5 | 1.5651 | 58.97 | 2 | 534.3 | 11.5 | 154.2 | 14.8 |
| 2 4 −4 | 1.5630 | 59.05 | 2 | 263.8 | 2.8 | 77.7 | 3.7 |
| 4 2 −4 | 1.5529 | 59.48 | 2 | 393.1 | 6.1 | 112.4 | 7.7 |
| 0 2 15 | 1.5506 | 59.57 | 2 | 105.8 | 0.4 | 55.1 | 1.9 |
| 2 4 6 | 1.5410 | 59.98 | 2 | 138.8 | 0.7 | 51.8 | 1.6 |
| 0 0 18 | 1.5397 | 60.04 | 2 | 543.2 | 11.4 | 165.5 | 16.6 |
| −2 2 6 | 1.5287 | 60.52 | 2 | 67.1 | 0.2 | 59.8 | 2.1 |
| −2 2 8 | 1.4648 | 63.45 | 2 | 210.5 | 1.5 | 86.8 | 4.2 |
| 2 −2 9 | 1.4526 | 64.05 | 2 | 416.1 | 5.8 | 115.0 | 7.3 |
| 2 4 9 | 1.4503 | 64.17 | 2 | 323.2 | 3.5 | 97.5 | 5.2 |
| 2 4 −8 | 1.4471 | 64.32 | 2 | 257.0 | 2.2 | 76.0 | 3.2 |
| 4 2 −8 | 1.4341 | 64.98 | 2 | 435.2 | 6.2 | 135.0 | 9.8 |
| 4 2 10 | 1.4252 | 65.43 | 2 | 276.2 | 2.4 | 87.5 | 4.1 |
| 2 −2 10 | 1.4173 | 65.84 | 2 | 159.9 | 0.8 | 60.3 | 1.9 |
| 2 4 10 | 1.4160 | 65.91 | 2 | 287.8 | 2.6 | 88.2 | 4.1 |

### Limits

As a test, six supercells were drawn from the harmonic phonons' own distribution of displacements, with zero-point motion. This is the rms force that the harmonic constants miss in them, as a share of the whole, at the first of 100, 300 and 600 K where it passes 40%. A large share need not shift an element's mean frequency much.

| T (K) | All atoms of ordering F3-1 | O | Fe | Co | Zn | Br |
| --- | --- | --- | --- | --- | --- | --- |
| 600 | 41% | 33% | 46% | 44% | 41% | 40% |

| T (K) | All atoms of ordering F3-709 | O | Fe | Co | Zn | Br |
| --- | --- | --- | --- | --- | --- | --- |
| 600 | 44% | 35% | 45% | 47% | 48% | 43% |

Texture, absorption, anomalous scattering and diffuse scattering are left out. Each ordering is periodic, so lines that come only from its order would be weaker, broader or absent in a disordered sample. The neutron pattern is the nuclei's alone, with no magnetic lines. In ordering F3-1 41% of the rms force at 600 K isn't harmonic, so its values at that temperature and above are rough. In ordering F3-709 44% of the rms force at 600 K isn't harmonic, so its values at that temperature and above are rough. No separate long-range electric term is added to the phonons, so the splitting of longitudinal from transverse optical modes is missing at Γ and rough near it. Fluorescence from Co and Fe would raise the background at this wavelength (copper Kα₁).

## Local structure and the atoms' vibrations of polymorph F3

The phonons here are calculated in the learned interatomic potential that was used for the structure search.

Total scattering and X-ray absorption fine structure see distances between atoms, blurred by vibration. Neighbours tend to move together, so the blur is less than their separate motions would give. For two atoms joined by the unit vector d, the mean square relative displacement is σ² = d·U₁·d + d·U₂·d − 2⟨(d·u₁)(d·u₂)⟩, where U is an atom's own mean square displacement and the last term is summed over all the phonons with their phases.

Polymorph F3 is an ensemble of orderings. This covers ordering F3-1 (P1, 42 atoms) and ordering F3-709 (P1, 42 atoms), which stand for 83% and 16% of its weight at 300 K, each for itself and for any uncalculated orderings that are assigned to it.

### Ordering F3-1

The phonons are the learned potential's, from a supercell of 378 atoms and a mesh of 12×12×2 wave vectors. Distances are those of its static structure, with no thermal expansion.

#### Near contacts

Each row is a set of contacts that symmetry makes equal, in the first shell of its two elements. Two elements are listed if their shortest distance is within 1.25 times the larger of their nearest-neighbour distances. A shell ends at the widest gap in their distances that begins within 1.35 times the shortest. σ² is in Å². The last column is the share of the two atoms' separate motion at 300 K that their moving together removes.

| Pair | Length (Å) | In the primitive cell | σ² at 20 K | σ² at 100 K | σ² at 200 K | σ² at 300 K | σ² at 450 K | σ² at 600 K | Correlation |
| --- | --- | --- | --- | --- | --- | --- | --- | --- | --- |
| Fe–O | 1.954 | 1 | 0.0029 | 0.0029 | 0.0032 | 0.0038 | 0.0049 | 0.0062 | 85% |
| Fe–O | 1.979 | 1 | 0.0030 | 0.0031 | 0.0035 | 0.0042 | 0.0054 | 0.0069 | 79% |
| Fe–O | 1.982 | 1 | 0.0030 | 0.0031 | 0.0036 | 0.0044 | 0.0057 | 0.0073 | 79% |
| Fe–O | 2.251 | 1 | 0.0052 | 0.0063 | 0.0092 | 0.0127 | 0.0182 | 0.0238 | 56% |
| Zn–O | 1.918 | 1 | 0.0026 | 0.0027 | 0.0030 | 0.0035 | 0.0044 | 0.0055 | 89% |
| Zn–O | 1.926 | 1 | 0.0026 | 0.0027 | 0.0030 | 0.0034 | 0.0044 | 0.0055 | 83% |
| Zn–O | 1.967 | 1 | 0.0030 | 0.0031 | 0.0035 | 0.0042 | 0.0055 | 0.0069 | 83% |
| Zn–O | 1.969 | 1 | 0.0030 | 0.0031 | 0.0036 | 0.0043 | 0.0057 | 0.0072 | 84% |
| Zn–O | 2.009 | 1 | 0.0033 | 0.0035 | 0.0043 | 0.0053 | 0.0072 | 0.0092 | 81% |
| Zn–O | 2.034 | 1 | 0.0035 | 0.0038 | 0.0049 | 0.0062 | 0.0085 | 0.0110 | 79% |
| Zn–O | 2.038 | 1 | 0.0035 | 0.0038 | 0.0047 | 0.0059 | 0.0081 | 0.0104 | 76% |
| Zn–O | 2.128 | 1 | 0.0044 | 0.0051 | 0.0071 | 0.0095 | 0.0134 | 0.0175 | 64% |
| Fe–Br | 2.467 | 1 | 0.0023 | 0.0026 | 0.0037 | 0.0050 | 0.0072 | 0.0094 | 83% |
| Fe–Br | 2.563 | 1 | 0.0028 | 0.0034 | 0.0052 | 0.0073 | 0.0107 | 0.0141 | 73% |
| Fe–Br | 2.605 | 1 | 0.0031 | 0.0040 | 0.0064 | 0.0091 | 0.0134 | 0.0176 | 70% |
| Fe–Br | 2.607 | 1 | 0.0031 | 0.0040 | 0.0063 | 0.0089 | 0.0130 | 0.0172 | 76% |
| Fe–Br | 2.607 | 1 | 0.0031 | 0.0040 | 0.0065 | 0.0092 | 0.0134 | 0.0178 | 70% |
| Fe–Br | 2.607 | 1 | 0.0031 | 0.0040 | 0.0064 | 0.0092 | 0.0134 | 0.0177 | 70% |
| Fe–Br | 2.608 | 1 | 0.0031 | 0.0040 | 0.0065 | 0.0092 | 0.0134 | 0.0178 | 70% |
| Fe–Br | 2.608 | 1 | 0.0031 | 0.0040 | 0.0065 | 0.0092 | 0.0134 | 0.0178 | 70% |
| Fe–Br | 2.609 | 1 | 0.0031 | 0.0041 | 0.0065 | 0.0093 | 0.0136 | 0.0179 | 70% |
| Fe–Br | 2.610 | 1 | 0.0031 | 0.0041 | 0.0065 | 0.0092 | 0.0135 | 0.0179 | 69% |
| Fe–Br | 2.610 | 1 | 0.0031 | 0.0041 | 0.0065 | 0.0093 | 0.0136 | 0.0179 | 69% |
| Fe–Br | 2.611 | 1 | 0.0032 | 0.0041 | 0.0066 | 0.0093 | 0.0137 | 0.0181 | 70% |
| Fe–Br | 2.611 | 1 | 0.0032 | 0.0041 | 0.0065 | 0.0093 | 0.0136 | 0.0180 | 70% |
| Fe–Br | 2.611 | 1 | 0.0031 | 0.0041 | 0.0065 | 0.0093 | 0.0136 | 0.0180 | 69% |
| Fe–Br | 2.614 | 1 | 0.0032 | 0.0042 | 0.0067 | 0.0095 | 0.0139 | 0.0184 | 70% |
| Fe–Br | 2.614 | 1 | 0.0032 | 0.0041 | 0.0066 | 0.0094 | 0.0138 | 0.0182 | 70% |
| Fe–Br | 2.614 | 1 | 0.0032 | 0.0041 | 0.0066 | 0.0094 | 0.0138 | 0.0182 | 69% |
| Fe–Br | 2.616 | 1 | 0.0032 | 0.0042 | 0.0067 | 0.0095 | 0.0140 | 0.0185 | 70% |
| Fe–Br | 2.616 | 1 | 0.0032 | 0.0042 | 0.0068 | 0.0097 | 0.0142 | 0.0188 | 70% |
| Fe–Br | 2.616 | 1 | 0.0032 | 0.0041 | 0.0066 | 0.0095 | 0.0139 | 0.0183 | 69% |
| Fe–Br | 2.621 | 1 | 0.0033 | 0.0043 | 0.0069 | 0.0098 | 0.0144 | 0.0191 | 70% |
| Fe–Br | 2.682 | 1 | 0.0035 | 0.0049 | 0.0082 | 0.0118 | 0.0174 | 0.0230 | 60% |
| Fe–Br | 2.715 | 1 | 0.0040 | 0.0059 | 0.0100 | 0.0145 | 0.0215 | 0.0284 | 59% |
| Fe–Br | 2.776 | 1 | 0.0043 | 0.0068 | 0.0119 | 0.0173 | 0.0257 | 0.0341 | 54% |
| Co–Br | 2.581 | 1 | 0.0031 | 0.0039 | 0.0063 | 0.0089 | 0.0130 | 0.0172 | 69% |
| Co–Br | 2.582 | 1 | 0.0031 | 0.0040 | 0.0065 | 0.0092 | 0.0135 | 0.0178 | 69% |
| Co–Br | 2.582 | 1 | 0.0031 | 0.0039 | 0.0063 | 0.0090 | 0.0132 | 0.0174 | 69% |
| Co–Br | 2.582 | 1 | 0.0031 | 0.0040 | 0.0063 | 0.0090 | 0.0132 | 0.0174 | 69% |
| Co–Br | 2.583 | 1 | 0.0031 | 0.0040 | 0.0063 | 0.0090 | 0.0132 | 0.0175 | 69% |
| Co–Br | 2.583 | 1 | 0.0031 | 0.0040 | 0.0064 | 0.0091 | 0.0133 | 0.0175 | 69% |
| Co–Br | 2.583 | 1 | 0.0031 | 0.0039 | 0.0063 | 0.0090 | 0.0132 | 0.0174 | 68% |
| Co–Br | 2.584 | 1 | 0.0031 | 0.0040 | 0.0064 | 0.0092 | 0.0134 | 0.0177 | 69% |
| Co–Br | 2.584 | 1 | 0.0031 | 0.0040 | 0.0064 | 0.0092 | 0.0134 | 0.0177 | 69% |
| Co–Br | 2.585 | 1 | 0.0031 | 0.0041 | 0.0066 | 0.0094 | 0.0137 | 0.0181 | 69% |
| Co–Br | 2.585 | 1 | 0.0031 | 0.0041 | 0.0065 | 0.0093 | 0.0137 | 0.0181 | 69% |
| Co–Br | 2.586 | 1 | 0.0032 | 0.0041 | 0.0066 | 0.0095 | 0.0139 | 0.0184 | 69% |
| Co–Br | 2.586 | 1 | 0.0031 | 0.0040 | 0.0064 | 0.0091 | 0.0133 | 0.0176 | 69% |
| Co–Br | 2.586 | 1 | 0.0031 | 0.0040 | 0.0064 | 0.0092 | 0.0134 | 0.0178 | 68% |
| Co–Br | 2.587 | 1 | 0.0031 | 0.0041 | 0.0066 | 0.0094 | 0.0138 | 0.0182 | 68% |
| Co–Br | 2.587 | 1 | 0.0031 | 0.0041 | 0.0066 | 0.0094 | 0.0138 | 0.0183 | 68% |
| Co–Br | 2.587 | 1 | 0.0031 | 0.0040 | 0.0064 | 0.0092 | 0.0134 | 0.0178 | 68% |
| Co–Br | 2.587 | 1 | 0.0031 | 0.0040 | 0.0065 | 0.0092 | 0.0135 | 0.0179 | 69% |
| Co–Br | 2.588 | 1 | 0.0031 | 0.0041 | 0.0066 | 0.0094 | 0.0138 | 0.0183 | 68% |
| Co–Br | 2.588 | 1 | 0.0031 | 0.0040 | 0.0065 | 0.0093 | 0.0136 | 0.0180 | 69% |
| Co–Br | 2.590 | 1 | 0.0032 | 0.0042 | 0.0068 | 0.0097 | 0.0143 | 0.0189 | 69% |
| Co–Br | 2.590 | 1 | 0.0031 | 0.0041 | 0.0066 | 0.0094 | 0.0138 | 0.0182 | 69% |
| Co–Br | 2.591 | 1 | 0.0032 | 0.0042 | 0.0068 | 0.0097 | 0.0143 | 0.0188 | 69% |
| Co–Br | 2.591 | 1 | 0.0032 | 0.0042 | 0.0067 | 0.0096 | 0.0141 | 0.0186 | 68% |
| Co–Br | 2.593 | 1 | 0.0032 | 0.0042 | 0.0068 | 0.0098 | 0.0143 | 0.0190 | 69% |
| Co–Br | 2.593 | 1 | 0.0032 | 0.0042 | 0.0068 | 0.0097 | 0.0142 | 0.0188 | 68% |
| Co–Br | 2.593 | 1 | 0.0032 | 0.0041 | 0.0066 | 0.0095 | 0.0139 | 0.0184 | 68% |
| Co–Br | 2.596 | 1 | 0.0032 | 0.0042 | 0.0068 | 0.0097 | 0.0142 | 0.0188 | 68% |
| Co–Br | 2.597 | 1 | 0.0032 | 0.0042 | 0.0068 | 0.0097 | 0.0143 | 0.0189 | 68% |
| Co–Br | 2.600 | 1 | 0.0032 | 0.0043 | 0.0069 | 0.0099 | 0.0145 | 0.0192 | 68% |
| Zn–Br | 2.345 | 1 | 0.0019 | 0.0020 | 0.0028 | 0.0037 | 0.0053 | 0.0069 | 88% |
| Zn–Br | 2.356 | 1 | 0.0019 | 0.0021 | 0.0029 | 0.0039 | 0.0055 | 0.0072 | 86% |
| Zn–Br | 2.391 | 1 | 0.0021 | 0.0023 | 0.0033 | 0.0045 | 0.0064 | 0.0084 | 87% |
| Zn–Br | 2.394 | 1 | 0.0021 | 0.0023 | 0.0033 | 0.0044 | 0.0064 | 0.0083 | 84% |
| Zn–Br | 2.396 | 1 | 0.0021 | 0.0024 | 0.0034 | 0.0046 | 0.0066 | 0.0087 | 85% |
| Zn–Br | 2.426 | 1 | 0.0022 | 0.0026 | 0.0037 | 0.0051 | 0.0074 | 0.0097 | 78% |
| Zn–Br | 2.473 | 1 | 0.0026 | 0.0031 | 0.0047 | 0.0066 | 0.0095 | 0.0126 | 75% |
| Zn–Br | 2.598 | 1 | 0.0036 | 0.0052 | 0.0089 | 0.0129 | 0.0191 | 0.0253 | 63% |
| Zn–Br | 2.599 | 1 | 0.0036 | 0.0052 | 0.0090 | 0.0130 | 0.0191 | 0.0254 | 63% |
| Zn–Br | 2.599 | 1 | 0.0036 | 0.0052 | 0.0090 | 0.0130 | 0.0191 | 0.0254 | 63% |
| Zn–Br | 2.602 | 1 | 0.0036 | 0.0053 | 0.0091 | 0.0132 | 0.0195 | 0.0258 | 62% |
| Zn–Br | 2.605 | 1 | 0.0036 | 0.0054 | 0.0093 | 0.0135 | 0.0199 | 0.0264 | 62% |
| Zn–Br | 2.607 | 1 | 0.0037 | 0.0054 | 0.0093 | 0.0136 | 0.0200 | 0.0265 | 62% |
| Zn–Br | 2.609 | 1 | 0.0038 | 0.0055 | 0.0094 | 0.0136 | 0.0201 | 0.0267 | 63% |

Where a shell is narrow, a measurement sees its thermal σ² and the static variance of its lengths added together. By kind, and split at any gap of over 0.2 Å, these are:

| Pair | Contacts in the primitive cell | Mean length (Å) | Static variance (Å²) | Thermal σ² at 20 K (Å²) | At 300 K | Range of lengths (Å) | Range of σ² at 300 K |
| --- | --- | --- | --- | --- | --- | --- | --- |
| Fe–O from 1.95 Å | 3 | 1.972 | 0.0002 | 0.0029 | 0.0041 | 1.954 to 1.982 | 0.0038 to 0.0044 |
| Fe–O from 2.25 Å | 1 | 2.251 | 0.0000 | 0.0052 | 0.0127 | 2.251 to 2.251 | 0.0127 to 0.0127 |
| Zn–O | 8 | 1.999 | 0.0042 | 0.0032 | 0.0053 | 1.918 to 2.128 | 0.0034 to 0.0095 |
| Fe–Br | 24 | 2.617 | 0.0027 | 0.0032 | 0.0097 | 2.467 to 2.776 | 0.0050 to 0.0173 |
| Co–Br | 30 | 2.588 | 0.0000 | 0.0031 | 0.0094 | 2.581 to 2.600 | 0.0089 to 0.0099 |
| Zn–Br | 14 | 2.500 | 0.0113 | 0.0029 | 0.0090 | 2.345 to 2.609 | 0.0037 to 0.0136 |

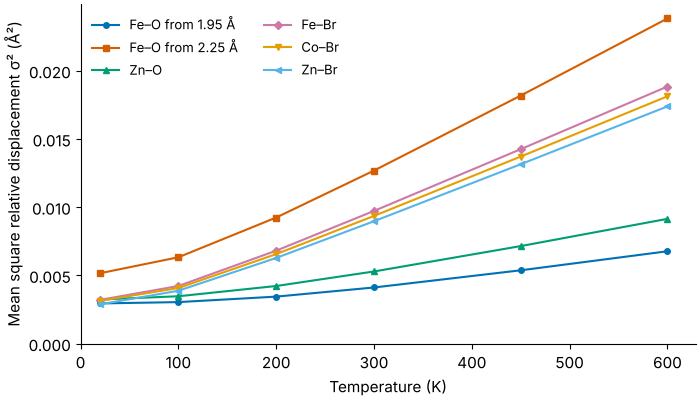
The mean σ² of each kind of near contact in ordering F3-1. A stiff bond has a small value that rises slowly.

#### Pair distribution

Every pair within 13.5 Å adds a Gaussian of variance σ² at its distance. With ρᵢⱼ(r) the pairs of two elements per Å and per atom, each counted from both of its atoms, ρ the atoms per Å³ and w an element's weight, G(r) = Σ wᵢ·wⱼ·ρᵢⱼ(r)/(⟨w⟩²·r) − 4πr·ρ. Here ρ = 1/23.677. For X-rays w is taken as the atomic number, and for neutrons it is the natural element's scattering length in pymatgen's table. At 300 K, in 1/Å²:

| r (Å) | X-rays | neutrons |
| --- | --- | --- |
| 1.20 | −0.64 | −0.64 |
| 1.30 | −0.69 | −0.69 |
| 1.40 | −0.74 | −0.74 |
| 1.50 | −0.80 | −0.80 |
| 1.60 | −0.85 | −0.85 |
| 1.70 | −0.90 | −0.90 |
| 1.80 | −0.94 | −0.89 |
| 1.90 | −0.80 | −0.18 |
| 2.00 | −0.77 | 0.11 |
| 2.10 | −1.00 | −0.71 |
| 2.20 | −1.10 | −0.97 |
| 2.30 | −0.72 | −0.71 |
| 2.40 | 0.26 | 0.05 |
| 2.50 | 1.87 | 1.39 |
| 2.60 | 3.06 | 2.57 |
| 2.70 | 1.16 | 1.08 |
| 2.80 | −0.75 | −0.65 |
| 2.90 | −1.32 | −1.19 |
| 3.00 | −1.38 | −1.22 |
| 3.10 | −1.24 | −0.98 |
| 3.20 | −1.10 | −0.74 |
| 3.30 | −1.07 | −0.67 |
| 3.40 | −0.72 | −0.34 |
| 3.50 | 0.85 | 1.03 |
| 3.60 | 3.43 | 3.25 |
| 3.70 | 4.76 | 4.37 |
| 3.80 | 3.54 | 3.27 |
| 3.90 | 1.36 | 1.30 |
| 4.00 | −0.21 | −0.14 |
| 4.10 | −1.07 | −0.93 |
| 4.20 | −1.44 | −1.29 |
| 4.30 | −1.29 | −1.21 |
| 4.40 | −0.65 | −0.70 |
| 4.50 | −0.08 | −0.25 |
| 4.60 | −0.28 | −0.42 |
| 4.70 | −1.03 | −1.02 |
| 4.80 | −1.58 | −1.49 |
| 4.90 | −1.60 | −1.53 |
| 5.00 | −1.14 | −1.07 |
| 5.10 | −0.36 | −0.28 |
| 5.20 | 0.15 | 0.23 |
| 5.30 | −0.08 | 0.03 |
| 5.40 | −0.66 | −0.48 |
| 5.50 | −1.15 | −0.91 |
| 5.60 | −1.26 | −1.02 |
| 5.70 | −0.59 | −0.49 |
| 5.80 | 0.59 | 0.41 |
| 5.90 | 1.09 | 0.74 |
| 6.00 | 0.46 | 0.18 |
| 6.10 | −0.19 | −0.31 |
| 6.20 | 0.29 | 0.27 |
| 6.30 | 2.00 | 2.00 |
| 6.40 | 3.53 | 3.53 |
| 6.50 | 3.16 | 3.13 |
| 6.60 | 1.17 | 1.12 |
| 6.70 | −0.77 | −0.75 |
| 6.80 | −1.76 | −1.64 |
| 6.90 | −1.92 | −1.72 |
| 7.00 | −1.53 | −1.31 |
| 7.10 | −0.87 | −0.69 |
| 7.20 | −0.09 | −0.03 |
| 7.30 | 0.65 | 0.58 |
| 7.40 | 1.00 | 0.84 |
| 7.50 | 0.55 | 0.42 |
| 7.60 | −0.29 | −0.32 |
| 7.70 | −0.55 | −0.54 |
| 7.80 | −0.08 | −0.13 |
| 7.90 | 0.19 | 0.13 |
| 8.00 | −0.25 | −0.21 |

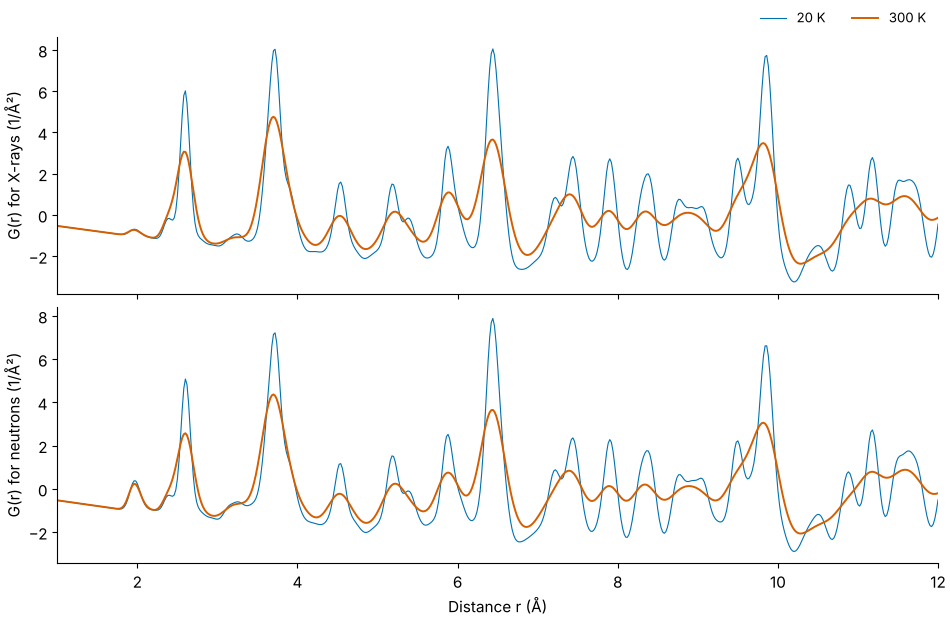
The reduced pair distribution function of ordering F3-1 at 20 and 300 K, weighted for X-rays and for neutrons. The peaks' widths come from harmonic vibration alone, with no instrument's blur.

#### Kinetic energies and isotopes

An atom's kinetic energy K is half of its share of every mode's energy, and its mean force constant is its mass times its mean square angular frequency. K exceeds the classical 3kT/2 by an amount that, when hot, goes as the force constant over the mass, so among one element's sites the stiffest draws the heavy isotopes most. Modes too soft to count elsewhere are given their classical energy here. For a nominal isotope one unit heavier than the element's mean mass m, whether or not it has one, ln β = (K/kT − 3/2)/(m + 1), to first order in the mass. For the first site below at 300 K that is (52.614/25.852 − 1.5)/(16.00 + 1) = 31.48×10⁻³. Between two phases at equilibrium the difference of their 1000 ln β is the vibrational part of the fractionation, per thousand. In the heaviest elements the nucleus's size matters more.

| Element | Atoms | Nearest neighbour (Å) | K at 20 K (meV) | K at 300 K | K at 600 K | Force constant (N/m) | 1000 ln β at 300 K | At 600 K |
| --- | --- | --- | --- | --- | --- | --- | --- | --- |
| O | 1 | 1.967 | 40.438 | 52.614 | 84.905 | 191 | 31.48 | 8.36 |
| O | 1 | 1.954 | 40.087 | 52.590 | 84.912 | 191 | 31.43 | 8.37 |
| O | 1 | 1.918 | 40.676 | 53.072 | 85.195 | 199 | 32.53 | 8.69 |
| Fe | 1 | 1.979 | 16.086 | 41.549 | 78.981 | 127 | 1.89 | 0.48 |
| Fe | 1 | 2.605 | 14.098 | 40.696 | 78.525 | 86 | 1.31 | 0.33 |
| Fe | 1 | 2.607 | 14.104 | 40.697 | 78.525 | 86 | 1.31 | 0.33 |
| Fe | 1 | 2.608 | 14.390 | 40.777 | 78.566 | 90 | 1.36 | 0.34 |
| Fe | 1 | 1.954 | 16.409 | 41.673 | 79.043 | 133 | 1.97 | 0.51 |
| Co | 1 | 2.582 | 13.709 | 40.583 | 78.467 | 85 | 1.16 | 0.29 |
| Co | 1 | 2.585 | 13.935 | 40.643 | 78.498 | 88 | 1.20 | 0.30 |
| Co | 1 | 2.582 | 13.906 | 40.632 | 78.492 | 88 | 1.20 | 0.30 |
| Co | 1 | 2.582 | 13.883 | 40.626 | 78.489 | 87 | 1.19 | 0.30 |
| Co | 1 | 2.581 | 13.892 | 40.629 | 78.490 | 88 | 1.19 | 0.30 |
| Zn | 1 | 2.598 | 10.812 | 39.942 | 78.142 | 61 | 0.68 | 0.17 |
| Zn | 1 | 1.926 | 16.157 | 41.727 | 79.075 | 159 | 1.72 | 0.44 |
| Zn | 1 | 1.918 | 14.996 | 41.395 | 78.902 | 141 | 1.52 | 0.39 |
| Zn | 1 | 1.967 | 15.589 | 41.444 | 78.922 | 143 | 1.55 | 0.40 |
| Zn | 1 | 1.969 | 15.648 | 41.442 | 78.919 | 142 | 1.55 | 0.40 |
| Br | 1 | 2.587 | 11.207 | 39.971 | 78.157 | 76 | 0.57 | 0.14 |
| Br | 1 | 2.591 | 11.043 | 39.949 | 78.146 | 75 | 0.56 | 0.14 |
| Br | 1 | 2.586 | 11.133 | 39.964 | 78.153 | 76 | 0.57 | 0.14 |
| Br | 1 | 2.584 | 11.264 | 39.985 | 78.164 | 77 | 0.58 | 0.15 |
| Br | 1 | 2.587 | 11.107 | 39.955 | 78.148 | 75 | 0.56 | 0.14 |
| Br | 1 | 2.587 | 11.086 | 39.953 | 78.147 | 75 | 0.56 | 0.14 |
| Br | 1 | 2.473 | 10.596 | 39.904 | 78.124 | 72 | 0.54 | 0.14 |
| Br | 1 | 2.426 | 10.912 | 39.974 | 78.159 | 77 | 0.57 | 0.14 |
| Br | 1 | 2.583 | 11.204 | 39.970 | 78.156 | 76 | 0.57 | 0.14 |
| Br | 1 | 2.590 | 11.133 | 39.968 | 78.155 | 76 | 0.57 | 0.14 |
| Br | 1 | 2.593 | 11.135 | 39.965 | 78.154 | 76 | 0.57 | 0.14 |
| Br | 1 | 2.581 | 11.294 | 39.993 | 78.168 | 78 | 0.58 | 0.15 |
| Br | 1 | 2.588 | 11.112 | 39.956 | 78.149 | 75 | 0.56 | 0.14 |
| Br | 1 | 2.585 | 11.093 | 39.954 | 78.148 | 75 | 0.56 | 0.14 |
| Br | 1 | 2.345 | 10.137 | 39.968 | 78.159 | 77 | 0.57 | 0.14 |
| Br | 1 | 2.394 | 11.570 | 40.254 | 78.303 | 95 | 0.71 | 0.18 |
| Br | 1 | 2.582 | 11.215 | 39.974 | 78.158 | 76 | 0.57 | 0.14 |
| Br | 1 | 2.582 | 11.117 | 39.963 | 78.152 | 76 | 0.57 | 0.14 |
| Br | 1 | 2.585 | 11.147 | 39.968 | 78.155 | 76 | 0.57 | 0.14 |
| Br | 1 | 2.582 | 11.300 | 39.994 | 78.168 | 78 | 0.58 | 0.15 |
| Br | 1 | 2.593 | 11.103 | 39.954 | 78.148 | 75 | 0.56 | 0.14 |
| Br | 1 | 2.591 | 11.087 | 39.953 | 78.147 | 75 | 0.56 | 0.14 |
| Br | 1 | 2.391 | 10.792 | 40.151 | 78.252 | 89 | 0.66 | 0.17 |
| Br | 1 | 2.356 | 10.891 | 40.090 | 78.220 | 84 | 0.63 | 0.16 |

### Ordering F3-709

The phonons are the learned potential's, from a supercell of 378 atoms and a mesh of 12×12×2 wave vectors. Distances are those of its static structure, with no thermal expansion.

#### Near contacts

Each row is a set of contacts that symmetry makes equal, in the first shell of its two elements. Two elements are listed if their shortest distance is within 1.25 times the larger of their nearest-neighbour distances. A shell ends at the widest gap in their distances that begins within 1.35 times the shortest. σ² is in Å². The last column is the share of the two atoms' separate motion at 300 K that their moving together removes.

| Pair | Length (Å) | In the primitive cell | σ² at 20 K | σ² at 100 K | σ² at 200 K | σ² at 300 K | σ² at 450 K | σ² at 600 K | Correlation |
| --- | --- | --- | --- | --- | --- | --- | --- | --- | --- |
| Fe–O | 1.923 | 1 | 0.0026 | 0.0026 | 0.0028 | 0.0032 | 0.0040 | 0.0050 | 85% |
| Fe–O | 1.952 | 1 | 0.0029 | 0.0029 | 0.0032 | 0.0038 | 0.0049 | 0.0062 | 86% |
| Fe–O | 1.958 | 1 | 0.0029 | 0.0030 | 0.0033 | 0.0040 | 0.0052 | 0.0065 | 81% |
| Fe–O | 2.002 | 1 | 0.0032 | 0.0033 | 0.0039 | 0.0047 | 0.0063 | 0.0080 | 79% |
| Fe–O | 2.040 | 1 | 0.0037 | 0.0043 | 0.0055 | 0.0072 | 0.0100 | 0.0129 | 75% |
| Fe–O | 2.187 | 1 | 0.0047 | 0.0054 | 0.0074 | 0.0099 | 0.0139 | 0.0182 | 66% |
| Fe–O | 2.264 | 1 | 0.0056 | 0.0068 | 0.0101 | 0.0139 | 0.0200 | 0.0262 | 56% |
| Zn–O | 1.923 | 1 | 0.0026 | 0.0027 | 0.0030 | 0.0035 | 0.0046 | 0.0057 | 90% |
| Zn–O | 1.958 | 1 | 0.0029 | 0.0030 | 0.0034 | 0.0040 | 0.0053 | 0.0067 | 84% |
| Zn–O | 1.982 | 1 | 0.0031 | 0.0032 | 0.0038 | 0.0047 | 0.0062 | 0.0079 | 83% |
| Zn–O | 2.004 | 1 | 0.0033 | 0.0035 | 0.0043 | 0.0054 | 0.0073 | 0.0093 | 81% |
| Zn–O | 2.005 | 1 | 0.0033 | 0.0035 | 0.0043 | 0.0055 | 0.0074 | 0.0095 | 82% |
| Fe–Br | 2.410 | 1 | 0.0021 | 0.0023 | 0.0031 | 0.0042 | 0.0060 | 0.0079 | 89% |
| Fe–Br | 2.470 | 1 | 0.0023 | 0.0026 | 0.0037 | 0.0051 | 0.0073 | 0.0096 | 83% |
| Fe–Br | 2.590 | 1 | 0.0030 | 0.0037 | 0.0058 | 0.0083 | 0.0121 | 0.0160 | 70% |
| Fe–Br | 2.591 | 1 | 0.0030 | 0.0037 | 0.0058 | 0.0083 | 0.0120 | 0.0159 | 78% |
| Fe–Br | 2.610 | 1 | 0.0032 | 0.0041 | 0.0066 | 0.0094 | 0.0138 | 0.0182 | 70% |
| Fe–Br | 2.610 | 1 | 0.0032 | 0.0041 | 0.0066 | 0.0094 | 0.0138 | 0.0183 | 70% |
| Fe–Br | 2.611 | 1 | 0.0032 | 0.0041 | 0.0066 | 0.0095 | 0.0139 | 0.0183 | 69% |
| Fe–Br | 2.611 | 1 | 0.0032 | 0.0041 | 0.0066 | 0.0095 | 0.0139 | 0.0183 | 69% |
| Fe–Br | 2.611 | 1 | 0.0032 | 0.0041 | 0.0066 | 0.0094 | 0.0138 | 0.0183 | 70% |
| Fe–Br | 2.611 | 1 | 0.0032 | 0.0041 | 0.0066 | 0.0094 | 0.0138 | 0.0183 | 69% |
| Fe–Br | 2.612 | 1 | 0.0032 | 0.0041 | 0.0066 | 0.0095 | 0.0139 | 0.0183 | 69% |
| Fe–Br | 2.612 | 1 | 0.0032 | 0.0041 | 0.0067 | 0.0095 | 0.0139 | 0.0184 | 69% |
| Fe–Br | 2.617 | 1 | 0.0032 | 0.0042 | 0.0068 | 0.0097 | 0.0142 | 0.0187 | 69% |
| Fe–Br | 2.617 | 1 | 0.0032 | 0.0042 | 0.0068 | 0.0097 | 0.0142 | 0.0188 | 69% |
| Fe–Br | 2.617 | 1 | 0.0032 | 0.0042 | 0.0068 | 0.0097 | 0.0142 | 0.0187 | 69% |
| Fe–Br | 2.618 | 1 | 0.0032 | 0.0042 | 0.0068 | 0.0097 | 0.0142 | 0.0188 | 69% |
| Fe–Br | 2.621 | 1 | 0.0033 | 0.0044 | 0.0071 | 0.0101 | 0.0149 | 0.0197 | 71% |
| Fe–Br | 2.704 | 1 | 0.0037 | 0.0054 | 0.0091 | 0.0131 | 0.0193 | 0.0256 | 57% |
| Fe–Br | 2.753 | 1 | 0.0041 | 0.0063 | 0.0109 | 0.0159 | 0.0235 | 0.0311 | 58% |
| Co–Br | 2.580 | 1 | 0.0031 | 0.0040 | 0.0063 | 0.0090 | 0.0132 | 0.0174 | 69% |
| Co–Br | 2.581 | 1 | 0.0031 | 0.0039 | 0.0063 | 0.0089 | 0.0131 | 0.0173 | 70% |
| Co–Br | 2.582 | 1 | 0.0031 | 0.0040 | 0.0063 | 0.0090 | 0.0132 | 0.0175 | 69% |
| Co–Br | 2.583 | 1 | 0.0031 | 0.0040 | 0.0063 | 0.0090 | 0.0132 | 0.0174 | 69% |
| Co–Br | 2.584 | 1 | 0.0031 | 0.0040 | 0.0064 | 0.0092 | 0.0135 | 0.0178 | 69% |
| Co–Br | 2.584 | 1 | 0.0031 | 0.0040 | 0.0064 | 0.0092 | 0.0134 | 0.0178 | 69% |
| Co–Br | 2.584 | 1 | 0.0031 | 0.0040 | 0.0064 | 0.0091 | 0.0133 | 0.0176 | 70% |
| Co–Br | 2.584 | 1 | 0.0031 | 0.0040 | 0.0064 | 0.0091 | 0.0133 | 0.0175 | 69% |
| Co–Br | 2.585 | 1 | 0.0031 | 0.0040 | 0.0064 | 0.0092 | 0.0134 | 0.0178 | 69% |
| Co–Br | 2.585 | 1 | 0.0031 | 0.0040 | 0.0064 | 0.0091 | 0.0134 | 0.0177 | 69% |
| Co–Br | 2.586 | 1 | 0.0031 | 0.0040 | 0.0065 | 0.0093 | 0.0136 | 0.0179 | 69% |
| Co–Br | 2.586 | 1 | 0.0031 | 0.0040 | 0.0065 | 0.0092 | 0.0135 | 0.0178 | 69% |
| Co–Br | 2.588 | 1 | 0.0031 | 0.0041 | 0.0066 | 0.0094 | 0.0138 | 0.0182 | 69% |
| Co–Br | 2.588 | 1 | 0.0031 | 0.0040 | 0.0065 | 0.0092 | 0.0135 | 0.0178 | 69% |
| Co–Br | 2.589 | 1 | 0.0031 | 0.0041 | 0.0066 | 0.0094 | 0.0138 | 0.0182 | 69% |
| Co–Br | 2.589 | 1 | 0.0031 | 0.0041 | 0.0065 | 0.0093 | 0.0137 | 0.0181 | 68% |
| Co–Br | 2.589 | 1 | 0.0031 | 0.0041 | 0.0065 | 0.0093 | 0.0137 | 0.0181 | 69% |
| Co–Br | 2.589 | 1 | 0.0031 | 0.0040 | 0.0065 | 0.0093 | 0.0136 | 0.0180 | 68% |
| Co–Br | 2.589 | 1 | 0.0031 | 0.0041 | 0.0066 | 0.0093 | 0.0137 | 0.0181 | 69% |
| Co–Br | 2.591 | 1 | 0.0031 | 0.0041 | 0.0067 | 0.0095 | 0.0140 | 0.0185 | 68% |
| Co–Br | 2.591 | 1 | 0.0031 | 0.0041 | 0.0066 | 0.0095 | 0.0139 | 0.0184 | 68% |
| Co–Br | 2.591 | 1 | 0.0032 | 0.0041 | 0.0066 | 0.0094 | 0.0138 | 0.0183 | 68% |
| Co–Br | 2.593 | 1 | 0.0032 | 0.0042 | 0.0067 | 0.0096 | 0.0141 | 0.0187 | 68% |
| Co–Br | 2.594 | 1 | 0.0032 | 0.0041 | 0.0067 | 0.0095 | 0.0139 | 0.0184 | 68% |
| Co–Br | 2.594 | 1 | 0.0032 | 0.0042 | 0.0067 | 0.0096 | 0.0141 | 0.0186 | 68% |
| Co–Br | 2.595 | 1 | 0.0032 | 0.0042 | 0.0069 | 0.0098 | 0.0144 | 0.0190 | 68% |
| Co–Br | 2.595 | 1 | 0.0032 | 0.0042 | 0.0068 | 0.0097 | 0.0142 | 0.0188 | 69% |
| Co–Br | 2.597 | 1 | 0.0032 | 0.0043 | 0.0069 | 0.0099 | 0.0146 | 0.0193 | 68% |
| Co–Br | 2.597 | 1 | 0.0032 | 0.0042 | 0.0068 | 0.0098 | 0.0143 | 0.0190 | 68% |
| Co–Br | 2.603 | 1 | 0.0033 | 0.0043 | 0.0071 | 0.0101 | 0.0148 | 0.0196 | 67% |
| Zn–Br | 2.355 | 1 | 0.0019 | 0.0021 | 0.0028 | 0.0038 | 0.0054 | 0.0071 | 86% |
| Zn–Br | 2.385 | 1 | 0.0021 | 0.0023 | 0.0031 | 0.0043 | 0.0061 | 0.0080 | 85% |
| Zn–Br | 2.390 | 1 | 0.0021 | 0.0023 | 0.0033 | 0.0045 | 0.0065 | 0.0085 | 88% |
| Zn–Br | 2.403 | 1 | 0.0022 | 0.0024 | 0.0035 | 0.0047 | 0.0068 | 0.0089 | 85% |
| Zn–Br | 2.430 | 1 | 0.0023 | 0.0026 | 0.0038 | 0.0053 | 0.0076 | 0.0100 | 79% |
| Zn–Br | 2.478 | 1 | 0.0026 | 0.0032 | 0.0049 | 0.0069 | 0.0100 | 0.0132 | 76% |
| Zn–Br | 2.567 | 1 | 0.0034 | 0.0046 | 0.0077 | 0.0111 | 0.0164 | 0.0217 | 70% |
| Zn–Br | 2.591 | 1 | 0.0035 | 0.0050 | 0.0084 | 0.0122 | 0.0179 | 0.0238 | 64% |
| Zn–Br | 2.597 | 1 | 0.0036 | 0.0053 | 0.0091 | 0.0131 | 0.0194 | 0.0257 | 63% |
| Zn–Br | 2.598 | 1 | 0.0036 | 0.0053 | 0.0091 | 0.0133 | 0.0196 | 0.0260 | 63% |
| Zn–Br | 2.602 | 1 | 0.0036 | 0.0054 | 0.0093 | 0.0135 | 0.0199 | 0.0264 | 63% |
| Zn–Br | 2.602 | 1 | 0.0036 | 0.0053 | 0.0090 | 0.0130 | 0.0192 | 0.0254 | 63% |
| Zn–Br | 2.602 | 1 | 0.0035 | 0.0052 | 0.0089 | 0.0129 | 0.0190 | 0.0252 | 63% |
| Zn–Br | 2.603 | 1 | 0.0037 | 0.0055 | 0.0094 | 0.0136 | 0.0201 | 0.0267 | 62% |
| Zn–Br | 2.603 | 1 | 0.0036 | 0.0053 | 0.0091 | 0.0132 | 0.0194 | 0.0258 | 63% |
| Zn–Br | 2.605 | 1 | 0.0037 | 0.0055 | 0.0095 | 0.0138 | 0.0204 | 0.0271 | 62% |
| Zn–Br | 2.605 | 1 | 0.0036 | 0.0053 | 0.0091 | 0.0132 | 0.0195 | 0.0259 | 62% |
| Zn–Br | 2.610 | 1 | 0.0037 | 0.0057 | 0.0098 | 0.0142 | 0.0210 | 0.0279 | 61% |
| Zn–Br | 2.614 | 1 | 0.0037 | 0.0055 | 0.0095 | 0.0138 | 0.0203 | 0.0270 | 61% |

Where a shell is narrow, a measurement sees its thermal σ² and the static variance of its lengths added together. By kind, and split at any gap of over 0.2 Å, these are:

| Pair | Contacts in the primitive cell | Mean length (Å) | Static variance (Å²) | Thermal σ² at 20 K (Å²) | At 300 K | Range of lengths (Å) | Range of σ² at 300 K |
| --- | --- | --- | --- | --- | --- | --- | --- |
| Fe–O | 7 | 2.047 | 0.0144 | 0.0036 | 0.0067 | 1.923 to 2.264 | 0.0032 to 0.0139 |
| Zn–O | 5 | 1.974 | 0.0010 | 0.0030 | 0.0046 | 1.923 to 2.005 | 0.0035 to 0.0055 |
| Fe–Br | 19 | 2.605 | 0.0047 | 0.0031 | 0.0094 | 2.410 to 2.753 | 0.0042 to 0.0159 |
| Co–Br | 30 | 2.589 | 0.0000 | 0.0031 | 0.0094 | 2.580 to 2.603 | 0.0089 to 0.0101 |
| Zn–Br | 19 | 2.539 | 0.0086 | 0.0032 | 0.0105 | 2.355 to 2.614 | 0.0038 to 0.0142 |

#### Pair distribution

Every pair within 13.5 Å adds a Gaussian of variance σ² at its distance. With ρᵢⱼ(r) the pairs of two elements per Å and per atom, each counted from both of its atoms, ρ the atoms per Å³ and w an element's weight, G(r) = Σ wᵢ·wⱼ·ρᵢⱼ(r)/(⟨w⟩²·r) − 4πr·ρ. Here ρ = 1/23.689. For X-rays w is taken as the atomic number, and for neutrons it is the natural element's scattering length in pymatgen's table. At 300 K, in 1/Å²:

| r (Å) | X-rays | neutrons |
| --- | --- | --- |
| 1.20 | −0.64 | −0.64 |
| 1.30 | −0.69 | −0.69 |
| 1.40 | −0.74 | −0.74 |
| 1.50 | −0.80 | −0.80 |
| 1.60 | −0.85 | −0.85 |
| 1.70 | −0.90 | −0.90 |
| 1.80 | −0.94 | −0.87 |
| 1.90 | −0.79 | −0.04 |
| 2.00 | −0.78 | 0.16 |
| 2.10 | −1.02 | −0.67 |
| 2.20 | −1.11 | −0.92 |
| 2.30 | −0.78 | −0.71 |
| 2.40 | 0.33 | 0.18 |
| 2.50 | 1.98 | 1.35 |
| 2.60 | 3.09 | 2.28 |
| 2.70 | 1.18 | 0.91 |
| 2.80 | −0.76 | −0.68 |
| 2.90 | −1.34 | −1.19 |
| 3.00 | −1.40 | −1.18 |
| 3.10 | −1.30 | −0.90 |
| 3.20 | −1.21 | −0.68 |
| 3.30 | −1.12 | −0.56 |
| 3.40 | −0.64 | −0.11 |
| 3.50 | 0.93 | 1.22 |
| 3.60 | 3.41 | 3.31 |
| 3.70 | 4.71 | 4.39 |
| 3.80 | 3.58 | 3.38 |
| 3.90 | 1.40 | 1.42 |
| 4.00 | −0.20 | −0.06 |
| 4.10 | −1.06 | −0.88 |
| 4.20 | −1.43 | −1.29 |
| 4.30 | −1.34 | −1.31 |
| 4.40 | −0.78 | −0.92 |
| 4.50 | −0.22 | −0.49 |
| 4.60 | −0.38 | −0.56 |
| 4.70 | −1.11 | −1.03 |
| 4.80 | −1.60 | −1.41 |
| 4.90 | −1.49 | −1.35 |
| 5.00 | −0.83 | −0.73 |
| 5.10 | 0.07 | 0.15 |
| 5.20 | 0.52 | 0.59 |
| 5.30 | 0.12 | 0.26 |
| 5.40 | −0.59 | −0.35 |
| 5.50 | −1.12 | −0.79 |
| 5.60 | −1.28 | −0.94 |
| 5.70 | −0.75 | −0.62 |
| 5.80 | 0.24 | 0.02 |
| 5.90 | 0.61 | 0.23 |
| 6.00 | −0.04 | −0.25 |
| 6.10 | −0.59 | −0.61 |
| 6.20 | 0.06 | 0.06 |
| 6.30 | 1.85 | 1.82 |
| 6.40 | 3.36 | 3.35 |
| 6.50 | 2.98 | 3.00 |
| 6.60 | 1.04 | 1.09 |
| 6.70 | −0.79 | −0.67 |
| 6.80 | −1.66 | −1.48 |
| 6.90 | −1.61 | −1.43 |
| 7.00 | −0.90 | −0.79 |
| 7.10 | 0.13 | 0.08 |
| 7.20 | 1.04 | 0.80 |
| 7.30 | 1.56 | 1.20 |
| 7.40 | 1.51 | 1.14 |
| 7.50 | 0.70 | 0.48 |
| 7.60 | −0.41 | −0.42 |
| 7.70 | −0.87 | −0.80 |
| 7.80 | −0.54 | −0.54 |
| 7.90 | −0.35 | −0.36 |
| 8.00 | −0.83 | −0.68 |

#### Kinetic energies and isotopes

An atom's kinetic energy K is half of its share of every mode's energy, and its mean force constant is its mass times its mean square angular frequency. K exceeds the classical 3kT/2 by an amount that, when hot, goes as the force constant over the mass, so among one element's sites the stiffest draws the heavy isotopes most. Modes too soft to count elsewhere are given their classical energy here. For a nominal isotope one unit heavier than the element's mean mass m, whether or not it has one, ln β = (K/kT − 3/2)/(m + 1), to first order in the mass. For the first site below at 300 K that is (51.964/25.852 − 1.5)/(16.00 + 1) = 30.01×10⁻³. Between two phases at equilibrium the difference of their 1000 ln β is the vibrational part of the fractionation, per thousand. In the heaviest elements the nucleus's size matters more.

| Element | Atoms | Nearest neighbour (Å) | K at 20 K (meV) | K at 300 K | K at 600 K | Force constant (N/m) | 1000 ln β at 300 K | At 600 K |
| --- | --- | --- | --- | --- | --- | --- | --- | --- |
| O | 1 | 1.952 | 38.926 | 51.964 | 84.569 | 182 | 30.01 | 7.98 |
| O | 1 | 1.958 | 40.703 | 52.792 | 85.003 | 193 | 31.89 | 8.47 |
| O | 1 | 1.923 | 39.912 | 52.831 | 85.085 | 196 | 31.98 | 8.57 |
| Fe | 1 | 2.610 | 14.218 | 40.731 | 78.543 | 88 | 1.33 | 0.34 |
| Fe | 1 | 1.958 | 16.048 | 41.543 | 78.977 | 127 | 1.88 | 0.48 |
| Fe | 1 | 2.610 | 14.219 | 40.731 | 78.543 | 88 | 1.33 | 0.34 |
| Fe | 1 | 1.923 | 16.974 | 42.138 | 79.298 | 156 | 2.29 | 0.59 |
| Fe | 1 | 1.952 | 16.530 | 41.686 | 79.049 | 133 | 1.98 | 0.51 |
| Co | 1 | 2.584 | 13.984 | 40.656 | 78.504 | 89 | 1.21 | 0.31 |
| Co | 1 | 2.581 | 13.853 | 40.618 | 78.485 | 87 | 1.19 | 0.30 |
| Co | 1 | 2.580 | 13.995 | 40.660 | 78.506 | 89 | 1.21 | 0.31 |
| Co | 1 | 2.582 | 13.828 | 40.612 | 78.482 | 87 | 1.18 | 0.30 |
| Co | 1 | 2.585 | 13.836 | 40.613 | 78.482 | 87 | 1.18 | 0.30 |
| Zn | 1 | 2.597 | 10.693 | 39.920 | 78.131 | 60 | 0.67 | 0.17 |
| Zn | 1 | 2.591 | 10.862 | 39.951 | 78.147 | 61 | 0.68 | 0.17 |
| Zn | 1 | 1.923 | 15.079 | 41.370 | 78.887 | 139 | 1.51 | 0.39 |
| Zn | 1 | 1.982 | 15.690 | 41.467 | 78.933 | 144 | 1.57 | 0.40 |
| Zn | 1 | 1.958 | 15.446 | 41.419 | 78.910 | 142 | 1.54 | 0.39 |
| Br | 1 | 2.583 | 11.170 | 39.964 | 78.153 | 76 | 0.57 | 0.14 |
| Br | 1 | 2.588 | 11.042 | 39.939 | 78.140 | 74 | 0.56 | 0.14 |
| Br | 1 | 2.591 | 11.131 | 39.955 | 78.148 | 75 | 0.56 | 0.14 |
| Br | 1 | 2.585 | 11.284 | 39.988 | 78.165 | 77 | 0.58 | 0.15 |
| Br | 1 | 2.597 | 11.043 | 39.947 | 78.144 | 75 | 0.56 | 0.14 |
| Br | 1 | 2.602 | 11.008 | 39.939 | 78.140 | 74 | 0.56 | 0.14 |
| Br | 1 | 2.478 | 10.548 | 39.882 | 78.112 | 71 | 0.53 | 0.13 |
| Br | 1 | 2.430 | 10.942 | 39.981 | 78.162 | 77 | 0.58 | 0.14 |
| Br | 1 | 2.589 | 11.177 | 39.964 | 78.153 | 76 | 0.57 | 0.14 |
| Br | 1 | 2.580 | 11.186 | 39.970 | 78.156 | 76 | 0.57 | 0.14 |
| Br | 1 | 2.589 | 11.143 | 39.958 | 78.150 | 75 | 0.56 | 0.14 |
| Br | 1 | 2.581 | 11.314 | 39.996 | 78.169 | 78 | 0.58 | 0.15 |
| Br | 1 | 2.605 | 11.039 | 39.947 | 78.144 | 75 | 0.56 | 0.14 |
| Br | 1 | 2.603 | 11.007 | 39.939 | 78.140 | 74 | 0.56 | 0.14 |
| Br | 1 | 2.410 | 10.184 | 39.961 | 78.155 | 76 | 0.57 | 0.14 |
| Br | 1 | 2.385 | 11.541 | 40.254 | 78.303 | 95 | 0.71 | 0.18 |
| Br | 1 | 2.582 | 11.192 | 39.969 | 78.155 | 76 | 0.57 | 0.14 |
| Br | 1 | 2.584 | 11.122 | 39.956 | 78.149 | 75 | 0.56 | 0.14 |
| Br | 1 | 2.584 | 11.147 | 39.960 | 78.151 | 75 | 0.56 | 0.14 |
| Br | 1 | 2.584 | 11.298 | 39.992 | 78.167 | 78 | 0.58 | 0.15 |
| Br | 1 | 2.598 | 11.039 | 39.946 | 78.144 | 75 | 0.56 | 0.14 |
| Br | 1 | 2.610 | 11.002 | 39.938 | 78.140 | 74 | 0.55 | 0.14 |
| Br | 1 | 2.390 | 10.737 | 40.151 | 78.252 | 89 | 0.66 | 0.17 |
| Br | 1 | 2.355 | 10.899 | 40.098 | 78.224 | 85 | 0.63 | 0.16 |

### Limits

As a test, six supercells were drawn from the harmonic phonons' own distribution of displacements, with zero-point motion. This is the rms force that the harmonic constants miss in them, as a share of the whole, at the first of 100, 300 and 600 K where it passes 40%. A large share need not shift an element's mean frequency much.

| T (K) | All atoms of ordering F3-1 | O | Fe | Co | Zn | Br |
| --- | --- | --- | --- | --- | --- | --- |
| 600 | 41% | 33% | 46% | 44% | 41% | 40% |

| T (K) | All atoms of ordering F3-709 | O | Fe | Co | Zn | Br |
| --- | --- | --- | --- | --- | --- | --- |
| 600 | 44% | 35% | 45% | 47% | 48% | 43% |

The motion is harmonic, so the peaks are symmetric. These values have no error bar of their own. The potential has no spins, so magnetic order, its heat capacity and its coupling to the lattice are left out. In ordering F3-1 41% of the rms force at 600 K isn't harmonic, so its values at that temperature and above are rough. In ordering F3-709 44% of the rms force at 600 K isn't harmonic, so its values at that temperature and above are rough. No separate long-range electric term is added to the phonons, so the splitting of longitudinal from transverse optical modes is missing at Γ and rough near it.

## Optical properties of Zn5Fe5Co5Br24O3 in polymorph F3

Values are weighted means over 2 orderings of this polymorph, ordering F3-1 (P1) (83%) and ordering F3-709 (P1) (16%), which together stand for 99% of its weight at 300 K. Each one's share includes the orderings that it stands for, which have no DFT of their own. Their spin orders differ, so the means and the spread mix the effect of that with the effect of the atoms' order.

### Ordering F3-1 (P1)

#### Set-up

The cell has 42 atoms, and these vectors in Å, which fix the axes x, y and z and all fractional coordinates: a₁ = (6.4402, -0.0049, 0.0006); a₂ = (-3.2063, 5.5815, 0.0059); a₃ = (-1.9073, -1.7484, 27.5666). The ground state is that of r²SCAN+rVV10 in VASP, at 600 eV on a 3×3×1 mesh, with 411 valence electrons. A Hubbard U − J of 2.1 eV on the d shell of Fe and 2.3 eV on the d shell of Co is added, as calculated in VASP for this composition, chosen within the range tried to match HSE06's moment, and the structure is kept as it was relaxed, without a U and with the relaxation's own spins. The spins are in the lowest collinear order that was found for a cell of 42 atoms, with opposed sublattices.

```
       N       E                     dE             d eps       ncg     rms          rms(c)
DAV:   1     0.104586779086E+05    0.10459E+05   -0.16085E+05  6180   0.316E+03
DAV:   2     0.287185194896E+04   -0.75868E+04   -0.71119E+04  6600   0.124E+03
DAV:   3     0.230031684205E+03   -0.26418E+04   -0.25052E+04  9405   0.885E+02
DAV:   4    -0.452171878154E+03   -0.68220E+03   -0.62014E+03 10050   0.560E+02
DAV:   5    -0.612988288743E+03   -0.16082E+03   -0.15302E+03 10110   0.362E+02
DAV:   6    -0.656917477925E+03   -0.43929E+02   -0.42763E+02 10200   0.174E+02    0.559E+01
DAV:   7    -0.536952083177E+03    0.11997E+03   -0.46393E+02 10095   0.263E+02    0.359E+01
DAV:   8    -0.539187962162E+03   -0.22359E+01   -0.10200E+02  9900   0.182E+02    0.547E+01
DAV:   9    -0.540993207325E+03   -0.18052E+01   -0.10725E+02 10050   0.912E+01    0.406E+01
DAV:  10    -0.540761399982E+03    0.23181E+00   -0.13822E+01  9975   0.498E+01    0.322E+01
DAV:  11    -0.540017076037E+03    0.74432E+00   -0.38668E+00 10020   0.327E+01    0.276E+01
DAV:  12    -0.539467513438E+03    0.54956E+00   -0.15167E+00 10080   0.254E+01    0.249E+01
DAV:  13    -0.539537233007E+03   -0.69720E-01   -0.84639E+00  8730   0.389E+01    0.221E+01
DAV:  14    -0.539601899831E+03   -0.64667E-01   -0.21456E+00  9495   0.142E+01    0.148E+01
DAV:  15    -0.540911697681E+03   -0.13098E+01   -0.23431E+00  9150   0.151E+01    0.152E+01
DAV:  16    -0.541535050090E+03   -0.62335E+00   -0.42460E-01  9540   0.138E+01    0.146E+01
DAV:  17    -0.543938791168E+03   -0.24037E+01   -0.43196E+00  8835   0.346E+01    0.157E+01
DAV:  18    -0.544344799157E+03   -0.40601E+00   -0.16917E+00 10080   0.181E+01    0.131E+01
DAV:  19    -0.545280063527E+03   -0.93526E+00   -0.13154E+00  9780   0.263E+01    0.100E+01
DAV:  20    -0.545562172927E+03   -0.28211E+00   -0.30200E+00  9345   0.507E+01    0.544E+00
DAV:  21    -0.545983533059E+03   -0.42136E+00   -0.14884E+00 10125   0.260E+01    0.435E+00
DAV:  22    -0.546104930040E+03   -0.12140E+00   -0.36541E-01 10170   0.146E+01    0.396E+00
DAV:  23    -0.546195012343E+03   -0.90082E-01   -0.16397E-01  9750   0.134E+01    0.296E+00
DAV:  24    -0.546259531349E+03   -0.64519E-01   -0.21571E-01 10140   0.142E+01    0.194E+00
DAV:  25    -0.546264370156E+03   -0.48388E-02   -0.13197E-01 10020   0.834E+00    0.143E+00
DAV:  26    -0.546255675496E+03    0.86947E-02   -0.58751E-02 10185   0.468E+00    0.122E+00
DAV:  27    -0.546242083123E+03    0.13592E-01   -0.21428E-02  9795   0.353E+00    0.111E+00
DAV:  28    -0.546224332814E+03    0.17750E-01   -0.17411E-02 10200   0.404E+00    0.959E-01
DAV:  29    -0.546212583044E+03    0.11750E-01   -0.19380E-02 10020   0.329E+00    0.826E-01
DAV:  30    -0.546207228361E+03    0.53547E-02   -0.90987E-03 10125   0.176E+00    0.735E-01
DAV:  31    -0.546194709024E+03    0.12519E-01   -0.73547E-03  9915   0.328E+00    0.584E-01
DAV:  32    -0.546186386324E+03    0.83227E-02   -0.11380E-02 10110   0.265E+00    0.488E-01
DAV:  33    -0.546176659449E+03    0.97269E-02   -0.96819E-03 10095   0.328E+00    0.394E-01
DAV:  34    -0.546168764348E+03    0.78951E-02   -0.15773E-02 10110   0.380E+00    0.303E-01
DAV:  35    -0.546167454283E+03    0.13101E-02   -0.20451E-02 10050   0.252E+00    0.221E-01
DAV:  36    -0.546167586122E+03   -0.13184E-03   -0.95140E-03  9840   0.133E+00    0.177E-01
DAV:  37    -0.546167523629E+03    0.62494E-04   -0.27776E-03  9960   0.752E-01    0.150E-01
DAV:  38    -0.546167321531E+03    0.20210E-03   -0.13415E-03  9750   0.985E-01    0.112E-01
DAV:  39    -0.546167302417E+03    0.19113E-04   -0.32862E-03  9495   0.208E+00    0.772E-02
DAV:  40    -0.546167639792E+03   -0.33737E-03   -0.31767E-03 10110   0.358E-01    0.728E-02
DAV:  41    -0.546167793338E+03   -0.15355E-03   -0.60597E-04  7695   0.477E-01    0.654E-02
DAV:  42    -0.546168121771E+03   -0.32843E-03   -0.15783E-03  8880   0.874E-01    0.595E-02
DAV:  43    -0.546168490471E+03   -0.36870E-03   -0.17643E-03  9495   0.661E-01    0.600E-02
DAV:  44    -0.546168685488E+03   -0.19502E-03   -0.81136E-04  9855   0.306E-01    0.607E-02
DAV:  45    -0.546168843617E+03   -0.15813E-03   -0.38484E-04  6915   0.302E-01    0.593E-02
DAV:  46    -0.546169083466E+03   -0.23985E-03   -0.16085E-03  8745   0.616E-01    0.536E-02
DAV:  47    -0.546169090027E+03   -0.65610E-05   -0.90016E-04  9450   0.824E-01    0.455E-02
DAV:  48    -0.546169230202E+03   -0.14018E-03   -0.97525E-04  8790   0.484E-01    0.495E-02
DAV:  49    -0.546169326046E+03   -0.95844E-04   -0.46541E-04  8670   0.191E-01    0.499E-02
DAV:  50    -0.546169359532E+03   -0.33486E-04   -0.96763E-05  5505   0.138E-01    0.508E-02
DAV:  51    -0.546169420435E+03   -0.60902E-04   -0.31263E-04  5655   0.264E-01    0.521E-02
DAV:  52    -0.546169420130E+03    0.30436E-06   -0.24388E-04  6360   0.347E-01    0.475E-02
DAV:  53    -0.546169569286E+03   -0.14916E-03   -0.15046E-03  9090   0.501E-01    0.382E-02
DAV:  54    -0.546169695013E+03   -0.12573E-03   -0.11085E-03  8490   0.387E-01    0.388E-02
DAV:  55    -0.546169774499E+03   -0.79486E-04   -0.44165E-04  6915   0.241E-01    0.380E-02
DAV:  56    -0.546169824710E+03   -0.50211E-04   -0.30905E-04  6540   0.175E-01    0.335E-02
DAV:  57    -0.546169869767E+03   -0.45057E-04   -0.43058E-04  6225   0.447E-01    0.238E-02
DAV:  58    -0.546169927304E+03   -0.57537E-04   -0.50747E-04  7770   0.191E-01    0.199E-02
DAV:  59    -0.546169966090E+03   -0.38787E-04   -0.28529E-04  6285   0.165E-01    0.188E-02
DAV:  60    -0.546170000729E+03   -0.34638E-04   -0.26209E-04  6015   0.142E-01    0.177E-02
DAV:  61    -0.546170029894E+03   -0.29166E-04   -0.22845E-04  6705   0.109E-01    0.170E-02
DAV:  62    -0.546170058720E+03   -0.28826E-04   -0.18728E-04  5025   0.136E-01    0.157E-02
DAV:  63    -0.546170086511E+03   -0.27791E-04   -0.21718E-04  5985   0.108E-01    0.147E-02
DAV:  64    -0.546170124257E+03   -0.37746E-04   -0.53926E-04  5820   0.186E-01    0.143E-02
DAV:  65    -0.546170154476E+03   -0.30219E-04   -0.21613E-04  6240   0.859E-02    0.138E-02
DAV:  66    -0.546170177680E+03   -0.23205E-04   -0.19982E-04  4650   0.109E-01    0.134E-02
DAV:  67    -0.546170201311E+03   -0.23631E-04   -0.19799E-04  5430   0.104E-01    0.130E-02
DAV:  68    -0.546170221639E+03   -0.20328E-04   -0.13406E-04  6555   0.577E-02    0.128E-02
DAV:  69    -0.546170239785E+03   -0.18146E-04   -0.12447E-04  4275   0.866E-02    0.126E-02
DAV:  70    -0.546170239579E+03    0.20596E-06   -0.27370E-05  4530   0.430E-02
   1 F= -.54617024E+03 E0= -.54617024E+03  d E =-.140042E-42  mag=   -12.9998
```

Its density was then held while many empty bands were found on other meshes. ε₂ is the sum of the squared dipoles of all the vertical transitions at each energy, broadened by Gaussians of 0.1 eV, since tetrahedra need too much memory in so large a cell. This treats electrons and holes as independent, so it has no excitons, no local fields and no transitions that need a phonon. These are the optical run's main settings.

```
ENCUT = 600
NBANDS = 490
ISMEAR = 0
SIGMA = 0.1
ISPIN = 2
LDAU = True
LDAUL = -1 2 2 -1 -1
LDAUU = 0.0 2.1 2.3 0.0 0.0
METAGGA = R2SCAN
LUSE_VDW = True
BPARAM = 11.95
CPARAM = 0.0093
ICHARG = 11
LOPTICS = True
OMEGAMAX = 120
NEDOS = 12001
CSHIFT = 1e-06
```

#### Convergence

On the 2×2×1 mesh VASP's real part begins with the static tensor:

```
  frequency dependent      REAL DIELECTRIC FUNCTION (independent particle, no local field effects) density-density
     E(ev)        X           Y           Z
    0.000000    4.442193    4.387599    4.068831
```

On the 3×3×1 mesh VASP's real part begins with the static tensor:

```
  frequency dependent      REAL DIELECTRIC FUNCTION (independent particle, no local field effects) density-density
     E(ev)        X           Y           Z
    0.000000    4.337849    4.290330    4.060108
```

| Mesh | Distinct points | Bands | Complete to (eV) | Least direct gap (eV) | ε₁(0) along x | Along y | Along z | Mean |
| --- | --- | --- | --- | --- | --- | --- | --- | --- |
| 2×2×1 | 4 | 540 | 26.05 | 1.702 | 4.442 | 4.387 | 4.068 | 4.299 |
| 3×3×1 | 5 | 540 | 25.16 | 1.702 | 4.337 | 4.290 | 4.060 | 4.229 |

A run is complete up to its top band's lowest level, measured from the valence top. VASP rounds the number of bands up to suit its processors, so two meshes can have unlike numbers. The finer mesh is the one used from here on. As a check, the static limit was also summed directly from the dipoles at the mesh's points, as ε = 1 + (8π e²/V) Σ w r²/ΔE, where r² is the squared dipole as a mean over x, y and z, with e² = 14.400 eV Å, V = 990.55 Å³ and w each point's weight with its spins. That gives 4.229, against 4.229 from VASP. Up to 23 eV, where both runs are complete, this sum is 4.256 on the coarser mesh and 4.186 on the finer. The table shows how this sum and the oscillator strengths build up with the transitions' energy.

| Up to (eV) | ε₁(0) so far | Electrons' worth of strength |
| --- | --- | --- |
| 2 | 1.005 | 0.01 |
| 3 | 1.023 | 0.10 |
| 4 | 1.160 | 1.38 |
| 5 | 1.427 | 5.31 |
| 6 | 1.718 | 11.66 |
| 7 | 2.029 | 21.15 |
| 8 | 2.484 | 39.54 |
| 9 | 2.875 | 59.79 |
| 10 | 3.199 | 80.83 |
| 12 | 3.695 | 123.14 |
| 14 | 3.935 | 151.66 |
| 16 | 4.046 | 169.34 |
| 18 | 4.105 | 181.71 |
| 20 | 4.147 | 192.45 |
| 22 | 4.175 | 201.24 |
| 24 | 4.195 | 208.67 |
| 26 | 4.207 | 214.39 |
| 28 | 4.216 | 219.01 |
| 30 | 4.220 | 221.39 |
| all | 4.229 | 239.97 |

A complete set of bands would give about the cell's 411 electrons, so 171 are missing, all in transitions above 25.16 eV. One electron's strength at the energy ΔE adds (4π e² ħ²/mV)/ΔE² = 1.39 eV²/ΔE² to the static permittivity. So the permittivity here is too low, by at most 171 × 1.39/25.16² = 0.38, and by less as far as those transitions lie higher.

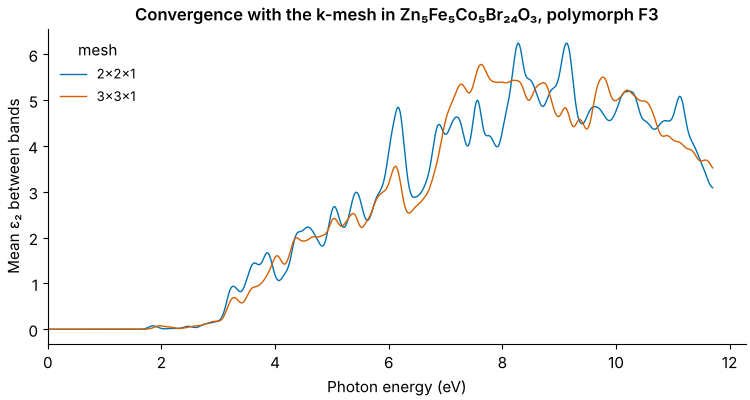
Ordering F3-1 (P1). The mean ε₂ of transitions between bands on each k-mesh, as calculated, with no shift and no further smoothing.

#### The gap

The band edges were sought on the finer mesh and in a further run at the held density, at Γ and at the points where the band edges lay without a U. These are VASP's levels in eV round the gap, where the edges and the least direct gap lie.

```
 spin component 1
 k-point     3 :       0.0000    0.3333    0.0000
  band No.  band energies     occupation
    198       2.0326      1.00000
    199       2.0586      1.00000
    200       3.8090      0.00000
    201       3.8688      0.00000
 spin component 1
 k-point     1 :       0.0000    0.0000    0.0000
  band No.  band energies     occupation
    198       1.9676      1.00000
    199       2.0554      1.00000
    200       3.7574      0.00000
    201       3.7668      0.00000
```

So r²SCAN+rVV10+U has the valence top at (0, 0.333, 0), spin 1 and the conduction bottom at Γ, spin 1, and its gap is 3.7574 − 2.0586 = 1.699 eV. The least direct gap is 1.702 eV, at Γ, spin 1.

A semilocal functional tends to make gaps too narrow, so the levels were calculated again in the hybrid HSE06, with no U. A gap needs fewer k-points than a spectrum does. It was run at 500 eV on a 2×2×1 mesh, with the points where the band edges lay without a U added at no weight where the mesh lacks them. r²SCAN+U was run first with the same settings and no rVV10, to give the starting orbitals and a gap to compare with.

```
 spin component 1
 k-point     1 :       0.0000    0.0000    0.0000
  band No.  band energies     occupation
    198       1.9587      1.00000
    199       2.0526      1.00000
    200       3.7790      0.00000
    201       3.7908      0.00000
 k-point     2 :       0.5000    0.0000    0.0000
  band No.  band energies     occupation
    198       1.8983      1.00000
    199       1.9512      1.00000
    200       3.8385      0.00000
    201       3.9461      0.00000
 k-point     3 :       0.0000    0.5000    0.0000
  band No.  band energies     occupation
    198       2.0241      1.00000
    199       2.0628      1.00000
    200       3.8371      0.00000
    201       3.8392      0.00000
 k-point     4 :       0.5000    0.5000    0.0000
  band No.  band energies     occupation
    198       1.9227      1.00000
    199       2.0721      1.00000
    200       3.8338      0.00000
    201       3.9474      0.00000
 spin component 2
 k-point     1 :       0.0000    0.0000    0.0000
  band No.  band energies     occupation
    211       1.8049      1.00000
    212       1.8676      1.00000
    213       3.7725      0.00000
    214       4.3453      0.00000
 k-point     2 :       0.5000    0.0000    0.0000
  band No.  band energies     occupation
    211       1.7165      1.00000
    212       1.8657      1.00000
    213       3.9330      0.00000
    214       4.4015      0.00000
 k-point     3 :       0.0000    0.5000    0.0000
  band No.  band energies     occupation
    211       1.8537      1.00000
    212       1.9004      1.00000
    213       3.8501      0.00000
    214       4.3390      0.00000
 k-point     4 :       0.5000    0.5000    0.0000
  band No.  band energies     occupation
    211       1.7220      1.00000
    212       1.8696      1.00000
    213       3.9221      0.00000
    214       4.4101      0.00000
```

Its gap is 3.7725 − 2.0721 = 1.700 eV, and its least direct gap among these few points 1.726 eV. The hybrid then took these settings and cycles.

```
ENCUT = 500
NBANDS = 240
ISPIN = 2
GGA = PE
LHFCALC = True
HFSCREEN = 0.20787
PRECFOCK = Fast
```

```
       N       E                     dE             d eps       ncg     rms          rms(c)
DAV:   1    -0.230134935649E+03   -0.23013E+03   -0.46996E+00  7470   0.362E+01    0.123E+00
DAV:   2    -0.230243521852E+03   -0.10859E+00   -0.10876E+00  7560   0.745E+00    0.983E-01
DAV:   3    -0.230241091387E+03    0.24305E-02   -0.91571E-02  7080   0.431E+00    0.659E-01
DAV:   4    -0.230238211673E+03    0.28797E-02   -0.27297E-02  6480   0.177E+00    0.498E-01
DAV:   5    -0.230235917756E+03    0.22939E-02   -0.63586E-03  4665   0.988E-01    0.379E-01
DAV:   6    -0.230235259519E+03    0.65824E-03   -0.72685E-03  4200   0.699E-01    0.292E-01
DAV:   7    -0.230234947759E+03    0.31176E-03   -0.13671E-03  2820   0.610E-01
   1 F= -.23023495E+03 E0= -.23023495E+03  d E =-.231141E-76  mag=   -13.0000
```

These are its levels at every point that was run.

```
 spin component 1
 k-point     1 :       0.0000    0.0000    0.0000
  band No.  band energies     occupation
    198       1.1250      1.00000
    199       1.2078      1.00000
    200       4.1895      0.00000
    201       4.2277      0.00000
 k-point     2 :       0.5000    0.0000    0.0000
  band No.  band energies     occupation
    198       1.0466      1.00000
    199       1.1082      1.00000
    200       4.2698      0.00000
    201       4.3965      0.00000
 k-point     3 :       0.0000    0.5000    0.0000
  band No.  band energies     occupation
    198       1.1995      1.00000
    199       1.2573      1.00000
    200       4.2219      0.00000
    201       4.2700      0.00000
 k-point     4 :       0.5000    0.5000    0.0000
  band No.  band energies     occupation
    198       1.0563      1.00000
    199       1.2704      1.00000
    200       4.2639      0.00000
    201       4.3984      0.00000
 spin component 2
 k-point     1 :       0.0000    0.0000    0.0000
  band No.  band energies     occupation
    211       1.0335      1.00000
    212       1.0477      1.00000
    213       4.1873      0.00000
    214       4.6278      0.00000
 k-point     2 :       0.5000    0.0000    0.0000
  band No.  band energies     occupation
    211       0.8661      1.00000
    212       1.0322      1.00000
    213       4.3784      0.00000
    214       4.8323      0.00000
 k-point     3 :       0.0000    0.5000    0.0000
  band No.  band energies     occupation
    211       1.0120      1.00000
    212       1.0955      1.00000
    213       4.2698      0.00000
    214       4.7578      0.00000
 k-point     4 :       0.5000    0.5000    0.0000
  band No.  band energies     occupation
    211       0.8760      1.00000
    212       1.0297      1.00000
    213       4.3627      0.00000
    214       4.8425      0.00000
```

The valence top lies at (0.5, 0.5, 0) in spin 1 and the conduction bottom at Γ in spin 2, so the gap is 4.1873 − 1.2704 = 2.917 eV. Among these points the least direct gap is 2.965 eV, at (0, 0.5, 0). At the same settings the hybrid thus changes the gap by +1.217 eV. Those settings, with no rVV10, a lower cutoff and fewer points, take the gap from r²SCAN+rVV10+U's 1.699 to 1.700 eV, which no error bar here covers. Against the gap of the spectrum's own bands, HSE06's lies 2.9169 − 1.6988 = 1.2181 eV higher. Moving all their empty levels up by that puts their least direct gap at 1.702 + 1.218 = 2.92 eV.

These are the gaps within each spin, from the levels of those two runs.

| Spin | r²SCAN+U (eV) | HSE06 (eV) | Change |
| --- | --- | --- | --- |
| 1 | 1.707 | 2.919 | +1.212 |
| 2 | 1.872 | 3.092 | +1.220 |

For an error bar both were run again on a 1×1×1 mesh. First r²SCAN+U, then HSE06:

```
 spin component 1
 k-point     1 :       0.0000    0.0000    0.0000
  band No.  band energies     occupation
    198       1.9153      1.00000
    199       2.0027      1.00000
    200       3.6837      0.00000
    201       3.7515      0.00000
```

```
 spin component 1
 k-point     1 :       0.0000    0.0000    0.0000
  band No.  band energies     occupation
    198       1.0270      1.00000
    199       1.1386      1.00000
    200       4.1298      0.00000
    201       4.2343      0.00000
```

Here the gaps are 3.6837 − 2.0027 = 1.681 eV and 4.1298 − 1.1386 = 2.991 eV, so the hybrid's change is +1.310 eV. HSE06's gaps on the two meshes differ by |2.9169 − 2.9912| = 0.0743 eV.

Spin–orbit coupling was left out, since without a U no p, d or f shell of arsenic or a heavier element makes up 5% of either band edge.

#### Which transitions are allowed

A transition's oscillator strength along an axis is f = ΔE |r|² / (ħ²/2m), with r the dipole between its two states, read from VASP's file WAVEDER. It is added up over degenerate levels, for one spin. ħ²/2m is 3.810 eV Å². Here and below, physical constants are CODATA's. V1 is the highest filled band and C1 the lowest empty one. Here a transition counts as allowed if f reaches 0.05 along some axis, as forbidden if it stays under 0.001, and as weak in between. These are the lowest at the points of the further run, among those from at most the 11 highest filled bands to at most the 7 lowest empty ones, with r²SCAN+rVV10+U's own energies.

At Γ:

| ΔE (eV) | Spin | From | To | r² along x, y, z (Å²) | f along x | f along y | f along z | Kind |
| --- | --- | --- | --- | --- | --- | --- | --- | --- |
| 1.702 | 1 | V1 (Fe d 94%) | C1 (Co d 94%) | 0.0000, 0.0000, 0.0000 | 0.0000 | 0.0000 | 0.0000 | forbidden |
| 1.711 | 1 | V1 (Fe d 94%) | C2 (Co d 98%) | 0.0000, 0.0000, 0.0000 | 0.0000 | 0.0000 | 0.0000 | forbidden |
| 1.715 | 1 | V1 (Fe d 94%) | C3 (Co d 98%) | 0.0000, 0.0000, 0.0000 | 0.0000 | 0.0000 | 0.0000 | forbidden |
| 1.790 | 1 | V2 (Fe d 91%) | C1 (Co d 94%) | 0.0001, 0.0000, 0.0000 | 0.0001 | 0.0000 | 0.0000 | forbidden |
| 1.799 | 1 | V2 (Fe d 91%) | C2 (Co d 98%) | 0.0000, 0.0000, 0.0000 | 0.0000 | 0.0000 | 0.0000 | forbidden |
| 1.803 | 1 | V2 (Fe d 91%) | C3 (Co d 98%) | 0.0000, 0.0000, 0.0000 | 0.0000 | 0.0000 | 0.0000 | forbidden |
| 1.900 | 1 | V3 (Fe d 91%) | C1 (Co d 94%) | 0.0000, 0.0000, 0.0000 | 0.0000 | 0.0000 | 0.0000 | forbidden |
| 1.902 | 2 | V1 (Fe d 90%) | C1 (Co d 92%) | 0.0034, 0.0066, 0.0000 | 0.0017 | 0.0033 | 0.0000 | weak |
| 1.903 | 1 | V1 (Fe d 94%) | C4 (Co d 97%) | 0.0279, 0.0000, 0.0002 | 0.0140 | 0.0000 | 0.0001 | weak |
| 1.910 | 1 | V3 (Fe d 91%) | C2 (Co d 98%) | 0.0000, 0.0000, 0.0000 | 0.0000 | 0.0000 | 0.0000 | forbidden |
| 1.914 | 1 | V3 (Fe d 91%) | C3 (Co d 98%) | 0.0000, 0.0000, 0.0000 | 0.0000 | 0.0000 | 0.0000 | forbidden |
| 1.957 | 2 | V2 (Fe d 91%) | C1 (Co d 92%) | 0.0000, 0.0000, 0.0000 | 0.0000 | 0.0000 | 0.0000 | forbidden |

The lowest transition, at Γ, goes from Fe d 94% to Co d 94%. It is forbidden. None of the transitions listed is allowed.

#### The spectrum

These are rows of VASP's imaginary part, every 0.1 eV and then every 0.5, on the 3×3×1 mesh, from just under the gap, before any shift.

```
  frequency dependent IMAGINARY DIELECTRIC FUNCTION (independent particle, no local field effects) density-density
     E(ev)      X         Y         Z
    1.500000    0.000000    0.000000    0.000000
    1.600000    0.000075    0.000004    0.000015
    1.700000    0.003675    0.000255    0.000142
    1.800000    0.038336    0.008080    0.000867
    1.900000    0.122726    0.059666    0.003309
    2.000000    0.125855    0.076513    0.005640
    2.100000    0.099670    0.059524    0.007034
    2.200000    0.052470    0.053072    0.005394
    2.300000    0.025066    0.020271    0.004071
    2.400000    0.038722    0.038009    0.010502
    2.500000    0.095665    0.044674    0.017463
    2.600000    0.145966    0.050912    0.020592
    2.700000    0.132746    0.081111    0.048750
    2.800000    0.157114    0.125692    0.093886
    2.900000    0.193438    0.153956    0.153973
    3.000000    0.179310    0.167290    0.183188
    3.100000    0.347889    0.350486    0.170740
    3.200000    0.817470    0.809845    0.155539
    3.300000    0.906619    0.980043    0.190569
    3.400000    0.612422    0.732287    0.388187
    3.500000    0.589324    0.900366    0.588963
    3.600000    0.770089    1.168717    0.774060
    3.700000    1.139421    0.954057    0.763625
    3.800000    1.476755    0.923186    0.763065
    3.900000    1.473567    1.354585    1.023590
    4.000000    1.536666    1.643431    1.530103
    4.100000    1.437576    1.429530    1.686914
    4.200000    1.470907    1.389011    1.517697
    4.300000    1.815741    1.943795    1.762107
    4.400000    1.934993    2.250471    1.745470
    4.500000    1.988111    2.208403    1.570079
    4.600000    2.108904    2.234880    1.578177
    4.700000    2.134368    2.328336    1.589174
    4.800000    2.102042    2.342252    1.635052
    4.900000    2.227105    2.407327    1.660608
    5.000000    2.640031    2.688185    1.784557
    5.100000    2.567861    2.609306    1.848119
    5.200000    2.319166    2.443552    2.051226
    5.300000    2.337978    2.600879    2.376355
    5.400000    2.375796    2.426460    2.733918
    5.500000    2.347983    2.143820    2.229200
    5.600000    2.556480    2.230295    2.189564
    5.700000    2.883364    2.536498    2.287914
    5.800000    3.384591    2.843725    2.430097
    5.900000    3.382730    3.068447    2.510563
    6.000000    3.664854    3.620208    2.202067
    6.100000    4.411829    4.130663    2.122965
    6.200000    4.054924    3.552621    2.110717
    6.300000    3.079524    2.498583    2.285229
    6.400000    2.868237    2.313190    2.561245
    6.500000    2.920525    2.472404    2.706736
    6.600000    3.184300    2.666245    2.609099
    6.700000    3.356356    2.926937    2.795371
    6.800000    3.528746    3.438838    3.222228
    6.900000    4.121834    4.056830    3.666155
    7.000000    5.038625    4.784760    3.832888
    7.100000    5.842113    5.085518    3.812837
    7.200000    6.015800    5.644095    4.026726
    7.300000    5.779014    5.737308    4.537942
    7.400000    5.363410    5.058663    5.055934
    7.500000    5.576454    5.528594    5.031978
    7.600000    6.002850    6.238116    5.005724
    7.700000    6.047460    6.190412    4.854740
    7.800000    6.147798    5.951955    4.157451
    7.900000    6.369744    5.828873    3.970821
    8.000000    6.196094    5.719033    4.291200
    8.100000    5.775197    5.586869    4.708489
    8.200000    5.656798    5.676394    4.917989
    8.300000    5.474457    5.411879    5.377546
    8.400000    4.972653    4.800358    5.679367
    8.500000    4.695643    4.703424    5.680819
    8.600000    5.063874    5.036247    5.773406
    8.700000    4.976244    5.030478    6.086259
    8.800000    4.855277    4.792928    6.128734
    8.900000    4.701756    4.364535    5.456255
    9.000000    4.387854    4.416851    5.101806
    9.100000    4.525140    4.593843    5.391596
    9.200000    4.214684    4.241326    5.154199
    9.300000    4.056749    4.378495    5.043420
    9.400000    4.150725    4.438278    5.027281
    9.500000    4.063115    4.185922    4.931570
    9.600000    4.707100    4.628051    5.302933
    9.700000    5.298527    5.342859    5.540923
    9.800000    5.329033    5.529918    5.564797
    9.900000    4.938930    5.074489    5.362701
   10.000000    4.817876    4.781942    5.379986
   10.100000    4.947069    4.819375    5.538995
   10.200000    4.934053    4.895906    5.811025
   10.300000    4.920537    4.967646    5.498918
   10.400000    4.956885    4.994823    5.083259
   10.500000    5.029629    5.063942    4.863158
   10.600000    5.017853    4.968801    4.581937
   10.700000    4.724688    4.650946    4.209626
   10.800000    4.372713    4.326210    4.002358
   10.900000    4.248239    4.282769    4.166680
   11.000000    4.104370    4.175382    4.121509
   11.100000    4.137351    4.170264    3.971246
   11.200000    4.028351    4.080212    3.848755
   11.300000    3.848042    3.938072    3.993271
   11.400000    3.632048    3.761859    4.007125
   11.500000    3.448099    3.547401    3.986812
   11.600000    3.546334    3.566001    3.932789
   11.700000    3.389591    3.431184    3.749900
   12.000000    3.088288    3.188965    3.220844
   12.500000    2.952315    3.009932    3.559592
   13.000000    2.311574    2.379744    2.276588
   13.500000    1.908220    1.875865    1.829010
   14.000000    1.772948    1.775869    1.555979
   14.500000    1.393407    1.451631    1.446395
   15.000000    1.224793    1.228592    1.574597
   15.500000    1.076674    1.117117    1.079658
   16.000000    0.956036    1.007439    0.983394
   16.500000    0.799776    0.848554    0.800747
   17.000000    0.739594    0.783567    0.741322
   17.500000    0.702847    0.725990    0.851601
   18.000000    0.737267    0.732139    0.779912
   18.500000    0.674357    0.683076    0.645387
   19.000000    0.581877    0.584550    0.642353
   19.500000    0.576115    0.561598    0.575622
   20.000000    0.488595    0.496207    0.482516
   20.500000    0.472638    0.470478    0.489992
   21.000000    0.436622    0.425510    0.431427
   21.500000    0.447698    0.471646    0.421758
   22.000000    0.452892    0.446155    0.411963
   22.500000    0.369068    0.381244    0.378645
   23.000000    0.352051    0.350166    0.357942
   23.500000    0.301940    0.302466    0.325509
```

Every transition under 30 eV was moved up by the 1.218 eV that brings the gap to HSE06's, with its dipole kept, and ε₁ was found again. That takes the mean static permittivity from 4.23 to 3.79, with principal values from 3.66 to 3.88.

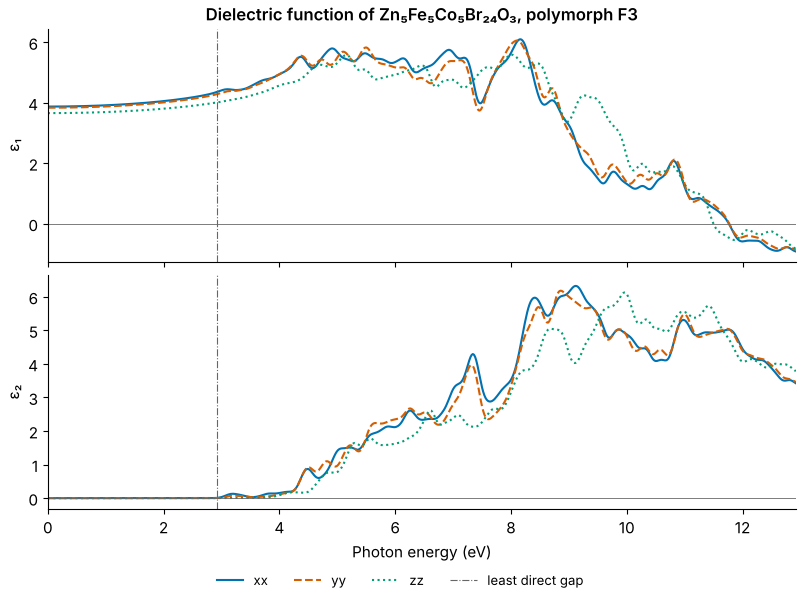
Ordering F3-1 (P1). The real (top) and imaginary (bottom) diagonal parts of the dielectric tensor from independent transitions in r²SCAN+rVV10+U, moved up by 1.22 eV to HSE06's gap, smoothed by 0.05 eV.

The table gives the tensor that results, in the axes above, each value as a mean over 0.02 eV. The complex index is n + ik = √ε, the absorption coefficient is α = 4πk/λ, and the reflectance face on is |(√ε − 1)/(√ε + 1)|². In the table n, k and α are those of the mean of the tensor's diagonal, and R is the mean over its three principal polarisations.

| Energy (eV) | ε₁ xx | ε₁ yy | ε₁ zz | ε₁ xy | ε₁ xz | ε₁ yz | ε₂ xx | ε₂ yy | ε₂ zz | ε₂ xy | ε₂ xz | ε₂ yz | n | k | α (1/µm) | R (%) |
| --- | --- | --- | --- | --- | --- | --- | --- | --- | --- | --- | --- | --- | --- | --- | --- | --- |
| 0.0 | 3.87 | 3.84 | 3.66 | 0.01 | 0.00 | 0.01 | 0.00 | 0.00 | 0.00 | 0.00 | 0.00 | 0.00 | 1.947 | 0.000 | 0.00 | 10.3 |
| 0.5 | 3.88 | 3.85 | 3.67 | 0.01 | 0.00 | 0.01 | 0.00 | 0.00 | 0.00 | 0.00 | 0.00 | 0.00 | 1.949 | 0.000 | 0.00 | 10.4 |
| 1.0 | 3.92 | 3.88 | 3.69 | 0.01 | 0.00 | 0.02 | 0.00 | 0.00 | 0.00 | 0.00 | 0.00 | 0.00 | 1.956 | 0.000 | 0.00 | 10.5 |
| 1.5 | 3.97 | 3.93 | 3.74 | 0.01 | 0.00 | 0.02 | 0.00 | 0.00 | 0.00 | 0.00 | 0.00 | 0.00 | 1.970 | 0.000 | 0.00 | 10.7 |
| 2.0 | 4.05 | 4.01 | 3.80 | 0.01 | 0.00 | 0.02 | 0.00 | 0.00 | 0.00 | 0.00 | 0.00 | 0.00 | 1.989 | 0.000 | 0.00 | 10.9 |
| 2.1 | 4.08 | 4.03 | 3.82 | 0.01 | 0.00 | 0.02 | 0.00 | 0.00 | 0.00 | 0.00 | 0.00 | 0.00 | 1.994 | 0.000 | 0.00 | 11.0 |
| 2.2 | 4.10 | 4.05 | 3.84 | 0.01 | 0.00 | 0.02 | 0.00 | 0.00 | 0.00 | 0.00 | 0.00 | 0.00 | 1.999 | 0.000 | 0.00 | 11.1 |
| 2.3 | 4.12 | 4.08 | 3.86 | 0.01 | 0.00 | 0.02 | 0.00 | 0.00 | 0.00 | 0.00 | 0.00 | 0.00 | 2.005 | 0.000 | 0.00 | 11.2 |
| 2.4 | 4.15 | 4.10 | 3.88 | 0.01 | 0.00 | 0.02 | 0.00 | 0.00 | 0.00 | 0.00 | 0.00 | 0.00 | 2.011 | 0.000 | 0.00 | 11.3 |
| 2.5 | 4.18 | 4.13 | 3.90 | 0.01 | 0.00 | 0.02 | 0.00 | 0.00 | 0.00 | 0.00 | 0.00 | 0.00 | 2.017 | 0.000 | 0.00 | 11.4 |
| 2.6 | 4.21 | 4.16 | 3.92 | 0.01 | 0.00 | 0.02 | 0.00 | 0.00 | 0.00 | 0.00 | 0.00 | 0.00 | 2.024 | 0.000 | 0.00 | 11.5 |
| 2.7 | 4.25 | 4.19 | 3.95 | 0.01 | 0.00 | 0.02 | 0.00 | 0.00 | 0.00 | 0.00 | 0.00 | 0.00 | 2.032 | 0.000 | 0.00 | 11.6 |
| 2.8 | 4.29 | 4.23 | 3.97 | 0.01 | 0.00 | 0.02 | 0.00 | 0.00 | 0.00 | 0.00 | 0.00 | 0.00 | 2.041 | 0.000 | 0.00 | 11.7 |
| 2.9 | 4.34 | 4.27 | 4.00 | 0.01 | 0.00 | 0.02 | 0.00 | 0.00 | 0.00 | 0.00 | 0.00 | 0.00 | 2.051 | 0.000 | 0.00 | 11.9 |
| 3.0 | 4.41 | 4.33 | 4.04 | 0.01 | 0.00 | 0.02 | 0.03 | 0.00 | 0.00 | 0.00 | 0.00 | 0.00 | 2.064 | 0.002 | 0.07 | 12.0 |
| 3.1 | 4.46 | 4.39 | 4.07 | 0.01 | 0.00 | 0.02 | 0.10 | 0.04 | 0.00 | -0.01 | 0.00 | 0.00 | 2.075 | 0.012 | 0.37 | 12.2 |
| 3.2 | 4.42 | 4.38 | 4.10 | 0.02 | 0.00 | 0.02 | 0.14 | 0.08 | 0.01 | -0.01 | 0.00 | 0.01 | 2.074 | 0.018 | 0.59 | 12.2 |
| 3.3 | 4.42 | 4.41 | 4.14 | 0.03 | 0.00 | 0.02 | 0.11 | 0.06 | 0.01 | 0.01 | 0.00 | 0.01 | 2.080 | 0.014 | 0.46 | 12.3 |
| 3.4 | 4.45 | 4.44 | 4.18 | 0.01 | 0.01 | 0.02 | 0.06 | 0.06 | 0.01 | 0.01 | 0.00 | 0.00 | 2.088 | 0.010 | 0.36 | 12.4 |
| 3.5 | 4.54 | 4.50 | 4.23 | 0.01 | 0.01 | 0.02 | 0.03 | 0.02 | 0.00 | 0.00 | 0.00 | 0.00 | 2.103 | 0.004 | 0.15 | 12.6 |
| 3.6 | 4.65 | 4.59 | 4.29 | 0.01 | 0.01 | 0.02 | 0.03 | 0.03 | 0.01 | 0.00 | 0.00 | 0.00 | 2.123 | 0.006 | 0.21 | 12.9 |
| 3.7 | 4.74 | 4.66 | 4.34 | 0.02 | 0.01 | 0.02 | 0.08 | 0.05 | 0.02 | 0.00 | 0.01 | 0.01 | 2.140 | 0.012 | 0.43 | 13.2 |
| 3.8 | 4.78 | 4.75 | 4.41 | 0.02 | 0.00 | 0.02 | 0.14 | 0.05 | 0.02 | 0.01 | 0.01 | 0.00 | 2.156 | 0.016 | 0.63 | 13.4 |
| 3.9 | 4.83 | 4.85 | 4.49 | 0.00 | -0.01 | 0.02 | 0.13 | 0.07 | 0.04 | 0.01 | 0.00 | 0.00 | 2.174 | 0.019 | 0.75 | 13.7 |
| 4.0 | 4.94 | 4.95 | 4.57 | -0.01 | 0.02 | 0.02 | 0.15 | 0.12 | 0.08 | 0.00 | -0.01 | -0.01 | 2.196 | 0.027 | 1.08 | 14.0 |
| 4.1 | 5.04 | 5.04 | 4.63 | -0.01 | 0.03 | 0.03 | 0.19 | 0.15 | 0.14 | -0.02 | 0.01 | -0.01 | 2.215 | 0.036 | 1.51 | 14.3 |
| 4.2 | 5.16 | 5.20 | 4.66 | 0.00 | 0.01 | 0.04 | 0.18 | 0.16 | 0.18 | -0.03 | 0.01 | 0.01 | 2.238 | 0.039 | 1.67 | 14.6 |
| 4.3 | 5.46 | 5.48 | 4.71 | 0.01 | 0.02 | 0.02 | 0.28 | 0.29 | 0.17 | -0.04 | 0.01 | 0.02 | 2.285 | 0.055 | 2.38 | 15.3 |
| 4.4 | 5.56 | 5.60 | 4.81 | 0.05 | 0.03 | 0.01 | 0.74 | 0.72 | 0.16 | -0.04 | 0.01 | 0.00 | 2.310 | 0.116 | 5.18 | 15.8 |
| 4.5 | 5.21 | 5.31 | 5.00 | 0.03 | 0.03 | 0.00 | 0.93 | 0.98 | 0.17 | 0.04 | 0.02 | 0.00 | 2.280 | 0.152 | 6.93 | 15.5 |
| 4.6 | 5.11 | 5.18 | 5.20 | -0.08 | 0.07 | -0.02 | 0.66 | 0.77 | 0.34 | -0.04 | 0.02 | -0.05 | 2.276 | 0.130 | 6.04 | 15.3 |
| 4.7 | 5.40 | 5.47 | 5.27 | 0.08 | 0.08 | 0.09 | 0.58 | 0.85 | 0.56 | -0.17 | 0.13 | -0.12 | 2.324 | 0.143 | 6.80 | 16.0 |
| 4.8 | 5.64 | 5.36 | 5.22 | 0.17 | -0.07 | 0.16 | 0.74 | 1.16 | 0.76 | 0.01 | 0.16 | 0.03 | 2.333 | 0.189 | 9.21 | 16.3 |
| 4.9 | 5.85 | 5.20 | 5.16 | 0.07 | -0.12 | 0.05 | 1.05 | 1.00 | 0.77 | 0.10 | -0.01 | 0.07 | 2.333 | 0.201 | 9.98 | 16.3 |
| 5.0 | 5.69 | 5.51 | 5.31 | -0.08 | 0.01 | 0.04 | 1.46 | 0.90 | 0.75 | 0.05 | -0.03 | 0.00 | 2.356 | 0.220 | 11.16 | 16.7 |
| 5.1 | 5.46 | 5.75 | 5.55 | -0.01 | 0.03 | 0.09 | 1.48 | 1.27 | 0.96 | -0.13 | 0.04 | 0.01 | 2.378 | 0.260 | 13.43 | 17.1 |
| 5.2 | 5.43 | 5.54 | 5.61 | 0.11 | 0.02 | 0.09 | 1.52 | 1.62 | 1.43 | -0.06 | 0.10 | 0.05 | 2.373 | 0.322 | 16.95 | 17.3 |
| 5.3 | 5.34 | 5.29 | 5.18 | 0.11 | -0.07 | 0.06 | 1.46 | 1.48 | 1.71 | -0.01 | 0.10 | 0.06 | 2.320 | 0.334 | 17.96 | 16.7 |
| 5.4 | 5.57 | 5.62 | 5.05 | 0.10 | -0.09 | 0.07 | 1.44 | 1.34 | 1.52 | 0.04 | 0.03 | 0.05 | 2.347 | 0.305 | 16.68 | 16.9 |
| 5.5 | 5.67 | 5.92 | 5.14 | 0.06 | -0.04 | 0.08 | 1.77 | 1.83 | 1.70 | 0.04 | 0.01 | 0.08 | 2.390 | 0.369 | 20.57 | 17.8 |
| 5.6 | 5.49 | 5.58 | 4.82 | 0.06 | -0.05 | 0.09 | 1.93 | 2.25 | 1.81 | 0.03 | 0.04 | 0.11 | 2.340 | 0.426 | 24.19 | 17.4 |
| 5.7 | 5.46 | 5.32 | 4.76 | 0.05 | -0.08 | 0.03 | 1.96 | 2.23 | 1.59 | 0.04 | 0.00 | 0.19 | 2.314 | 0.416 | 24.05 | 17.0 |
| 5.8 | 5.44 | 5.28 | 4.84 | 0.02 | -0.02 | -0.09 | 2.09 | 2.21 | 1.58 | 0.01 | -0.06 | 0.16 | 2.317 | 0.423 | 24.85 | 17.1 |
| 5.9 | 5.30 | 5.23 | 4.88 | 0.09 | 0.07 | -0.12 | 2.15 | 2.31 | 1.59 | -0.02 | 0.02 | 0.05 | 2.308 | 0.437 | 26.14 | 17.1 |
| 6.0 | 5.34 | 5.16 | 4.93 | 0.11 | 0.00 | -0.08 | 2.10 | 2.35 | 1.62 | 0.03 | 0.12 | 0.00 | 2.310 | 0.438 | 26.62 | 17.1 |
| 6.1 | 5.47 | 5.17 | 4.98 | 0.12 | -0.08 | -0.06 | 2.20 | 2.37 | 1.65 | 0.08 | 0.09 | -0.02 | 2.325 | 0.446 | 27.59 | 17.4 |
| 6.2 | 5.45 | 5.16 | 5.07 | 0.05 | -0.10 | -0.02 | 2.58 | 2.64 | 1.76 | 0.15 | 0.05 | -0.08 | 2.340 | 0.497 | 31.23 | 17.9 |
| 6.3 | 5.02 | 4.77 | 5.09 | -0.02 | -0.12 | 0.09 | 2.61 | 2.68 | 1.84 | 0.10 | -0.01 | -0.04 | 2.287 | 0.519 | 33.17 | 17.5 |
| 6.4 | 5.01 | 4.81 | 5.22 | -0.02 | -0.03 | 0.06 | 2.34 | 2.43 | 1.99 | 0.03 | -0.05 | 0.04 | 2.293 | 0.492 | 31.90 | 17.3 |
| 6.5 | 5.15 | 4.81 | 5.26 | 0.04 | 0.00 | 0.06 | 2.33 | 2.59 | 2.29 | 0.02 | 0.03 | 0.01 | 2.312 | 0.520 | 34.28 | 17.7 |
| 6.6 | 5.21 | 4.60 | 4.89 | 0.06 | -0.07 | 0.11 | 2.37 | 2.47 | 2.73 | 0.07 | 0.04 | 0.10 | 2.282 | 0.553 | 37.00 | 17.6 |
| 6.7 | 5.35 | 4.74 | 4.42 | 0.03 | -0.07 | -0.05 | 2.34 | 2.18 | 2.33 | 0.10 | -0.02 | 0.15 | 2.256 | 0.505 | 34.30 | 16.9 |
| 6.8 | 5.58 | 5.10 | 4.73 | -0.02 | -0.01 | -0.08 | 2.52 | 2.20 | 2.16 | 0.10 | -0.02 | 0.00 | 2.320 | 0.495 | 34.10 | 17.6 |
| 6.9 | 5.78 | 5.37 | 4.74 | -0.04 | 0.02 | 0.02 | 2.79 | 2.45 | 2.28 | 0.05 | 0.03 | -0.03 | 2.362 | 0.531 | 37.14 | 18.4 |
| 7.0 | 5.68 | 5.37 | 4.79 | -0.01 | -0.03 | 0.05 | 3.31 | 2.81 | 2.37 | 0.06 | 0.11 | 0.02 | 2.374 | 0.596 | 42.26 | 19.1 |
| 7.1 | 5.42 | 5.41 | 4.60 | -0.08 | -0.12 | 0.06 | 3.39 | 3.02 | 2.53 | 0.03 | 0.08 | 0.05 | 2.355 | 0.633 | 45.56 | 19.1 |
| 7.2 | 5.55 | 5.39 | 4.45 | -0.03 | -0.10 | 0.02 | 3.59 | 3.52 | 2.26 | -0.09 | 0.03 | 0.09 | 2.359 | 0.662 | 48.30 | 19.4 |
| 7.3 | 5.23 | 4.78 | 4.66 | 0.08 | -0.09 | 0.01 | 4.30 | 4.07 | 2.13 | -0.07 | 0.03 | 0.09 | 2.335 | 0.750 | 55.46 | 20.1 |
| 7.4 | 4.11 | 3.77 | 4.85 | 0.17 | -0.06 | -0.02 | 4.24 | 3.72 | 2.11 | 0.03 | 0.05 | 0.11 | 2.198 | 0.764 | 57.31 | 19.1 |
| 7.5 | 3.93 | 3.74 | 5.10 | 0.07 | -0.11 | -0.06 | 3.20 | 2.63 | 2.25 | 0.15 | 0.12 | 0.07 | 2.156 | 0.625 | 47.48 | 16.9 |
| 7.6 | 4.49 | 4.50 | 5.20 | 0.01 | -0.21 | -0.04 | 2.86 | 2.29 | 2.50 | 0.10 | 0.08 | 0.05 | 2.248 | 0.567 | 43.68 | 17.3 |
| 7.7 | 4.92 | 4.96 | 5.12 | 0.00 | -0.27 | -0.06 | 2.90 | 2.45 | 2.70 | 0.09 | 0.00 | 0.05 | 2.310 | 0.581 | 45.35 | 18.2 |
| 7.8 | 5.22 | 5.29 | 5.14 | -0.03 | -0.26 | -0.08 | 3.14 | 2.64 | 2.62 | 0.11 | -0.10 | 0.02 | 2.359 | 0.594 | 46.93 | 18.9 |
| 7.9 | 5.35 | 5.61 | 5.45 | -0.08 | -0.22 | -0.06 | 3.33 | 2.86 | 2.73 | 0.02 | -0.20 | -0.02 | 2.418 | 0.616 | 49.29 | 19.8 |
| 8.0 | 5.63 | 5.96 | 5.62 | 0.06 | -0.09 | -0.03 | 3.49 | 3.34 | 3.15 | -0.04 | -0.24 | -0.04 | 2.487 | 0.669 | 54.27 | 21.1 |
| 8.1 | 6.06 | 6.09 | 5.53 | 0.12 | 0.02 | -0.01 | 3.97 | 3.92 | 3.60 | 0.11 | -0.18 | -0.05 | 2.541 | 0.753 | 61.81 | 22.4 |
| 8.2 | 6.14 | 5.94 | 5.23 | 0.08 | 0.00 | 0.10 | 4.86 | 4.69 | 3.83 | 0.22 | -0.05 | -0.03 | 2.555 | 0.873 | 72.55 | 23.7 |
| 8.3 | 5.59 | 5.51 | 5.12 | -0.24 | -0.03 | 0.05 | 5.75 | 5.04 | 3.80 | 0.36 | -0.07 | 0.12 | 2.518 | 0.966 | 81.23 | 24.3 |
| 8.4 | 4.73 | 5.26 | 5.26 | -0.43 | -0.04 | -0.06 | 6.02 | 5.51 | 3.96 | -0.20 | -0.01 | 0.07 | 2.482 | 1.040 | 88.52 | 24.9 |
| 8.5 | 4.03 | 4.40 | 5.35 | 0.17 | -0.15 | -0.05 | 5.85 | 5.80 | 4.40 | -0.32 | -0.05 | 0.02 | 2.413 | 1.108 | 95.48 | 25.3 |
| 8.6 | 3.90 | 4.07 | 4.93 | 0.21 | -0.08 | -0.04 | 5.39 | 5.16 | 5.00 | 0.11 | -0.15 | -0.04 | 2.349 | 1.104 | 96.21 | 24.5 |
| 8.7 | 4.14 | 4.62 | 4.35 | 0.02 | -0.05 | 0.05 | 5.49 | 5.37 | 5.05 | 0.15 | -0.11 | -0.04 | 2.370 | 1.119 | 98.67 | 24.8 |
| 8.8 | 3.93 | 4.16 | 4.02 | -0.02 | -0.03 | 0.10 | 5.96 | 6.19 | 5.03 | 0.10 | -0.09 | 0.03 | 2.349 | 1.218 | 108.64 | 26.0 |
| 8.9 | 3.48 | 3.39 | 3.50 | -0.01 | -0.09 | 0.05 | 6.03 | 6.16 | 4.93 | 0.14 | -0.03 | 0.14 | 2.250 | 1.268 | 114.36 | 26.0 |
| 9.0 | 3.30 | 3.04 | 3.30 | -0.14 | -0.20 | -0.06 | 6.11 | 6.00 | 4.27 | 0.14 | -0.13 | 0.12 | 2.185 | 1.249 | 113.97 | 25.2 |
| 9.1 | 2.84 | 2.73 | 3.79 | -0.14 | -0.09 | -0.08 | 6.37 | 5.85 | 3.96 | 0.01 | -0.26 | 0.04 | 2.163 | 1.247 | 114.98 | 25.2 |
| 9.2 | 2.21 | 2.51 | 4.24 | -0.09 | -0.04 | -0.03 | 6.24 | 5.74 | 4.21 | 0.00 | -0.22 | 0.01 | 2.139 | 1.261 | 117.59 | 25.7 |
| 9.3 | 1.93 | 2.38 | 4.23 | -0.09 | 0.02 | -0.02 | 5.85 | 5.62 | 4.68 | -0.01 | -0.28 | 0.02 | 2.114 | 1.273 | 120.00 | 25.8 |
| 9.4 | 1.74 | 2.10 | 4.17 | -0.06 | 0.09 | -0.01 | 5.71 | 5.72 | 4.86 | -0.03 | -0.18 | 0.08 | 2.088 | 1.300 | 123.88 | 26.2 |
| 9.5 | 1.50 | 1.61 | 4.14 | -0.04 | 0.06 | -0.12 | 5.50 | 5.48 | 5.28 | 0.00 | -0.17 | 0.03 | 2.043 | 1.326 | 127.69 | 26.6 |
| 9.6 | 1.24 | 1.48 | 3.75 | -0.11 | 0.09 | -0.04 | 5.07 | 4.87 | 5.64 | -0.02 | -0.18 | -0.07 | 1.972 | 1.317 | 128.15 | 26.0 |
| 9.7 | 1.62 | 1.94 | 3.37 | -0.06 | 0.12 | 0.06 | 4.67 | 4.65 | 5.70 | -0.11 | -0.17 | -0.02 | 1.978 | 1.266 | 124.44 | 24.6 |
| 9.8 | 1.76 | 1.95 | 3.18 | 0.04 | 0.18 | 0.06 | 5.01 | 5.01 | 5.74 | -0.06 | -0.13 | 0.06 | 2.004 | 1.311 | 130.22 | 25.5 |
| 9.9 | 1.44 | 1.65 | 2.95 | -0.02 | 0.15 | 0.00 | 5.01 | 5.04 | 6.04 | -0.02 | -0.02 | 0.11 | 1.968 | 1.363 | 136.76 | 26.4 |
| 10.0 | 1.32 | 1.34 | 2.19 | 0.03 | 0.06 | -0.06 | 4.87 | 4.88 | 6.19 | -0.11 | -0.04 | 0.07 | 1.893 | 1.403 | 142.20 | 26.8 |
| 10.1 | 1.16 | 1.32 | 1.67 | 0.11 | 0.09 | -0.02 | 4.75 | 4.42 | 5.56 | -0.01 | -0.07 | 0.05 | 1.801 | 1.363 | 139.56 | 25.7 |
| 10.2 | 1.17 | 1.65 | 1.91 | 0.08 | 0.09 | -0.04 | 4.44 | 4.37 | 5.11 | 0.05 | -0.06 | 0.09 | 1.800 | 1.289 | 133.30 | 24.3 |
| 10.3 | 1.29 | 1.56 | 2.02 | 0.02 | 0.11 | -0.09 | 4.50 | 4.59 | 5.35 | 0.06 | -0.07 | 0.07 | 1.831 | 1.315 | 137.29 | 24.9 |
| 10.4 | 1.06 | 1.39 | 1.63 | 0.00 | 0.12 | -0.12 | 4.30 | 4.31 | 5.24 | 0.06 | -0.04 | 0.02 | 1.757 | 1.314 | 138.51 | 24.7 |
| 10.5 | 1.38 | 1.73 | 1.75 | -0.04 | 0.16 | -0.08 | 4.03 | 4.30 | 5.01 | -0.02 | -0.03 | -0.04 | 1.782 | 1.247 | 132.74 | 23.3 |
| 10.6 | 1.51 | 1.55 | 1.68 | 0.10 | 0.11 | -0.01 | 4.16 | 4.49 | 5.05 | -0.03 | 0.08 | -0.02 | 1.790 | 1.276 | 137.04 | 23.9 |
| 10.7 | 1.74 | 1.68 | 1.79 | 0.07 | 0.02 | 0.00 | 4.04 | 4.17 | 4.90 | 0.11 | 0.02 | 0.03 | 1.794 | 1.218 | 132.14 | 22.7 |
| 10.8 | 2.19 | 2.18 | 1.97 | 0.01 | 0.05 | -0.03 | 4.54 | 4.49 | 5.21 | 0.06 | -0.02 | 0.04 | 1.912 | 1.241 | 135.86 | 23.7 |
| 10.9 | 1.81 | 2.02 | 1.66 | 0.10 | 0.08 | -0.06 | 5.24 | 5.25 | 5.54 | 0.12 | 0.00 | 0.05 | 1.934 | 1.381 | 152.58 | 26.4 |
| 11.0 | 1.20 | 1.31 | 1.29 | -0.10 | 0.08 | -0.07 | 5.36 | 5.57 | 5.57 | 0.25 | 0.03 | -0.02 | 1.858 | 1.480 | 164.97 | 28.2 |
| 11.1 | 0.77 | 0.69 | 1.05 | -0.19 | 0.00 | 0.03 | 5.03 | 5.18 | 5.40 | 0.02 | 0.07 | 0.03 | 1.747 | 1.489 | 167.54 | 28.5 |
| 11.2 | 0.86 | 0.75 | 1.03 | -0.08 | -0.04 | -0.08 | 4.81 | 4.79 | 5.37 | -0.01 | -0.03 | 0.10 | 1.725 | 1.447 | 164.22 | 27.5 |
| 11.3 | 0.82 | 0.84 | 0.96 | -0.07 | -0.02 | -0.10 | 4.93 | 4.81 | 5.48 | -0.01 | -0.07 | 0.00 | 1.735 | 1.462 | 167.44 | 27.8 |
| 11.4 | 0.64 | 0.75 | 0.57 | -0.07 | 0.03 | -0.03 | 4.95 | 4.89 | 5.81 | -0.03 | -0.13 | 0.02 | 1.719 | 1.517 | 175.25 | 29.0 |
| 11.5 | 0.52 | 0.64 | -0.07 | -0.02 | 0.15 | -0.08 | 4.92 | 4.94 | 5.57 | -0.06 | -0.11 | 0.06 | 1.661 | 1.548 | 180.42 | 29.9 |
| 11.6 | 0.38 | 0.45 | -0.30 | 0.04 | 0.20 | -0.15 | 4.95 | 4.98 | 5.15 | -0.02 | 0.00 | 0.05 | 1.614 | 1.558 | 183.12 | 30.3 |
| 11.7 | 0.21 | 0.27 | -0.38 | 0.04 | 0.13 | -0.19 | 5.00 | 5.05 | 4.90 | 0.05 | 0.10 | -0.05 | 1.583 | 1.574 | 186.61 | 30.9 |
| 11.8 | -0.13 | -0.13 | -0.53 | -0.04 | 0.06 | -0.08 | 5.04 | 5.02 | 4.64 | 0.10 | 0.10 | -0.16 | 1.524 | 1.607 | 192.24 | 32.0 |
| 11.9 | -0.51 | -0.44 | -0.56 | -0.10 | -0.02 | 0.04 | 4.80 | 4.72 | 4.28 | 0.02 | 0.09 | -0.04 | 1.436 | 1.602 | 193.22 | 32.4 |
| 12.0 | -0.61 | -0.46 | -0.31 | -0.06 | -0.04 | -0.08 | 4.41 | 4.35 | 4.01 | -0.02 | 0.01 | 0.02 | 1.382 | 1.541 | 187.37 | 31.3 |
| 12.1 | -0.55 | -0.37 | -0.17 | -0.03 | 0.00 | -0.06 | 4.25 | 4.28 | 4.14 | -0.03 | -0.03 | -0.08 | 1.392 | 1.518 | 186.11 | 30.6 |
| 12.2 | -0.57 | -0.45 | -0.31 | 0.00 | 0.02 | -0.04 | 4.14 | 4.20 | 4.13 | -0.01 | -0.02 | -0.01 | 1.367 | 1.521 | 188.02 | 30.9 |
| 12.3 | -0.56 | -0.47 | -0.37 | 0.01 | 0.02 | -0.12 | 4.12 | 4.16 | 4.00 | 0.01 | -0.05 | -0.05 | 1.352 | 1.515 | 188.87 | 30.9 |
| 12.4 | -0.76 | -0.63 | -0.31 | -0.01 | 0.08 | -0.05 | 4.07 | 4.11 | 3.86 | 0.06 | -0.03 | -0.16 | 1.321 | 1.520 | 191.02 | 31.3 |
| 12.5 | -0.86 | -0.73 | -0.22 | -0.08 | 0.06 | 0.06 | 3.87 | 3.96 | 3.96 | 0.03 | 0.00 | -0.10 | 1.299 | 1.514 | 191.76 | 31.5 |
| 12.6 | -0.92 | -0.84 | -0.39 | -0.03 | 0.08 | 0.01 | 3.67 | 3.81 | 4.01 | -0.04 | 0.00 | -0.01 | 1.261 | 1.519 | 193.99 | 32.1 |
| 12.7 | -0.81 | -0.81 | -0.46 | 0.02 | 0.06 | -0.01 | 3.47 | 3.57 | 3.98 | 0.02 | 0.04 | -0.04 | 1.234 | 1.489 | 191.71 | 31.7 |
| 12.8 | -0.76 | -0.76 | -0.68 | -0.03 | 0.04 | -0.01 | 3.54 | 3.57 | 3.97 | 0.03 | 0.02 | -0.03 | 1.231 | 1.500 | 194.56 | 31.9 |
| 12.9 | -0.93 | -0.86 | -0.83 | -0.03 | 0.06 | 0.00 | 3.43 | 3.46 | 3.78 | 0.00 | 0.03 | -0.08 | 1.181 | 1.507 | 196.99 | 32.8 |
| 13.0 | -0.87 | -0.85 | -0.91 | -0.02 | 0.03 | 0.06 | 3.26 | 3.32 | 3.61 | 0.01 | 0.06 | -0.04 | 1.147 | 1.481 | 195.18 | 32.6 |
| 13.5 | -0.89 | -0.91 | -0.74 | -0.06 | 0.04 | -0.08 | 3.12 | 3.15 | 3.38 | -0.02 | 0.11 | 0.00 | 1.112 | 1.444 | 197.63 | 32.1 |
| 14.0 | -1.20 | -1.26 | -1.56 | -0.05 | 0.02 | 0.00 | 2.43 | 2.45 | 2.53 | -0.03 | -0.02 | 0.00 | 0.856 | 1.440 | 204.37 | 37.9 |
| 14.5 | -1.06 | -1.06 | -1.21 | 0.01 | -0.02 | 0.01 | 1.96 | 1.96 | 2.16 | -0.07 | -0.03 | 0.00 | 0.774 | 1.308 | 192.25 | 36.3 |
| 15.0 | -0.94 | -0.88 | -0.94 | -0.02 | 0.02 | -0.02 | 1.76 | 1.85 | 1.66 | -0.03 | 0.01 | -0.03 | 0.729 | 1.204 | 183.07 | 34.4 |
| 15.5 | -0.95 | -0.88 | -0.75 | 0.01 | 0.03 | 0.02 | 1.54 | 1.52 | 1.52 | 0.00 | 0.02 | -0.03 | 0.668 | 1.144 | 179.72 | 34.7 |
| 16.0 | -0.75 | -0.76 | -0.56 | 0.01 | 0.01 | -0.03 | 1.28 | 1.29 | 1.56 | -0.02 | 0.05 | 0.01 | 0.651 | 1.055 | 171.14 | 32.5 |
| 16.5 | -0.62 | -0.61 | -0.79 | -0.01 | 0.00 | 0.01 | 1.18 | 1.24 | 1.24 | 0.01 | 0.03 | 0.00 | 0.600 | 1.018 | 170.22 | 33.2 |
| 17.0 | -0.58 | -0.56 | -0.59 | -0.02 | 0.00 | -0.01 | 1.01 | 1.05 | 1.07 | -0.03 | 0.00 | 0.00 | 0.553 | 0.939 | 161.86 | 32.9 |
| 17.5 | -0.47 | -0.47 | -0.52 | 0.01 | 0.01 | -0.01 | 0.85 | 0.86 | 0.86 | -0.02 | 0.03 | -0.03 | 0.498 | 0.858 | 152.14 | 33.2 |
| 18.0 | -0.30 | -0.31 | -0.29 | 0.00 | -0.02 | 0.00 | 0.75 | 0.80 | 0.75 | 0.00 | 0.01 | -0.01 | 0.512 | 0.748 | 136.49 | 28.1 |
| 18.5 | -0.22 | -0.22 | -0.12 | 0.01 | -0.01 | 0.00 | 0.73 | 0.72 | 0.77 | -0.01 | 0.01 | 0.01 | 0.537 | 0.687 | 128.79 | 24.3 |
| 19.0 | -0.12 | -0.13 | -0.18 | 0.01 | 0.00 | 0.00 | 0.71 | 0.76 | 0.86 | 0.00 | -0.01 | -0.01 | 0.567 | 0.684 | 131.69 | 22.4 |
| 19.5 | -0.13 | -0.15 | -0.20 | 0.00 | 0.00 | 0.01 | 0.71 | 0.72 | 0.74 | -0.01 | 0.00 | -0.01 | 0.538 | 0.672 | 132.87 | 23.6 |
| 20.0 | -0.09 | -0.09 | -0.07 | 0.00 | 0.00 | 0.00 | 0.59 | 0.61 | 0.63 | -0.01 | 0.00 | 0.00 | 0.517 | 0.592 | 120.00 | 22.0 |
| 20.5 | -0.02 | -0.03 | -0.09 | 0.01 | 0.00 | 0.00 | 0.58 | 0.60 | 0.61 | -0.01 | 0.00 | -0.01 | 0.527 | 0.568 | 118.10 | 20.6 |
| 21.0 | -0.01 | -0.01 | -0.05 | 0.00 | 0.00 | 0.01 | 0.55 | 0.56 | 0.51 | -0.01 | 0.00 | 0.00 | 0.508 | 0.532 | 113.27 | 20.6 |
| 21.5 | 0.05 | 0.05 | 0.05 | 0.00 | 0.00 | 0.00 | 0.49 | 0.47 | 0.47 | 0.00 | -0.01 | 0.00 | 0.516 | 0.465 | 101.29 | 17.9 |
| 22.0 | 0.10 | 0.11 | 0.06 | 0.01 | 0.00 | 0.00 | 0.43 | 0.44 | 0.45 | 0.00 | 0.00 | -0.01 | 0.518 | 0.423 | 94.34 | 16.5 |
| 22.5 | 0.16 | 0.16 | 0.14 | 0.01 | 0.00 | 0.00 | 0.44 | 0.47 | 0.44 | 0.00 | 0.00 | 0.00 | 0.560 | 0.401 | 91.40 | 13.7 |
| 23.0 | 0.17 | 0.16 | 0.15 | 0.00 | 0.00 | 0.00 | 0.49 | 0.50 | 0.43 | 0.01 | -0.01 | 0.00 | 0.573 | 0.412 | 96.04 | 13.3 |
| 23.5 | 0.14 | 0.14 | 0.16 | 0.01 | 0.01 | 0.00 | 0.40 | 0.40 | 0.40 | 0.00 | 0.00 | 0.00 | 0.535 | 0.376 | 89.57 | 14.3 |
| 24.0 | 0.19 | 0.17 | 0.19 | 0.01 | 0.00 | 0.00 | 0.36 | 0.37 | 0.36 | 0.00 | 0.00 | 0.00 | 0.542 | 0.336 | 81.81 | 13.0 |
| 24.5 | 0.18 | 0.17 | 0.21 | 0.00 | 0.00 | 0.00 | 0.34 | 0.35 | 0.34 | 0.00 | 0.00 | 0.00 | 0.540 | 0.320 | 79.34 | 12.7 |
| 25.0 | 0.23 | 0.22 | 0.24 | 0.00 | 0.00 | 0.00 | 0.30 | 0.30 | 0.31 | 0.00 | 0.00 | 0.00 | 0.554 | 0.275 | 69.76 | 11.0 |

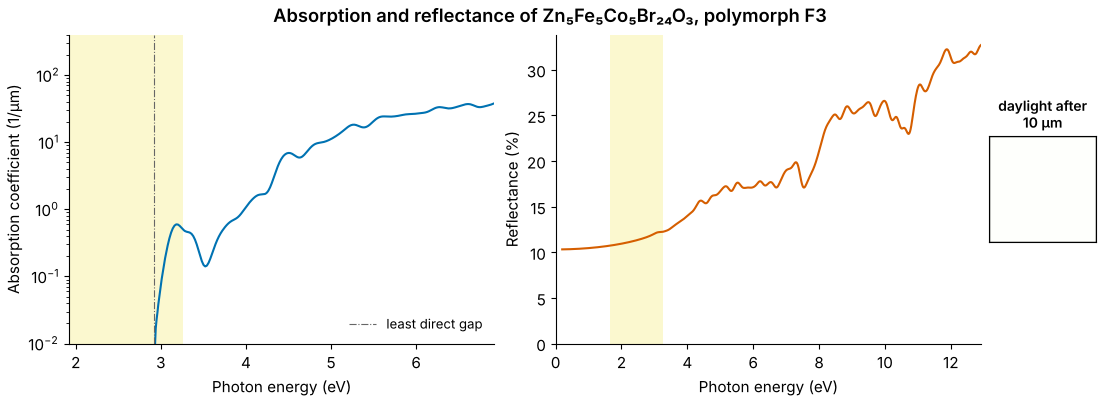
Ordering F3-1 (P1). The absorption coefficient of the mean permittivity (left), and the reflectance face on as a mean over polarisations, smoothed by 0.05 eV (middle), moved up by 1.22 eV to HSE06's gap. Yellow marks the visible range. The square is the colour of daylight after 10 µm of the crystal, with no loss to reflection.

Daylight that has passed 10 µm of the crystal has the CIELAB coordinates L* 100, a* -1, b* 2, which is colourless. With no shift it has L* 48, a* -57, b* 65, which is yellow-green. Daylight and the eye are the CIE's standards, D65 and the observer of 1931. Excitons, which are left out, absorb below the gap, and so could colour it.

These are the most prominent peaks of the mean ε₂ between bands below 13 eV, after smoothing by 0.1 eV. The shares are those of the transitions within 0.25 eV of each, by the shells on which they start and end.

| Energy (eV) | ε₂ | Largest shares |
| --- | --- | --- |
| 7.30 | 3.30 | Br p → Fe d 16%, Br p → Br p 13% and Br p → Zn s 9% |
| 8.86 | 5.62 | Br p → Br p 15% and Br p → Br d 9% |
| 11.00 | 5.31 | Br p → Br d 16% and Br p → Br p 13% |

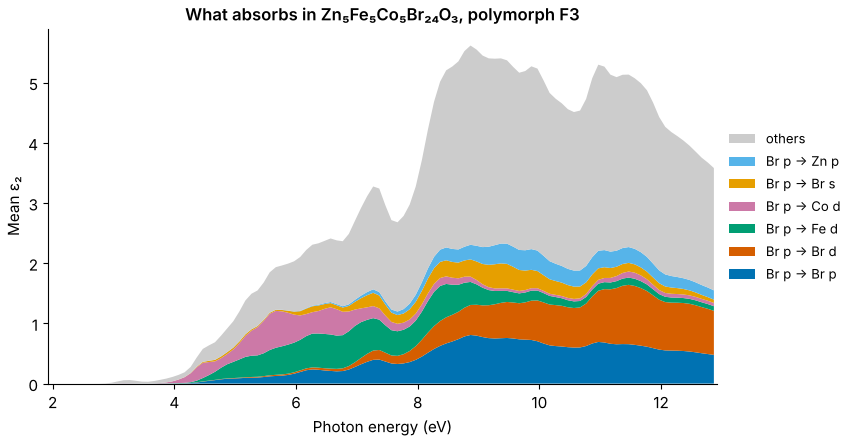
Ordering F3-1 (P1). The mean ε₂, moved up by 1.22 eV to HSE06's gap, smoothed by 0.1 eV and split by the shells on which its transitions start and end. The shares are those at the coarser mesh's points, by the states' weights in the atoms' spheres.

#### Energy loss and films

A fast electron loses energy in proportion to −Im(1/ε), which peaks at a plasmon, where ε₁ passes through zero. A peak at which ε₁ stays far from zero comes from transitions between bands, and the main plasmon can lie above the range shown. Local fields, which are left out, move such peaks, and transitions above 30 eV count here only by their static part. The curve is highest near the end of its range, and isn't reliable there, since local fields can damp such a rise strongly and the calculated bands are running out.

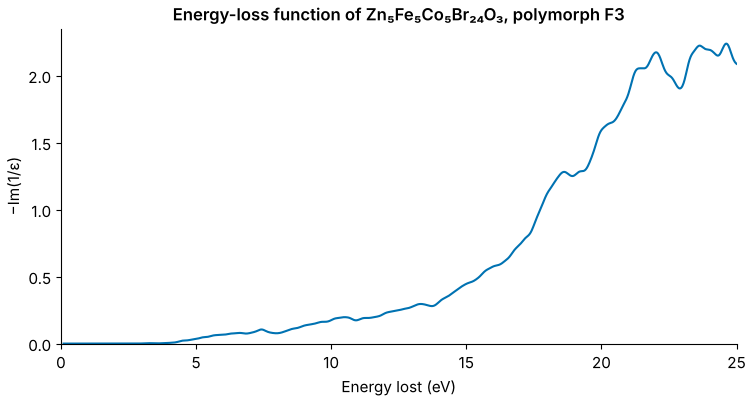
Ordering F3-1 (P1). The loss function of the mean permittivity, as fast electrons would see it at small angles, moved up by 1.22 eV to HSE06's gap, smoothed by 0.1 eV.

| Peak (eV) | −Im(1/ε) | ε₁ there | ε₂ there |
| --- | --- | --- | --- |
| 22.02 | 2.17 | 0.09 | 0.44 |

A free-standing film of thickness d passes the share |(1 − r²) e^(iδ) / (1 − r² e^(2iδ))|² of the light, with r = (√ε − 1)/(√ε + 1) and δ = 2π √ε d/λ. The table gives it in %, for the mean permittivity.

| Wavelength (nm) | 50 nm | 200 nm | 1000 nm |
| --- | --- | --- | --- |
| 193 | 14.2 | 0.1 | 0.0 |
| 248 | 48.9 | 7.7 | 0.0 |
| 355 | 61.9 | 62.6 | 73.1 |
| 405 | 60.8 | 93.3 | 62.6 |
| 486 | 64.8 | 69.3 | 71.0 |
| 589 | 70.1 | 69.0 | 80.6 |
| 656 | 73.4 | 83.0 | 98.7 |
| 1064 | 86.4 | 77.9 | 73.1 |
| 1550 | 92.8 | 65.8 | 65.9 |
| 2500 | 97.1 | 73.8 | 66.8 |

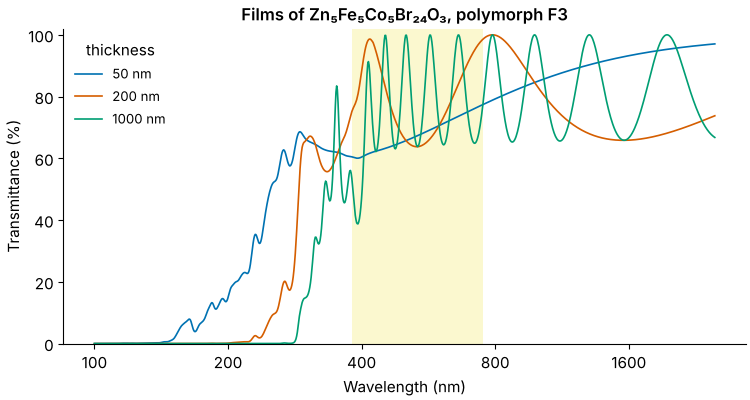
Ordering F3-1 (P1). The transmittance of free-standing films of fine grains, with their interference fringes, moved up by 1.22 eV to HSE06's gap. Yellow marks the visible range.

#### Refractive index

Under the gap the principal indices are the roots of the tensor's eigenvalues, and the birefringence is the greatest less the least. The lattice's part, which lowers the index in the infrared, is left out.

| Wavelength (nm) | Least | Middle | Greatest | Mean | Birefringence |
| --- | --- | --- | --- | --- | --- |
| 486 | 1.977 | 2.036 | 2.049 | 2.021 | 0.072 |
| 589 | 1.954 | 2.008 | 2.020 | 1.994 | 0.066 |
| 656 | 1.946 | 1.997 | 2.009 | 1.984 | 0.064 |
| 1064 | 1.924 | 1.972 | 1.984 | 1.960 | 0.059 |
| 1550 | 1.918 | 1.965 | 1.976 | 1.953 | 0.058 |
| 2500 | 1.914 | 1.961 | 1.972 | 1.949 | 0.057 |
| 5000 | 1.913 | 1.959 | 1.970 | 1.947 | 0.057 |

The Abbe number is (n₅₈₉ − 1)/(n₄₈₆ − n₆₅₆) = 0.9940/0.03660 = 27. Infrared phonons and excitons, which are missing, would both lower it.

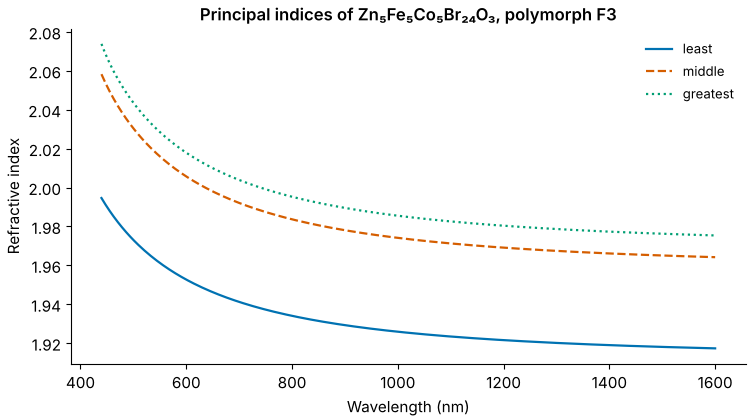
Ordering F3-1 (P1). The three principal refractive indices where the crystal doesn't absorb by direct transitions, moved up by 1.22 eV to HSE06's gap. The lattice's part is left out.

Up to 2.19 eV the mean permittivity fits Sellmeier's form n² = 2.2330 + 1.5560 λ²/(λ² − 0.03736), with λ in µm, and misses by 4.4e-05 as a root mean square. From it come the group index, n − λ dn/dλ, and the dispersion of the group velocity, λ³/(2πc²) d²n/dλ². The lattice's part, which turns the dispersion negative in the infrared, is left out.

| Wavelength (nm) | Index | Group index | Dispersion (fs²/mm) |
| --- | --- | --- | --- |
| 589 | 1.994 | 2.100 | 378 |
| 656 | 1.984 | 2.066 | 317 |
| 1064 | 1.960 | 1.988 | 165 |
| 1550 | 1.953 | 1.966 | 107 |
| 2500 | 1.949 | 1.954 | 65 |

#### As a solar absorber

A film of thickness d with a mirror behind it absorbs the share 1 − exp(−2αd) of each energy in the standard spectrum AM1.5G (ASTM G173, 1000 W/m²), which gives its short-circuit current J. Its dark current is taken as the emission of a perfect absorber with its gap of 2.9169 eV, without spin–orbit coupling, at 300 K: J₀ = 2πq (kT)³ (x² + 2x + 2) exp(−x)/(h³c²) = 3.53e-43 mA/cm², with q the electron's charge and x the gap over kT. So a weak edge lowers the current, and isn't allowed to raise the open-circuit voltage, V = kT ln(J/J₀ + 1)/q. The efficiency is the greatest power on the diode's curve, J × V × the fill factor, over the sunlight's. All the sunlight above the gap would give 2.3 mA/cm² and 5.6%, which is Shockley and Queisser's limit. Defects, reflection and transport are left out.

| Thickness (nm) | J (mA/cm²) | Share of the light above the gap (%) | V (V) | Fill factor | Efficiency (%) |
| --- | --- | --- | --- | --- | --- |
| 50 | 0.07 | 3 | 2.458 | 0.942 | 0.2 |
| 100 | 0.13 | 6 | 2.475 | 0.942 | 0.3 |
| 200 | 0.26 | 11 | 2.492 | 0.943 | 0.6 |
| 500 | 0.56 | 24 | 2.512 | 0.943 | 1.3 |
| 1000 | 0.94 | 40 | 2.525 | 0.943 | 2.2 |
| 2000 | 1.37 | 58 | 2.535 | 0.944 | 3.3 |
| 5000 | 1.82 | 78 | 2.543 | 0.944 | 4.4 |

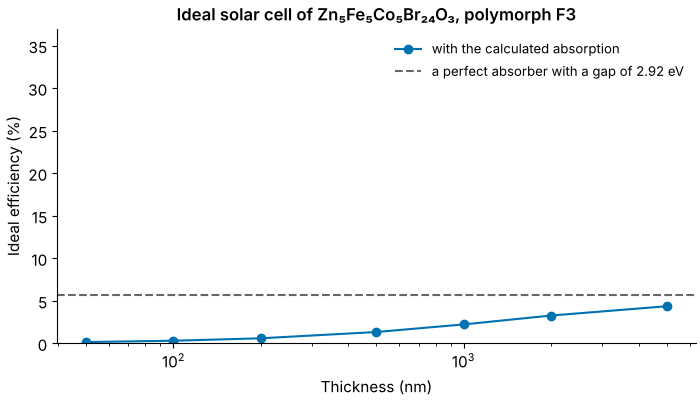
Ordering F3-1 (P1). An ideal solar cell's efficiency against the film's thickness, with two passes of the light and a perfect absorber's dark current.

#### Error bars

Each value was found again from the coarser mesh's spectrum, and with the gap raised by its own error bar. Its error bar is the root of the sum of the two changes' squares. That covers the sampling of the Brillouin zone alone, and not along a₃, where both meshes have the same count. The last column has each value with r²SCAN+rVV10+U's own gap, and so shows how much it hangs on the functional. Neither covers excitons, local fields or the lattice's motion.

|  | Finer mesh | Coarser mesh | Gap raised by its error bar | ± | With no shift |
| --- | --- | --- | --- | --- | --- |
| Mean electronic permittivity after the shift | 3.789 | 3.843 | 3.767 | 0.058 | 4.229 |
| Least principal permittivity | 3.656 | 3.662 | 3.635 | 0.022 | 4.058 |
| Greatest principal permittivity | 3.877 | 3.957 | 3.854 | 0.083 | 4.341 |
| Mean index at 589 nm | 1.9940 | 2.0099 | 1.9867 | 0.0175 | – |
| Birefringence at 589 nm without local fields | 0.0656 | 0.0869 | 0.0646 | 0.0213 | – |
| Abbe number | 27.2 | 26.1 | 28.1 | 1.4 | – |
| Energy at which absorption first reaches 1 per µm (eV) | 3.981 | 3.971 | 4.050 | 0.070 | 2.868 |
| Absorption 0.5 eV above the least direct gap (1/µm) | 0.30 | 0.16 | 0.31 | 0.14 | 0.19 |
| Absorption 1 eV above the least direct gap (1/µm) | 0.80 | 0.74 | 0.81 | 0.06 | 0.54 |
| Ideal solar efficiency of a 500 nm film (%) | 1.34 | 1.38 | 1.11 | 0.23 | 8.03 |
| Ideal solar efficiency of a 2 µm film (%) | 3.28 | 3.49 | 2.72 | 0.60 | 17.21 |
| Solar limit of a perfect absorber with the same gap (%) | 5.64 | 5.64 | 4.72 | 0.92 | 28.99 |
| Reflectance at 589 nm (%) | 11.02 | 11.26 | 10.91 | 0.26 | 13.16 |

The error bar of HSE06's gaps is the 0.0743 eV between its two meshes, and covers the mesh alone.

### Ordering F3-709 (P1)

#### Set-up

The cell has 42 atoms, and these vectors in Å, which fix the axes x, y and z and all fractional coordinates: a₁ = (6.4231, 0.0000, 0.0000); a₂ = (3.1677, 5.6110, 0.0000); a₃ = (1.4001, 0.2500, 27.4711). The ground state is that of r²SCAN+rVV10 in VASP, at 600 eV on a 3×3×1 mesh, with 411 valence electrons. A Hubbard U − J of 2.1 eV on the d shell of Fe and 2.3 eV on the d shell of Co is added, as calculated in VASP for this composition, chosen within the range tried to match HSE06's moment, and the structure is kept as it was relaxed, without a U and with the relaxation's own spins. The spins are parallel, as in the relaxation, which need not be the lowest order.

```
       N       E                     dE             d eps       ncg     rms          rms(c)
DAV:   1     0.101499247095E+05    0.10150E+05   -0.15922E+05  6825   0.299E+03
DAV:   2     0.268939059691E+04   -0.74605E+04   -0.69325E+04  6990   0.117E+03
DAV:   3     0.175715839313E+03   -0.25137E+04   -0.23503E+04  9840   0.793E+02
DAV:   4    -0.487000542546E+03   -0.66272E+03   -0.59523E+03 10635   0.505E+02
DAV:   5    -0.627593182985E+03   -0.14059E+03   -0.13264E+03 10545   0.324E+02
DAV:   6    -0.665335815946E+03   -0.37743E+02   -0.36466E+02 10800   0.139E+02    0.595E+01
DAV:   7    -0.540331507722E+03    0.12500E+03   -0.37268E+02 10545   0.247E+02    0.399E+01
DAV:   8    -0.536307955780E+03    0.40236E+01   -0.64916E+01 10440   0.158E+02    0.324E+01
DAV:   9    -0.542653746645E+03   -0.63458E+01   -0.86708E+01 10620   0.789E+01    0.469E+01
DAV:  10    -0.539314182396E+03    0.33396E+01   -0.64478E+01 10140   0.648E+01    0.285E+01
DAV:  11    -0.538805586574E+03    0.50860E+00   -0.20408E+01 10200   0.462E+01    0.224E+01
DAV:  12    -0.539380951502E+03   -0.57536E+00   -0.32559E+00 10740   0.173E+01    0.223E+01
DAV:  13    -0.539510226294E+03   -0.12927E+00   -0.44435E-01 10680   0.824E+00    0.210E+01
DAV:  14    -0.540591834744E+03   -0.10816E+01   -0.27051E+00  9915   0.150E+01    0.161E+01
DAV:  15    -0.541261175657E+03   -0.66934E+00   -0.13839E+00  9870   0.166E+01    0.162E+01
DAV:  16    -0.541650098156E+03   -0.38892E+00   -0.12421E+00 10245   0.171E+01    0.154E+01
DAV:  17    -0.542484418922E+03   -0.83432E+00   -0.10387E+00 10590   0.158E+01    0.141E+01
DAV:  18    -0.543747241208E+03   -0.12628E+01   -0.22523E+00  9525   0.507E+01    0.106E+01
DAV:  19    -0.545383367376E+03   -0.16361E+01   -0.85395E+00 10395   0.772E+01    0.236E+01
DAV:  20    -0.545081220539E+03    0.30215E+00   -0.27792E+00 10725   0.116E+01    0.231E+01
DAV:  21    -0.543822405486E+03    0.12588E+01   -0.49944E-01  9015   0.231E+01    0.171E+01
DAV:  22    -0.543867130866E+03   -0.44725E-01   -0.87308E-01 10650   0.113E+01    0.108E+01
DAV:  23    -0.544610253102E+03   -0.74312E+00   -0.18869E+00  8865   0.336E+01    0.759E+00
DAV:  24    -0.544955809031E+03   -0.34556E+00   -0.12555E+00 10785   0.195E+01    0.668E+00
DAV:  25    -0.545243630520E+03   -0.28782E+00   -0.31409E-01 10650   0.139E+01    0.558E+00
DAV:  26    -0.545645463422E+03   -0.40183E+00   -0.32406E-01 10620   0.193E+01    0.433E+00
DAV:  27    -0.545840856189E+03   -0.19539E+00   -0.33619E-01 10710   0.112E+01    0.351E+00
DAV:  28    -0.545840263536E+03    0.59265E-03   -0.15095E-01 10260   0.987E+00    0.272E+00
DAV:  29    -0.545838300989E+03    0.19625E-02   -0.96926E-02 10785   0.728E+00    0.213E+00
DAV:  30    -0.545847624197E+03   -0.93232E-02   -0.59242E-02 10680   0.533E+00    0.166E+00
DAV:  31    -0.545846370264E+03    0.12539E-02   -0.43259E-02 10725   0.341E+00    0.144E+00
DAV:  32    -0.545845231043E+03    0.11392E-02   -0.21335E-02 10560   0.243E+00    0.129E+00
DAV:  33    -0.545844434091E+03    0.79695E-03   -0.18506E-02 10725   0.289E+00    0.110E+00
DAV:  34    -0.545841616009E+03    0.28181E-02   -0.47679E-02 10785   0.483E+00    0.855E-01
DAV:  35    -0.545842205358E+03   -0.58935E-03   -0.37333E-02 10785   0.274E+00    0.777E-01
DAV:  36    -0.545841520937E+03    0.68442E-03   -0.18380E-02 10785   0.262E+00    0.650E-01
DAV:  37    -0.545840224047E+03    0.12969E-02   -0.46049E-02 10770   0.481E+00    0.454E-01
DAV:  38    -0.545842828271E+03   -0.26042E-02   -0.34899E-02 10695   0.305E+00    0.340E-01
DAV:  39    -0.545845725801E+03   -0.28975E-02   -0.11988E-02 10725   0.151E+00    0.320E-01
DAV:  40    -0.545847294990E+03   -0.15692E-02   -0.11108E-02 10515   0.184E+00    0.273E-01
DAV:  41    -0.545849210861E+03   -0.19159E-02   -0.70855E-03 10755   0.111E+00    0.255E-01
DAV:  42    -0.545851234467E+03   -0.20236E-02   -0.92099E-03 10695   0.160E+00    0.208E-01
DAV:  43    -0.545853140929E+03   -0.19065E-02   -0.11738E-02 10770   0.162E+00    0.169E-01
DAV:  44    -0.545854278673E+03   -0.11377E-02   -0.47999E-03 10620   0.766E-01    0.160E-01
DAV:  45    -0.545854584198E+03   -0.30552E-03   -0.10325E-03 10440   0.284E-01    0.156E-01
DAV:  46    -0.545854706701E+03   -0.12250E-03   -0.30273E-04  8325   0.116E-01    0.156E-01
DAV:  47    -0.545854337207E+03    0.36949E-03   -0.26446E-04  6240   0.239E-01    0.163E-01
DAV:  48    -0.545855992580E+03   -0.16554E-02   -0.57988E-03  9195   0.969E-01    0.143E-01
DAV:  49    -0.545856616889E+03   -0.62431E-03   -0.17602E-03  9930   0.463E-01    0.135E-01
DAV:  50    -0.545856891704E+03   -0.27481E-03   -0.25844E-04  6840   0.189E-01    0.128E-01
DAV:  51    -0.545858128244E+03   -0.12365E-02   -0.42568E-03  9525   0.862E-01    0.131E-01
DAV:  52    -0.545858908324E+03   -0.78008E-03   -0.22718E-03 10065   0.446E-01    0.136E-01
DAV:  53    -0.545859240663E+03   -0.33234E-03   -0.47572E-04  7290   0.281E-01    0.141E-01
DAV:  54    -0.545860019261E+03   -0.77860E-03   -0.28456E-03  9690   0.819E-01    0.159E-01
DAV:  55    -0.545859092972E+03    0.92629E-03   -0.26421E-03  9210   0.633E-01    0.149E-01
DAV:  56    -0.545859585323E+03   -0.49235E-03   -0.50396E-04  6705   0.275E-01    0.141E-01
DAV:  57    -0.545859910272E+03   -0.32495E-03   -0.58146E-04  7965   0.529E-01    0.120E-01
DAV:  58    -0.545860675928E+03   -0.76566E-03   -0.20984E-03  9105   0.541E-01    0.132E-01
DAV:  59    -0.545861765606E+03   -0.10897E-02   -0.42290E-03 10470   0.634E-01    0.140E-01
DAV:  60    -0.545862927791E+03   -0.11622E-02   -0.46483E-03  9675   0.712E-01    0.143E-01
DAV:  61    -0.545863019900E+03   -0.92109E-04   -0.41305E-04  9525   0.985E-02    0.146E-01
DAV:  62    -0.545862490383E+03    0.52952E-03   -0.11606E-03  8640   0.668E-01    0.120E-01
DAV:  63    -0.545863047410E+03   -0.55703E-03   -0.86290E-04  8025   0.324E-01    0.119E-01
DAV:  64    -0.545862832152E+03    0.21526E-03   -0.12374E-04  5370   0.184E-01    0.124E-01
DAV:  65    -0.545862825122E+03    0.70309E-05   -0.55100E-05  5910   0.555E-02
   1 F= -.54586283E+03 E0= -.54586283E+03  d E =-.509716E-76  mag=    34.9958
```

Its density was then held while many empty bands were found on other meshes. ε₂ is the sum of the squared dipoles of all the vertical transitions at each energy, broadened by Gaussians of 0.1 eV, since tetrahedra need too much memory in so large a cell. This treats electrons and holes as independent, so it has no excitons, no local fields and no transitions that need a phonon. These are the optical run's main settings.

```
ENCUT = 600
NBANDS = 500
ISMEAR = 0
SIGMA = 0.1
ISPIN = 2
LDAU = True
LDAUL = -1 2 2 -1 -1
LDAUU = 0.0 2.1 2.3 0.0 0.0
METAGGA = R2SCAN
LUSE_VDW = True
BPARAM = 11.95
CPARAM = 0.0093
ICHARG = 11
LOPTICS = True
OMEGAMAX = 120
NEDOS = 12001
CSHIFT = 1e-06
```

#### Convergence

On the 2×2×1 mesh VASP's real part begins with the static tensor:

```
  frequency dependent      REAL DIELECTRIC FUNCTION (independent particle, no local field effects) density-density
     E(ev)        X           Y           Z
    0.000000    4.488076    4.419964    4.080732
```

On the 3×3×1 mesh VASP's real part begins with the static tensor:

```
  frequency dependent      REAL DIELECTRIC FUNCTION (independent particle, no local field effects) density-density
     E(ev)        X           Y           Z
    0.000000    4.382755    4.319731    4.073216
```

| Mesh | Distinct points | Bands | Complete to (eV) | Least direct gap (eV) | ε₁(0) along x | Along y | Along z | Mean |
| --- | --- | --- | --- | --- | --- | --- | --- | --- |
| 2×2×1 | 4 | 540 | 25.6 | 1.313 | 4.488 | 4.420 | 4.080 | 4.329 |
| 3×3×1 | 5 | 540 | 24.59 | 1.313 | 4.382 | 4.319 | 4.073 | 4.258 |

A run is complete up to its top band's lowest level, measured from the valence top. VASP rounds the number of bands up to suit its processors, so two meshes can have unlike numbers. The finer mesh is the one used from here on. As a check, the static limit was also summed directly from the dipoles at the mesh's points, as ε = 1 + (8π e²/V) Σ w r²/ΔE, where r² is the squared dipole as a mean over x, y and z, with e² = 14.400 eV Å, V = 990.08 Å³ and w each point's weight with its spins. That gives 4.258, against 4.259 from VASP. Up to 22 eV, where both runs are complete, this sum is 4.275 on the coarser mesh and 4.204 on the finer. The table shows how this sum and the oscillator strengths build up with the transitions' energy.

| Up to (eV) | ε₁(0) so far | Electrons' worth of strength |
| --- | --- | --- |
| 2 | 1.006 | 0.01 |
| 3 | 1.035 | 0.15 |
| 4 | 1.165 | 1.34 |
| 5 | 1.433 | 5.25 |
| 6 | 1.734 | 11.89 |
| 7 | 2.070 | 22.09 |
| 8 | 2.521 | 40.36 |
| 9 | 2.919 | 60.95 |
| 10 | 3.241 | 81.83 |
| 12 | 3.727 | 123.34 |
| 14 | 3.963 | 151.31 |
| 16 | 4.074 | 169.05 |
| 18 | 4.134 | 181.33 |
| 20 | 4.176 | 192.15 |
| 22 | 4.204 | 201.04 |
| 24 | 4.224 | 208.44 |
| 26 | 4.237 | 214.23 |
| 28 | 4.245 | 218.85 |
| 30 | 4.249 | 221.26 |
| all | 4.258 | 239.82 |

A complete set of bands would give about the cell's 411 electrons, so 171 are missing, all in transitions above 24.59 eV. One electron's strength at the energy ΔE adds (4π e² ħ²/mV)/ΔE² = 1.39 eV²/ΔE² to the static permittivity. So the permittivity here is too low, by at most 171 × 1.39/24.59² = 0.39, and by less as far as those transitions lie higher.

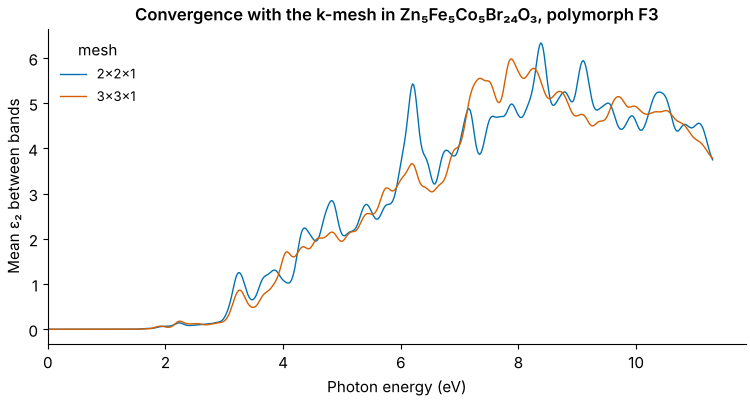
Ordering F3-709 (P1). The mean ε₂ of transitions between bands on each k-mesh, as calculated, with no shift and no further smoothing.

#### The gap

The band edges were sought on the finer mesh and in a further run at the held density, at Γ and at the points where the band edges lay without a U. These are VASP's levels in eV round the gap, where the edges and the least direct gap lie.

```
 spin component 2
 k-point     2 :       0.3333    0.0000    0.0000
  band No.  band energies     occupation
    187       2.0447      1.00000
    188       2.4384      1.00000
    189       3.7915      0.00000
    190       3.8509      0.00000
 spin component 2
 k-point     1 :       0.0000    0.0000    0.0000
  band No.  band energies     occupation
    187       2.0246      1.00000
    188       2.4315      1.00000
    189       3.7441      0.00000
    190       3.7477      0.00000
```

So r²SCAN+rVV10+U has the valence top at (0.333, 0, 0), spin 2 and the conduction bottom at Γ, spin 2, and its gap is 3.7441 − 2.4384 = 1.306 eV. The least direct gap is 1.313 eV, at Γ, spin 2.

A semilocal functional tends to make gaps too narrow, so the levels were calculated again in the hybrid HSE06, with no U. A gap needs fewer k-points than a spectrum does. It was run at 500 eV on a 2×2×1 mesh, with the points where the band edges lay without a U added at no weight where the mesh lacks them. r²SCAN+U was run first with the same settings and no rVV10, to give the starting orbitals and a gap to compare with.

```
 spin component 1
 k-point     1 :       0.0000    0.0000    0.0000
  band No.  band energies     occupation
    222       1.3184      1.00000
    223       1.4776      1.00000
    224       4.4110      0.00000
    225       5.3727      0.00000
 k-point     2 :       0.5000    0.0000    0.0000
  band No.  band energies     occupation
    222       1.1752      1.00000
    223       1.4958      1.00000
    224       5.4692      0.00000
    225       5.5800      0.00000
 k-point     3 :       0.0000    0.5000    0.0000
  band No.  band energies     occupation
    222       1.1524      1.00000
    223       1.3999      1.00000
    224       5.4554      0.00000
    225       5.5569      0.00000
 k-point     4 :       0.5000    0.5000    0.0000
  band No.  band energies     occupation
    222       1.2236      1.00000
    223       1.4149      1.00000
    224       5.4597      0.00000
    225       5.6357      0.00000
 k-point     5 :       0.3333    0.0000    0.0000
  band No.  band energies     occupation
    222       1.1604      1.00000
    223       1.4833      1.00000
    224       5.2745      0.00000
    225       5.6192      0.00000
 spin component 2
 k-point     1 :       0.0000    0.0000    0.0000
  band No.  band energies     occupation
    187       2.0144      1.00000
    188       2.4273      1.00000
    189       3.7606      0.00000
    190       3.7635      0.00000
 k-point     2 :       0.5000    0.0000    0.0000
  band No.  band energies     occupation
    187       2.0431      1.00000
    188       2.4323      1.00000
    189       3.8117      0.00000
    190       3.9238      0.00000
 k-point     3 :       0.0000    0.5000    0.0000
  band No.  band energies     occupation
    187       2.1405      1.00000
    188       2.3999      1.00000
    189       3.8234      0.00000
    190       3.8669      0.00000
 k-point     4 :       0.5000    0.5000    0.0000
  band No.  band energies     occupation
    187       2.1010      1.00000
    188       2.4124      1.00000
    189       3.8017      0.00000
    190       3.9266      0.00000
 k-point     5 :       0.3333    0.0000    0.0000
  band No.  band energies     occupation
    187       2.0328      1.00000
    188       2.4333      1.00000
    189       3.8042      0.00000
    190       3.8655      0.00000
```

Its gap is 3.7606 − 2.4333 = 1.327 eV, and its least direct gap among these few points 1.333 eV. The hybrid then took these settings and cycles.

```
ENCUT = 500
NBANDS = 240
ISPIN = 2
GGA = PE
LHFCALC = True
HFSCREEN = 0.20787
PRECFOCK = Fast
```

```
       N       E                     dE             d eps       ncg     rms          rms(c)
DAV:   1    -0.229901239276E+03   -0.22990E+03   -0.51976E+00  9120   0.346E+01    0.133E+00
DAV:   2    -0.229972826615E+03   -0.71587E-01   -0.71850E-01  9000   0.616E+00    0.944E-01
DAV:   3    -0.229966628492E+03    0.61981E-02   -0.51768E-02  9600   0.341E+00    0.637E-01
DAV:   4    -0.229963529669E+03    0.30988E-02   -0.12457E-02  8820   0.126E+00    0.466E-01
DAV:   5    -0.229962388815E+03    0.11409E-02   -0.42369E-03  6240   0.746E-01    0.356E-01
DAV:   6    -0.229961954529E+03    0.43429E-03   -0.16147E-03  5040   0.501E-01    0.278E-01
DAV:   7    -0.229961657498E+03    0.29703E-03   -0.78996E-04  4320   0.400E-01
   1 F= -.22996166E+03 E0= -.22996166E+03  d E =-.111510E-26  mag=    35.0000
```

These are its levels at every point that was run.

```
 spin component 1
 k-point     1 :       0.0000    0.0000    0.0000
  band No.  band energies     occupation
    222       0.8673      1.00000
    223       0.9495      1.00000
    224       4.6819      0.00000
    225       5.6252      0.00000
 k-point     2 :       0.5000    0.0000    0.0000
  band No.  band energies     occupation
    222       0.7099      1.00000
    223       0.9579      1.00000
    224       5.7887      0.00000
    225       5.9119      0.00000
 k-point     3 :       0.0000    0.5000    0.0000
  band No.  band energies     occupation
    222       0.6906      1.00000
    223       0.8720      1.00000
    224       5.7728      0.00000
    225       5.8830      0.00000
 k-point     4 :       0.5000    0.5000    0.0000
  band No.  band energies     occupation
    222       0.7331      1.00000
    223       0.8691      1.00000
    224       5.7796      0.00000
    225       5.9628      0.00000
 k-point     5 :       0.3333    0.0000    0.0000
  band No.  band energies     occupation
    222       0.6403      1.00000
    223       0.9477      1.00000
    224       5.6022      0.00000
    225       5.9577      0.00000
 spin component 2
 k-point     1 :       0.0000    0.0000    0.0000
  band No.  band energies     occupation
    187       1.1898      1.00000
    188       1.6261      1.00000
    189       4.1811      0.00000
    190       4.2110      0.00000
 k-point     2 :       0.5000    0.0000    0.0000
  band No.  band energies     occupation
    187       1.2134      1.00000
    188       1.6263      1.00000
    189       4.2549      0.00000
    190       4.3828      0.00000
 k-point     3 :       0.0000    0.5000    0.0000
  band No.  band energies     occupation
    187       1.3457      1.00000
    188       1.5948      1.00000
    189       4.2695      0.00000
    190       4.2740      0.00000
 k-point     4 :       0.5000    0.5000    0.0000
  band No.  band energies     occupation
    187       1.3212      1.00000
    188       1.6135      1.00000
    189       4.2399      0.00000
    190       4.3324      0.00000
 k-point     5 :       0.3333    0.0000    0.0000
  band No.  band energies     occupation
    187       1.2045      1.00000
    188       1.6293      1.00000
    189       4.2501      0.00000
    190       4.3216      0.00000
```

The valence top lies at (0.333, 0, 0) in spin 2 and the conduction bottom at Γ in spin 2, so the gap is 4.1811 − 1.6293 = 2.552 eV. Among these points the least direct gap is 2.555 eV, at Γ. At the same settings the hybrid thus changes the gap by +1.225 eV. Those settings, with no rVV10, a lower cutoff and fewer points, take the gap from r²SCAN+rVV10+U's 1.306 to 1.327 eV, which no error bar here covers. Against the gap of the spectrum's own bands, HSE06's lies 2.5518 − 1.3057 = 1.2461 eV higher. Moving all their empty levels up by that puts their least direct gap at 1.313 + 1.246 = 2.56 eV.

These are the gaps within each spin, from the levels of those two runs.

| Spin | r²SCAN+U (eV) | HSE06 (eV) | Change |
| --- | --- | --- | --- |
| 1 | 2.916 | 3.724 | +0.808 |
| 2 | 1.327 | 2.552 | +1.225 |

So one shift doesn't suit every transition. The table of error bars also has the values with all of them moved by 0.808 eV, which shows what that could do to the permittivity and index, and doesn't apply to the edge.

For an error bar both were run again on a 1×1×1 mesh. First r²SCAN+U, then HSE06:

```
 spin component 2
 k-point     2 :       0.3333    0.0000    0.0000
  band No.  band energies     occupation
    187       2.1419      1.00000
    188       2.4960      1.00000
    189       3.6626      0.00000
    190       3.7167      0.00000
 spin component 2
 k-point     1 :       0.0000    0.0000    0.0000
  band No.  band energies     occupation
    187       2.0821      1.00000
    188       2.4746      1.00000
    189       3.5812      0.00000
    190       3.8865      0.00000
```

```
 spin component 2
 k-point     2 :       0.3333    0.0000    0.0000
  band No.  band energies     occupation
    187       1.2833      1.00000
    188       1.6627      1.00000
    189       4.1184      0.00000
    190       4.1656      0.00000
 spin component 2
 k-point     1 :       0.0000    0.0000    0.0000
  band No.  band energies     occupation
    187       1.1916      1.00000
    188       1.6227      1.00000
    189       4.0345      0.00000
    190       4.3873      0.00000
```

Here the gaps are 3.5812 − 2.4960 = 1.085 eV and 4.0345 − 1.6627 = 2.372 eV, so the hybrid's change is +1.287 eV. HSE06's gaps on the two meshes differ by |2.5518 − 2.3718| = 0.1800 eV.

Spin–orbit coupling was left out, since without a U no p, d or f shell of arsenic or a heavier element makes up 5% of either band edge.

#### Which transitions are allowed

A transition's oscillator strength along an axis is f = ΔE |r|² / (ħ²/2m), with r the dipole between its two states, read from VASP's file WAVEDER. It is added up over degenerate levels, for one spin. ħ²/2m is 3.810 eV Å². Here and below, physical constants are CODATA's. V1 is the highest filled band and C1 the lowest empty one. Here a transition counts as allowed if f reaches 0.05 along some axis, as forbidden if it stays under 0.001, and as weak in between. These are the lowest at the points of the further run, among those from at most the 11 highest filled bands to at most the 7 lowest empty ones, with r²SCAN+rVV10+U's own energies.

At Γ:

| ΔE (eV) | Spin | From | To | r² along x, y, z (Å²) | f along x | f along y | f along z | Kind |
| --- | --- | --- | --- | --- | --- | --- | --- | --- |
| 1.313 | 2 | V1 (Fe d 91%) | C1 (Co d 97%) | 0.0000, 0.0000, 0.0001 | 0.0000 | 0.0000 | 0.0000 | forbidden |
| 1.316 | 2 | V1 (Fe d 91%) | C2 (Co d 97%) | 0.0000, 0.0000, 0.0000 | 0.0000 | 0.0000 | 0.0000 | forbidden |
| 1.319 | 2 | V1 (Fe d 91%) | C3 (Co d 97%) | 0.0000, 0.0000, 0.0000 | 0.0000 | 0.0000 | 0.0000 | forbidden |
| 1.504 | 2 | V1 (Fe d 91%) | C4 (Co d 93%) | 0.0002, 0.0001, 0.0008 | 0.0001 | 0.0001 | 0.0003 | forbidden |
| 1.620 | 2 | V1 (Fe d 91%) | C5 (Co d 96%) | 0.0003, 0.0000, 0.0001 | 0.0001 | 0.0000 | 0.0000 | forbidden |
| 1.686 | 2 | V1 (Fe d 91%) | C6 (Fe d 61% and Br p 12%) | 0.0468, 0.0035, 0.0069 | 0.0207 | 0.0015 | 0.0031 | weak |
| 1.720 | 2 | V2 (Fe d 92%) | C1 (Co d 97%) | 0.0001, 0.0000, 0.0000 | 0.0001 | 0.0000 | 0.0000 | forbidden |
| 1.723 | 2 | V2 (Fe d 92%) | C2 (Co d 97%) | 0.0001, 0.0000, 0.0001 | 0.0000 | 0.0000 | 0.0000 | forbidden |
| 1.726 | 2 | V2 (Fe d 92%) | C3 (Co d 97%) | 0.0001, 0.0000, 0.0000 | 0.0000 | 0.0000 | 0.0000 | forbidden |
| 1.769 | 2 | V1 (Fe d 91%) | C7 (Fe d 84%) | 0.0000, 0.0000, 0.0000 | 0.0000 | 0.0000 | 0.0000 | forbidden |
| 1.859 | 2 | V3 (Fe d 94%) | C1 (Co d 97%) | 0.0000, 0.0001, 0.0000 | 0.0000 | 0.0000 | 0.0000 | forbidden |
| 1.862 | 2 | V3 (Fe d 94%) | C2 (Co d 97%) | 0.0001, 0.0001, 0.0000 | 0.0001 | 0.0000 | 0.0000 | forbidden |

At (0.333, 0, 0):

| ΔE (eV) | Spin | From | To | r² along x, y, z (Å²) | f along x | f along y | f along z | Kind |
| --- | --- | --- | --- | --- | --- | --- | --- | --- |
| 1.353 | 2 | V1 (Fe d 91%) | C1 (Co d 98%) | 0.0000, 0.0000, 0.0000 | 0.0000 | 0.0000 | 0.0000 | forbidden |
| 1.413 | 2 | V1 (Fe d 91%) | C2 (Co d 97%) | 0.0001, 0.0000, 0.0000 | 0.0000 | 0.0000 | 0.0000 | forbidden |
| 1.462 | 2 | V1 (Fe d 91%) | C3 (Co d 93%) | 0.0001, 0.0000, 0.0007 | 0.0000 | 0.0000 | 0.0003 | forbidden |
| 1.577 | 2 | V1 (Fe d 91%) | C4 (Co d 95%) | 0.0000, 0.0005, 0.0007 | 0.0000 | 0.0002 | 0.0003 | forbidden |
| 1.642 | 2 | V1 (Fe d 91%) | C5 (Co d 94%) | 0.0004, 0.0001, 0.0023 | 0.0002 | 0.0000 | 0.0010 | forbidden |
| 1.733 | 2 | V1 (Fe d 91%) | C6 (Fe d 92%) | 0.0000, 0.0000, 0.0000 | 0.0000 | 0.0000 | 0.0000 | forbidden |
| 1.747 | 2 | V2 (Fe d 92%) | C1 (Co d 98%) | 0.0000, 0.0000, 0.0001 | 0.0000 | 0.0000 | 0.0000 | forbidden |
| 1.806 | 2 | V2 (Fe d 92%) | C2 (Co d 97%) | 0.0000, 0.0000, 0.0000 | 0.0000 | 0.0000 | 0.0000 | forbidden |
| 1.836 | 2 | V1 (Fe d 91%) | C7 (Fe d 81%) | 0.0311, 0.0023, 0.0046 | 0.0150 | 0.0011 | 0.0022 | weak |
| 1.855 | 2 | V2 (Fe d 92%) | C3 (Co d 93%) | 0.0000, 0.0002, 0.0002 | 0.0000 | 0.0001 | 0.0001 | forbidden |
| 1.915 | 2 | V3 (Fe d 91%) | C1 (Co d 98%) | 0.0000, 0.0000, 0.0000 | 0.0000 | 0.0000 | 0.0000 | forbidden |
| 1.971 | 2 | V2 (Fe d 92%) | C4 (Co d 95%) | 0.0001, 0.0001, 0.0006 | 0.0000 | 0.0001 | 0.0003 | forbidden |

The lowest transition, at Γ, goes from Fe d 91% to Co d 97%. It is forbidden. None of the transitions listed is allowed.

#### The spectrum

These are rows of VASP's imaginary part, every 0.1 eV and then every 0.5, on the 3×3×1 mesh, from just under the gap, before any shift.

```
  frequency dependent IMAGINARY DIELECTRIC FUNCTION (independent particle, no local field effects) density-density
     E(ev)      X         Y         Z
    1.100000    0.000000    0.000000    0.000001
    1.200000    0.000009    0.000005    0.000022
    1.300000    0.000090    0.000047    0.000234
    1.400000    0.000520    0.000239    0.001738
    1.500000    0.001624    0.000603    0.004474
    1.600000    0.009046    0.001195    0.005507
    1.700000    0.023627    0.003790    0.006901
    1.800000    0.056567    0.025750    0.011113
    1.900000    0.101248    0.081433    0.016849
    2.000000    0.070783    0.067089    0.026422
    2.100000    0.062422    0.058924    0.059893
    2.200000    0.115701    0.227927    0.132701
    2.300000    0.110953    0.250670    0.104569
    2.400000    0.120896    0.185597    0.052935
    2.500000    0.144530    0.178885    0.049583
    2.600000    0.137595    0.156509    0.044715
    2.700000    0.124567    0.125096    0.043030
    2.800000    0.144096    0.154827    0.054603
    2.900000    0.184914    0.167039    0.079179
    3.000000    0.286702    0.163543    0.119630
    3.100000    0.604102    0.395270    0.207987
    3.200000    1.053005    0.924060    0.287704
    3.300000    1.148274    1.015359    0.317251
    3.400000    0.710102    0.582246    0.443424
    3.500000    0.529059    0.469915    0.456584
    3.600000    0.812073    0.733319    0.345076
    3.700000    0.998369    0.854750    0.577323
    3.800000    1.045349    0.822210    0.906644
    3.900000    1.215863    1.180217    1.007060
    4.000000    1.581944    1.647055    1.469452
    4.100000    1.782683    1.753791    1.530176
    4.200000    1.936272    1.635829    1.276335
    4.300000    1.990544    1.891449    1.504294
    4.400000    1.863957    1.991050    1.543517
    4.500000    2.099323    2.210167    1.270511
    4.600000    2.284964    2.406692    1.330850
    4.700000    2.301180    2.286986    1.522145
    4.800000    2.379520    2.354410    1.679974
    4.900000    2.138715    2.285326    1.772755
    5.000000    2.048937    2.068476    1.695746
    5.100000    2.256969    2.112257    1.908852
    5.200000    2.331183    2.071403    2.100285
    5.300000    2.357134    2.275903    2.292816
    5.400000    2.502488    2.459707    2.601023
    5.500000    2.683433    2.384763    2.584944
    5.600000    2.838620    2.550631    2.615681
    5.700000    3.334884    3.013546    2.760450
    5.800000    3.478620    3.053858    2.715070
    5.900000    3.501110    3.025864    2.706482
    6.000000    3.866410    3.597452    2.440179
    6.100000    4.081002    3.953014    2.448148
    6.200000    4.241493    3.954130    2.851220
    6.300000    3.597351    3.350126    3.067986
    6.400000    3.351477    3.105071    2.992342
    6.500000    3.309514    3.146060    2.690774
    6.600000    3.415680    3.179189    2.718345
    6.700000    3.583885    3.427886    2.700202
    6.800000    4.021543    3.815788    2.778532
    6.900000    4.405488    4.229920    3.235817
    7.000000    4.460893    4.254308    3.524273
    7.100000    5.138742    4.876873    3.831530
    7.200000    5.749679    5.854777    4.141349
    7.300000    6.110241    6.045904    4.335889
    7.400000    6.197717    5.892984    4.522941
    7.500000    5.981220    5.827260    4.631833
    7.600000    5.445591    5.664968    4.407275
    7.700000    5.310629    5.545844    4.360424
    7.800000    6.157512    6.259603    4.788546
    7.900000    6.271877    6.322628    5.263888
    8.000000    5.982694    5.840468    5.302257
    8.100000    5.747213    5.574073    5.328473
    8.200000    5.523962    5.726223    5.887882
    8.300000    5.180470    5.548882    6.401377
    8.400000    5.092832    5.236996    5.885486
    8.500000    5.153298    5.070708    5.169858
    8.600000    5.321435    5.028440    5.175726
    8.700000    5.267522    5.206852    5.340212
    8.800000    5.216086    5.148489    4.960001
    8.900000    4.993998    4.726651    4.741675
    9.000000    4.662721    4.692633    4.805160
    9.100000    4.493227    4.678172    5.044439
    9.200000    4.305333    4.361270    5.027712
    9.300000    4.303055    4.179515    5.116796
    9.400000    4.344486    4.111296    5.326164
    9.500000    4.423658    4.188687    5.453195
    9.600000    4.751366    4.692221    5.578732
    9.700000    4.842836    5.045515    5.564367
    9.800000    4.784725    4.860165    5.400997
    9.900000    4.683531    4.627646    5.423226
   10.000000    4.694650    4.643032    5.442292
   10.100000    4.674965    4.557841    5.160669
   10.200000    4.753727    4.438851    5.081690
   10.300000    4.756032    4.402141    5.259220
   10.400000    4.789953    4.585707    5.058869
   10.500000    4.781395    4.713956    5.005482
   10.600000    4.712573    4.603095    4.922040
   10.700000    4.576389    4.598089    4.644523
   10.800000    4.593302    4.608219    4.394133
   10.900000    4.463906    4.410666    4.241347
   11.000000    4.273558    4.210357    4.164485
   11.100000    4.076167    4.080813    4.203155
   11.200000    3.891941    3.945475    4.036382
   11.300000    3.681108    3.713746    3.967760
   11.500000    3.554135    3.746812    3.735140
   12.000000    2.988107    3.094047    3.476223
   12.500000    2.838940    2.823197    3.324526
   13.000000    2.287316    2.321416    2.153283
   13.500000    1.887620    1.916278    1.922577
   14.000000    1.658260    1.688736    1.633256
   14.500000    1.324389    1.390911    1.482910
   15.000000    1.213404    1.245345    1.422436
   15.500000    1.159033    1.143522    1.220952
   16.000000    0.944343    0.995177    0.943238
   16.500000    0.753778    0.788392    0.847455
   17.000000    0.732902    0.797193    0.747541
   17.500000    0.715253    0.753094    0.778301
   18.000000    0.737925    0.718605    0.825365
   18.500000    0.671440    0.691653    0.700969
   19.000000    0.589494    0.602317    0.658511
   19.500000    0.574841    0.573528    0.534685
   20.000000    0.520901    0.529275    0.496793
   20.500000    0.477780    0.479664    0.450212
   21.000000    0.429397    0.438606    0.452402
   21.500000    0.443508    0.465429    0.437174
   22.000000    0.461619    0.465992    0.406652
   22.500000    0.368895    0.376809    0.369106
   23.000000    0.354114    0.353594    0.358905
   23.500000    0.310950    0.330065    0.342430
```

Every transition under 30 eV was moved up by the 1.246 eV that brings the gap to HSE06's, with its dipole kept, and ε₁ was found again. That takes the mean static permittivity from 4.26 to 3.80, with principal values from 3.66 to 3.90.

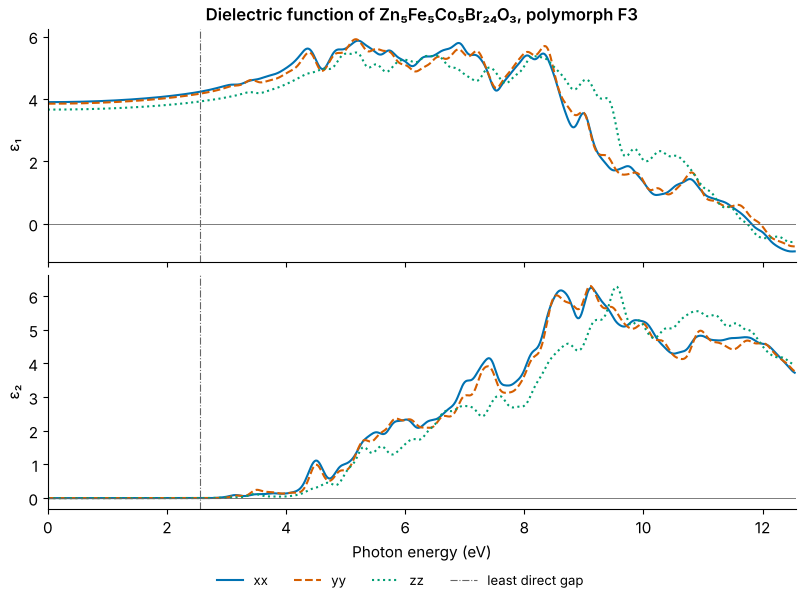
Ordering F3-709 (P1). The real (top) and imaginary (bottom) diagonal parts of the dielectric tensor from independent transitions in r²SCAN+rVV10+U, moved up by 1.25 eV to HSE06's gap, smoothed by 0.05 eV.

The table gives the tensor that results, in the axes above, each value as a mean over 0.02 eV. The complex index is n + ik = √ε, the absorption coefficient is α = 4πk/λ, and the reflectance face on is |(√ε − 1)/(√ε + 1)|². In the table n, k and α are those of the mean of the tensor's diagonal, and R is the mean over its three principal polarisations.

| Energy (eV) | ε₁ xx | ε₁ yy | ε₁ zz | ε₁ xy | ε₁ xz | ε₁ yz | ε₂ xx | ε₂ yy | ε₂ zz | ε₂ xy | ε₂ xz | ε₂ yz | n | k | α (1/µm) | R (%) |
| --- | --- | --- | --- | --- | --- | --- | --- | --- | --- | --- | --- | --- | --- | --- | --- | --- |
| 0.0 | 3.90 | 3.85 | 3.66 | -0.01 | 0.01 | 0.01 | 0.00 | 0.00 | 0.00 | 0.00 | 0.00 | 0.00 | 1.950 | 0.000 | 0.00 | 10.4 |
| 0.5 | 3.91 | 3.86 | 3.67 | -0.01 | 0.01 | 0.01 | 0.00 | 0.00 | 0.00 | 0.00 | 0.00 | 0.00 | 1.952 | 0.000 | 0.00 | 10.4 |
| 1.0 | 3.94 | 3.89 | 3.69 | -0.01 | 0.01 | 0.01 | 0.00 | 0.00 | 0.00 | 0.00 | 0.00 | 0.00 | 1.960 | 0.000 | 0.00 | 10.5 |
| 1.5 | 4.00 | 3.94 | 3.74 | -0.01 | 0.01 | 0.01 | 0.00 | 0.00 | 0.00 | 0.00 | 0.00 | 0.00 | 1.973 | 0.000 | 0.00 | 10.7 |
| 1.6 | 4.01 | 3.96 | 3.75 | -0.01 | 0.01 | 0.01 | 0.00 | 0.00 | 0.00 | 0.00 | 0.00 | 0.00 | 1.977 | 0.000 | 0.00 | 10.8 |
| 1.7 | 4.03 | 3.97 | 3.76 | -0.01 | 0.01 | 0.01 | 0.00 | 0.00 | 0.00 | 0.00 | 0.00 | 0.00 | 1.980 | 0.000 | 0.00 | 10.8 |
| 1.8 | 4.05 | 3.99 | 3.78 | -0.01 | 0.02 | 0.01 | 0.00 | 0.00 | 0.00 | 0.00 | 0.00 | 0.00 | 1.984 | 0.000 | 0.00 | 10.9 |
| 1.9 | 4.06 | 4.01 | 3.79 | -0.01 | 0.02 | 0.01 | 0.00 | 0.00 | 0.00 | 0.00 | 0.00 | 0.00 | 1.989 | 0.000 | 0.00 | 10.9 |
| 2.0 | 4.08 | 4.03 | 3.81 | 0.00 | 0.02 | 0.01 | 0.00 | 0.00 | 0.00 | 0.00 | 0.00 | 0.00 | 1.993 | 0.000 | 0.00 | 11.0 |
| 2.1 | 4.11 | 4.05 | 3.82 | 0.00 | 0.02 | 0.01 | 0.00 | 0.00 | 0.00 | 0.00 | 0.00 | 0.00 | 1.998 | 0.000 | 0.00 | 11.1 |
| 2.2 | 4.13 | 4.07 | 3.84 | 0.00 | 0.02 | 0.01 | 0.00 | 0.00 | 0.00 | 0.00 | 0.00 | 0.00 | 2.004 | 0.000 | 0.00 | 11.2 |
| 2.3 | 4.15 | 4.10 | 3.86 | 0.00 | 0.02 | 0.01 | 0.00 | 0.00 | 0.00 | 0.00 | 0.00 | 0.00 | 2.009 | 0.000 | 0.00 | 11.2 |
| 2.4 | 4.18 | 4.12 | 3.88 | 0.00 | 0.02 | 0.01 | 0.00 | 0.00 | 0.00 | 0.00 | 0.00 | 0.00 | 2.016 | 0.000 | 0.00 | 11.3 |
| 2.5 | 4.21 | 4.15 | 3.91 | 0.00 | 0.02 | 0.01 | 0.00 | 0.00 | 0.00 | 0.00 | 0.00 | 0.00 | 2.022 | 0.000 | 0.00 | 11.4 |
| 2.6 | 4.25 | 4.18 | 3.93 | 0.00 | 0.02 | 0.01 | 0.00 | 0.00 | 0.00 | 0.00 | 0.00 | 0.00 | 2.030 | 0.000 | 0.00 | 11.5 |
| 2.7 | 4.28 | 4.22 | 3.96 | 0.00 | 0.02 | 0.01 | 0.00 | 0.00 | 0.00 | 0.00 | 0.00 | 0.00 | 2.038 | 0.000 | 0.01 | 11.7 |
| 2.8 | 4.33 | 4.26 | 3.99 | 0.01 | 0.02 | 0.02 | 0.00 | 0.00 | 0.01 | 0.00 | 0.00 | 0.00 | 2.047 | 0.001 | 0.02 | 11.8 |
| 2.9 | 4.38 | 4.31 | 4.02 | 0.02 | 0.03 | 0.02 | 0.02 | 0.00 | 0.01 | 0.00 | 0.01 | 0.00 | 2.058 | 0.002 | 0.06 | 12.0 |
| 3.0 | 4.43 | 4.37 | 4.05 | 0.03 | 0.03 | 0.02 | 0.04 | 0.01 | 0.01 | 0.01 | 0.01 | 0.00 | 2.070 | 0.005 | 0.14 | 12.1 |
| 3.1 | 4.47 | 4.43 | 4.09 | 0.03 | 0.03 | 0.03 | 0.09 | 0.06 | 0.01 | 0.05 | 0.02 | 0.01 | 2.080 | 0.013 | 0.41 | 12.3 |
| 3.2 | 4.45 | 4.43 | 4.13 | -0.03 | 0.01 | 0.02 | 0.09 | 0.08 | 0.02 | 0.07 | 0.03 | 0.02 | 2.083 | 0.016 | 0.51 | 12.3 |
| 3.3 | 4.52 | 4.50 | 4.19 | -0.04 | 0.00 | 0.03 | 0.05 | 0.04 | 0.04 | 0.02 | 0.00 | 0.01 | 2.098 | 0.010 | 0.35 | 12.6 |
| 3.4 | 4.60 | 4.63 | 4.23 | -0.01 | 0.01 | 0.05 | 0.09 | 0.14 | 0.10 | 0.03 | 0.00 | 0.06 | 2.119 | 0.026 | 0.90 | 12.9 |
| 3.5 | 4.62 | 4.56 | 4.18 | -0.04 | 0.01 | -0.03 | 0.12 | 0.28 | 0.13 | 0.03 | 0.00 | 0.09 | 2.111 | 0.042 | 1.49 | 12.8 |
| 3.6 | 4.67 | 4.52 | 4.19 | -0.04 | 0.02 | -0.05 | 0.11 | 0.20 | 0.07 | 0.00 | 0.00 | 0.02 | 2.113 | 0.030 | 1.11 | 12.8 |
| 3.7 | 4.74 | 4.58 | 4.27 | -0.02 | 0.02 | -0.02 | 0.13 | 0.18 | 0.05 | -0.01 | 0.01 | 0.01 | 2.128 | 0.028 | 1.06 | 13.0 |
| 3.8 | 4.78 | 4.63 | 4.32 | 0.00 | 0.01 | -0.02 | 0.15 | 0.17 | 0.05 | -0.02 | 0.00 | 0.01 | 2.140 | 0.029 | 1.12 | 13.2 |
| 3.9 | 4.86 | 4.70 | 4.39 | 0.02 | 0.02 | -0.02 | 0.13 | 0.13 | 0.04 | 0.01 | 0.00 | 0.01 | 2.157 | 0.023 | 0.92 | 13.4 |
| 4.0 | 4.99 | 4.82 | 4.47 | 0.00 | 0.01 | -0.02 | 0.14 | 0.14 | 0.05 | 0.04 | 0.00 | 0.01 | 2.182 | 0.025 | 1.01 | 13.8 |
| 4.1 | 5.12 | 4.92 | 4.56 | -0.03 | 0.01 | -0.02 | 0.16 | 0.17 | 0.07 | 0.02 | 0.00 | 0.01 | 2.207 | 0.030 | 1.26 | 14.2 |
| 4.2 | 5.31 | 5.06 | 4.66 | -0.02 | 0.01 | -0.03 | 0.22 | 0.15 | 0.10 | -0.01 | -0.02 | 0.02 | 2.238 | 0.035 | 1.47 | 14.6 |
| 4.3 | 5.57 | 5.35 | 4.77 | 0.06 | 0.03 | -0.07 | 0.41 | 0.24 | 0.15 | -0.02 | -0.04 | 0.01 | 2.288 | 0.058 | 2.55 | 15.3 |
| 4.4 | 5.65 | 5.57 | 4.84 | 0.09 | 0.05 | -0.10 | 0.87 | 0.67 | 0.26 | 0.13 | -0.02 | -0.10 | 2.317 | 0.130 | 5.80 | 15.9 |
| 4.5 | 5.26 | 5.18 | 4.87 | -0.10 | 0.07 | 0.05 | 1.19 | 1.09 | 0.30 | 0.15 | -0.01 | -0.14 | 2.267 | 0.190 | 8.68 | 15.4 |
| 4.6 | 4.88 | 4.82 | 4.97 | -0.09 | 0.08 | 0.11 | 0.92 | 0.77 | 0.38 | 0.03 | 0.02 | -0.05 | 2.217 | 0.156 | 7.27 | 14.5 |
| 4.7 | 5.11 | 5.08 | 4.95 | -0.07 | 0.04 | 0.08 | 0.54 | 0.47 | 0.49 | 0.05 | 0.04 | 0.04 | 2.250 | 0.111 | 5.29 | 14.9 |
| 4.8 | 5.53 | 5.44 | 4.99 | -0.12 | 0.03 | 0.02 | 0.65 | 0.58 | 0.37 | 0.00 | 0.00 | 0.05 | 2.310 | 0.116 | 5.64 | 15.8 |
| 4.9 | 5.59 | 5.47 | 5.33 | -0.01 | 0.10 | 0.00 | 0.96 | 0.86 | 0.42 | -0.08 | 0.00 | 0.04 | 2.343 | 0.159 | 7.91 | 16.3 |
| 5.0 | 5.60 | 5.53 | 5.48 | 0.04 | 0.12 | -0.02 | 1.01 | 0.79 | 0.78 | 0.04 | 0.09 | 0.04 | 2.360 | 0.182 | 9.21 | 16.6 |
| 5.1 | 5.75 | 5.86 | 5.42 | -0.03 | 0.03 | -0.07 | 1.13 | 0.98 | 0.96 | 0.07 | 0.13 | 0.02 | 2.393 | 0.214 | 11.05 | 17.2 |
| 5.2 | 5.91 | 5.95 | 5.55 | -0.03 | -0.02 | -0.09 | 1.40 | 1.44 | 1.23 | 0.03 | 0.10 | -0.08 | 2.425 | 0.279 | 14.73 | 17.9 |
| 5.3 | 5.77 | 5.65 | 5.18 | 0.01 | -0.07 | 0.04 | 1.74 | 1.78 | 1.61 | 0.08 | 0.03 | -0.13 | 2.380 | 0.359 | 19.29 | 17.6 |
| 5.4 | 5.65 | 5.48 | 4.95 | -0.04 | 0.01 | 0.08 | 1.85 | 1.65 | 1.33 | 0.15 | -0.01 | -0.04 | 2.341 | 0.344 | 18.83 | 17.0 |
| 5.5 | 5.50 | 5.64 | 5.16 | -0.15 | 0.02 | 0.10 | 1.98 | 1.76 | 1.38 | 0.17 | 0.02 | -0.04 | 2.359 | 0.361 | 20.15 | 17.3 |
| 5.6 | 5.38 | 5.54 | 4.99 | -0.25 | 0.01 | 0.10 | 1.90 | 1.97 | 1.60 | 0.11 | 0.01 | 0.07 | 2.335 | 0.390 | 22.16 | 17.2 |
| 5.7 | 5.58 | 5.56 | 4.82 | -0.32 | 0.06 | -0.02 | 1.94 | 2.06 | 1.37 | -0.05 | 0.02 | 0.05 | 2.338 | 0.383 | 22.12 | 17.1 |
| 5.8 | 5.49 | 5.42 | 5.07 | -0.18 | 0.02 | 0.03 | 2.27 | 2.38 | 1.27 | -0.22 | 0.07 | -0.05 | 2.346 | 0.421 | 24.73 | 17.5 |
| 5.9 | 5.29 | 5.12 | 5.23 | 0.00 | 0.00 | 0.10 | 2.29 | 2.33 | 1.43 | -0.13 | 0.05 | -0.02 | 2.324 | 0.434 | 25.95 | 17.3 |
| 6.0 | 5.23 | 5.11 | 5.26 | -0.08 | 0.00 | 0.14 | 2.35 | 2.30 | 1.61 | -0.01 | 0.02 | 0.07 | 2.324 | 0.448 | 27.27 | 17.4 |
| 6.1 | 5.01 | 4.95 | 5.22 | -0.11 | 0.05 | 0.05 | 2.28 | 2.38 | 1.76 | -0.16 | -0.01 | 0.15 | 2.297 | 0.466 | 28.78 | 17.2 |
| 6.2 | 5.14 | 4.85 | 5.14 | 0.04 | 0.09 | -0.03 | 2.04 | 2.14 | 1.74 | -0.11 | 0.06 | 0.15 | 2.287 | 0.432 | 27.13 | 16.8 |
| 6.3 | 5.36 | 5.01 | 5.36 | 0.02 | 0.07 | -0.11 | 2.17 | 2.09 | 1.77 | 0.01 | 0.11 | 0.08 | 2.331 | 0.431 | 27.51 | 17.4 |
| 6.4 | 5.35 | 5.09 | 5.37 | -0.09 | 0.03 | -0.11 | 2.31 | 2.09 | 2.05 | 0.00 | 0.16 | -0.02 | 2.342 | 0.459 | 29.78 | 17.7 |
| 6.5 | 5.39 | 5.32 | 5.39 | -0.09 | -0.05 | -0.03 | 2.32 | 2.13 | 2.16 | -0.09 | 0.17 | -0.11 | 2.363 | 0.466 | 30.69 | 18.0 |
| 6.6 | 5.54 | 5.36 | 5.37 | 0.01 | -0.13 | 0.12 | 2.43 | 2.44 | 2.49 | -0.13 | 0.14 | -0.05 | 2.385 | 0.514 | 34.38 | 18.6 |
| 6.7 | 5.59 | 5.24 | 5.07 | 0.09 | -0.15 | 0.07 | 2.62 | 2.43 | 2.62 | -0.04 | 0.02 | 0.09 | 2.365 | 0.541 | 36.75 | 18.6 |
| 6.8 | 5.66 | 5.46 | 5.01 | 0.04 | -0.09 | 0.01 | 2.73 | 2.42 | 2.56 | 0.09 | -0.02 | 0.06 | 2.380 | 0.540 | 37.20 | 18.7 |
| 6.9 | 5.86 | 5.65 | 4.96 | -0.05 | -0.04 | 0.01 | 3.06 | 2.79 | 2.71 | 0.08 | -0.04 | 0.06 | 2.416 | 0.590 | 41.28 | 19.6 |
| 7.0 | 5.58 | 5.40 | 4.77 | -0.06 | 0.03 | -0.01 | 3.52 | 3.10 | 2.74 | 0.10 | 0.03 | 0.06 | 2.383 | 0.655 | 46.50 | 19.7 |
| 7.1 | 5.37 | 5.35 | 4.67 | -0.16 | -0.08 | -0.01 | 3.45 | 3.00 | 2.73 | 0.16 | 0.09 | 0.07 | 2.357 | 0.649 | 46.74 | 19.3 |
| 7.2 | 5.44 | 5.62 | 4.52 | -0.37 | -0.09 | -0.04 | 3.70 | 3.31 | 2.59 | 0.03 | -0.03 | 0.04 | 2.376 | 0.674 | 49.16 | 19.7 |
| 7.3 | 5.20 | 5.28 | 4.78 | -0.22 | -0.02 | 0.00 | 3.98 | 3.86 | 2.35 | -0.21 | 0.01 | 0.04 | 2.367 | 0.718 | 53.13 | 20.1 |
| 7.4 | 4.82 | 4.81 | 5.06 | -0.15 | -0.11 | 0.01 | 4.23 | 3.95 | 2.67 | -0.08 | 0.02 | 0.10 | 2.344 | 0.771 | 57.86 | 20.5 |
| 7.5 | 4.19 | 4.28 | 4.92 | -0.21 | -0.09 | -0.09 | 3.92 | 3.66 | 2.99 | -0.18 | -0.10 | 0.16 | 2.253 | 0.783 | 59.49 | 19.6 |
| 7.6 | 4.39 | 4.47 | 4.62 | -0.13 | 0.02 | -0.18 | 3.35 | 3.13 | 3.08 | -0.20 | -0.12 | 0.08 | 2.236 | 0.713 | 54.91 | 18.6 |
| 7.7 | 4.65 | 4.76 | 4.45 | -0.16 | 0.09 | -0.21 | 3.35 | 3.13 | 2.82 | -0.21 | -0.07 | 0.00 | 2.256 | 0.687 | 53.64 | 18.5 |
| 7.8 | 4.90 | 4.97 | 4.69 | -0.11 | 0.11 | -0.21 | 3.35 | 3.14 | 2.66 | -0.32 | 0.04 | -0.11 | 2.301 | 0.663 | 52.44 | 18.8 |
| 7.9 | 5.09 | 5.26 | 4.81 | 0.03 | 0.02 | -0.12 | 3.52 | 3.32 | 2.73 | -0.35 | 0.10 | -0.24 | 2.348 | 0.679 | 54.39 | 19.5 |
| 8.0 | 5.39 | 5.48 | 5.03 | 0.16 | 0.01 | 0.06 | 3.76 | 3.60 | 2.70 | -0.27 | 0.07 | -0.23 | 2.406 | 0.697 | 56.50 | 20.4 |
| 8.1 | 5.37 | 5.51 | 5.38 | 0.17 | -0.05 | 0.13 | 4.31 | 4.11 | 3.00 | -0.13 | 0.12 | -0.12 | 2.453 | 0.775 | 63.66 | 21.7 |
| 8.2 | 5.22 | 5.34 | 5.36 | 0.11 | -0.13 | 0.13 | 4.39 | 4.22 | 3.42 | -0.09 | 0.05 | -0.06 | 2.445 | 0.821 | 68.22 | 22.1 |
| 8.3 | 5.52 | 5.68 | 5.35 | 0.08 | -0.13 | 0.17 | 4.76 | 4.49 | 3.66 | -0.03 | -0.03 | 0.00 | 2.501 | 0.860 | 72.38 | 23.0 |
| 8.4 | 5.30 | 5.70 | 5.24 | -0.06 | -0.03 | 0.10 | 5.55 | 5.42 | 4.05 | -0.06 | -0.10 | 0.15 | 2.528 | 0.990 | 84.28 | 24.7 |
| 8.5 | 4.78 | 4.85 | 5.02 | 0.01 | 0.01 | -0.05 | 5.96 | 6.08 | 4.25 | -0.29 | 0.03 | 0.10 | 2.468 | 1.100 | 94.75 | 25.4 |
| 8.6 | 4.10 | 4.14 | 4.83 | 0.34 | -0.10 | -0.06 | 6.23 | 5.98 | 4.44 | -0.12 | -0.02 | -0.01 | 2.389 | 1.162 | 101.26 | 25.7 |
| 8.7 | 3.51 | 3.84 | 4.61 | 0.07 | -0.04 | 0.03 | 6.09 | 5.80 | 4.59 | 0.26 | -0.06 | -0.03 | 2.321 | 1.184 | 104.40 | 25.4 |
| 8.8 | 3.02 | 3.55 | 4.27 | -0.29 | -0.08 | 0.00 | 5.74 | 5.80 | 4.55 | -0.02 | -0.10 | 0.02 | 2.245 | 1.195 | 106.56 | 25.1 |
| 8.9 | 3.23 | 3.45 | 4.35 | -0.14 | 0.06 | 0.05 | 5.21 | 5.53 | 4.32 | -0.32 | -0.19 | -0.04 | 2.225 | 1.129 | 101.82 | 23.9 |
| 9.0 | 3.70 | 3.69 | 4.64 | 0.09 | 0.12 | 0.08 | 5.68 | 5.87 | 4.54 | -0.39 | -0.02 | 0.13 | 2.314 | 1.159 | 105.69 | 25.0 |
| 9.1 | 3.03 | 2.98 | 4.59 | 0.26 | 0.07 | -0.14 | 6.36 | 6.44 | 5.07 | -0.22 | -0.05 | 0.08 | 2.287 | 1.302 | 120.10 | 27.1 |
| 9.2 | 2.35 | 2.28 | 4.14 | 0.25 | 0.11 | -0.03 | 6.11 | 6.03 | 5.34 | -0.14 | 0.01 | -0.11 | 2.173 | 1.340 | 124.98 | 27.1 |
| 9.3 | 2.08 | 2.19 | 3.98 | 0.24 | 0.08 | 0.07 | 5.83 | 5.65 | 5.25 | -0.01 | 0.00 | 0.02 | 2.117 | 1.317 | 124.17 | 26.4 |
| 9.4 | 1.85 | 2.21 | 4.08 | 0.13 | 0.12 | -0.01 | 5.67 | 5.65 | 5.56 | -0.03 | 0.05 | 0.06 | 2.117 | 1.329 | 126.61 | 26.7 |
| 9.5 | 1.68 | 1.84 | 3.62 | 0.25 | 0.10 | -0.10 | 5.32 | 5.70 | 6.29 | -0.08 | 0.07 | -0.02 | 2.076 | 1.390 | 133.81 | 27.4 |
| 9.6 | 1.76 | 1.58 | 2.49 | 0.25 | 0.08 | 0.07 | 5.14 | 5.37 | 6.24 | 0.14 | 0.17 | -0.13 | 1.982 | 1.408 | 137.04 | 27.1 |
| 9.7 | 1.85 | 1.57 | 2.07 | 0.03 | -0.06 | 0.13 | 5.07 | 5.13 | 5.45 | 0.16 | 0.15 | 0.05 | 1.917 | 1.360 | 133.68 | 26.0 |
| 9.8 | 1.83 | 1.62 | 2.40 | -0.01 | -0.05 | 0.03 | 5.27 | 5.01 | 5.05 | 0.02 | 0.07 | 0.13 | 1.926 | 1.327 | 131.81 | 25.4 |
| 9.9 | 1.55 | 1.67 | 2.38 | 0.01 | -0.08 | -0.04 | 5.28 | 5.08 | 5.35 | -0.02 | 0.10 | 0.08 | 1.927 | 1.359 | 136.36 | 26.1 |
| 10.0 | 1.36 | 1.38 | 1.99 | 0.07 | -0.11 | -0.02 | 5.26 | 5.25 | 5.15 | -0.07 | -0.02 | 0.07 | 1.875 | 1.392 | 141.12 | 26.6 |
| 10.1 | 1.05 | 1.03 | 2.02 | 0.12 | 0.03 | -0.11 | 5.13 | 4.93 | 4.81 | -0.05 | -0.03 | 0.10 | 1.804 | 1.374 | 140.68 | 26.1 |
| 10.2 | 0.90 | 1.16 | 2.26 | 0.19 | 0.01 | -0.15 | 4.80 | 4.67 | 4.73 | 0.04 | 0.07 | -0.03 | 1.786 | 1.324 | 136.87 | 25.2 |
| 10.3 | 0.95 | 1.11 | 2.37 | 0.06 | -0.02 | -0.07 | 4.58 | 4.72 | 4.95 | 0.13 | 0.06 | -0.09 | 1.796 | 1.322 | 138.05 | 25.2 |
| 10.4 | 0.99 | 0.91 | 2.16 | 0.02 | -0.07 | 0.01 | 4.39 | 4.52 | 5.08 | 0.08 | 0.07 | -0.09 | 1.762 | 1.324 | 139.53 | 25.1 |
| 10.5 | 1.17 | 1.01 | 2.18 | -0.04 | -0.05 | 0.01 | 4.27 | 4.22 | 5.01 | 0.06 | 0.03 | -0.04 | 1.758 | 1.279 | 136.17 | 24.1 |
| 10.6 | 1.29 | 1.20 | 2.16 | -0.04 | -0.09 | 0.05 | 4.34 | 4.15 | 5.26 | -0.03 | 0.05 | -0.09 | 1.787 | 1.282 | 137.78 | 24.1 |
| 10.7 | 1.36 | 1.43 | 1.96 | 0.01 | -0.12 | 0.17 | 4.35 | 4.11 | 5.41 | -0.05 | -0.04 | 0.03 | 1.798 | 1.285 | 139.37 | 24.1 |
| 10.8 | 1.48 | 1.71 | 1.74 | 0.00 | -0.03 | 0.02 | 4.60 | 4.44 | 5.53 | -0.07 | -0.09 | 0.19 | 1.840 | 1.320 | 144.44 | 24.9 |
| 10.9 | 1.23 | 1.47 | 1.45 | 0.09 | 0.05 | -0.15 | 4.83 | 4.96 | 5.57 | -0.15 | -0.07 | 0.07 | 1.828 | 1.399 | 154.58 | 26.5 |
| 11.0 | 0.99 | 0.94 | 1.15 | 0.19 | 0.09 | -0.09 | 4.83 | 4.98 | 5.49 | 0.00 | 0.03 | -0.05 | 1.765 | 1.445 | 161.09 | 27.5 |
| 11.1 | 0.84 | 0.74 | 1.09 | 0.11 | 0.04 | -0.04 | 4.71 | 4.69 | 5.37 | 0.03 | 0.09 | -0.06 | 1.717 | 1.434 | 161.36 | 27.3 |
| 11.2 | 0.80 | 0.75 | 0.87 | 0.15 | 0.01 | 0.00 | 4.69 | 4.63 | 5.48 | 0.05 | 0.12 | -0.08 | 1.704 | 1.448 | 164.38 | 27.5 |
| 11.3 | 0.73 | 0.62 | 0.55 | 0.12 | -0.10 | 0.07 | 4.67 | 4.60 | 5.31 | 0.14 | 0.15 | -0.07 | 1.664 | 1.461 | 167.38 | 27.9 |
| 11.4 | 0.67 | 0.54 | 0.53 | -0.02 | -0.14 | 0.12 | 4.73 | 4.49 | 5.07 | 0.18 | 0.04 | 0.04 | 1.640 | 1.452 | 167.80 | 27.7 |
| 11.5 | 0.52 | 0.56 | 0.53 | -0.13 | -0.12 | 0.01 | 4.76 | 4.40 | 5.18 | 0.02 | 0.01 | 0.11 | 1.635 | 1.461 | 170.34 | 27.9 |
| 11.6 | 0.40 | 0.63 | 0.19 | 0.03 | -0.12 | -0.03 | 4.76 | 4.49 | 5.19 | -0.10 | -0.03 | 0.03 | 1.618 | 1.487 | 174.81 | 28.6 |
| 11.7 | 0.24 | 0.49 | 0.08 | 0.10 | -0.08 | 0.00 | 4.79 | 4.69 | 4.99 | 0.04 | -0.04 | 0.06 | 1.597 | 1.510 | 179.04 | 29.2 |
| 11.8 | 0.03 | 0.20 | -0.12 | 0.01 | -0.07 | -0.08 | 4.77 | 4.66 | 5.00 | 0.05 | -0.08 | 0.03 | 1.557 | 1.546 | 184.88 | 30.2 |
| 11.9 | -0.17 | 0.10 | -0.38 | 0.02 | 0.00 | -0.01 | 4.64 | 4.57 | 4.77 | -0.01 | -0.04 | -0.02 | 1.502 | 1.552 | 187.13 | 30.7 |
| 12.0 | -0.24 | -0.07 | -0.47 | 0.09 | -0.04 | -0.02 | 4.58 | 4.63 | 4.51 | 0.02 | -0.01 | 0.07 | 1.470 | 1.555 | 189.19 | 31.0 |
| 12.1 | -0.48 | -0.37 | -0.45 | 0.05 | -0.03 | -0.08 | 4.55 | 4.52 | 4.31 | 0.11 | -0.02 | 0.03 | 1.423 | 1.567 | 192.23 | 31.7 |
| 12.2 | -0.66 | -0.51 | -0.42 | -0.03 | -0.05 | -0.07 | 4.35 | 4.29 | 4.19 | 0.08 | 0.00 | 0.01 | 1.374 | 1.556 | 192.36 | 31.8 |
| 12.3 | -0.78 | -0.57 | -0.40 | -0.03 | -0.05 | -0.09 | 4.17 | 4.14 | 4.19 | 0.02 | -0.04 | -0.04 | 1.347 | 1.548 | 192.93 | 31.9 |
| 12.4 | -0.86 | -0.66 | -0.57 | 0.01 | -0.04 | -0.02 | 3.98 | 4.02 | 4.13 | 0.04 | -0.02 | -0.07 | 1.305 | 1.549 | 194.65 | 32.3 |
| 12.5 | -0.89 | -0.74 | -0.58 | -0.03 | -0.07 | -0.01 | 3.76 | 3.82 | 3.97 | 0.05 | -0.06 | 0.00 | 1.262 | 1.526 | 193.30 | 32.2 |
| 13.0 | -0.99 | -0.83 | -0.69 | 0.01 | 0.03 | -0.08 | 3.35 | 3.32 | 3.28 | 0.00 | -0.04 | -0.01 | 1.137 | 1.459 | 192.23 | 32.1 |
| 13.5 | -0.96 | -0.89 | -0.91 | 0.06 | 0.03 | 0.01 | 2.98 | 3.01 | 3.38 | 0.04 | -0.04 | 0.05 | 1.081 | 1.445 | 197.75 | 32.7 |
| 14.0 | -1.21 | -1.10 | -1.52 | -0.02 | 0.00 | 0.00 | 2.41 | 2.46 | 2.68 | 0.02 | -0.05 | -0.02 | 0.879 | 1.432 | 203.18 | 36.9 |
| 14.5 | -1.01 | -1.10 | -1.07 | -0.01 | -0.01 | -0.02 | 1.99 | 2.08 | 2.00 | 0.03 | -0.03 | 0.02 | 0.782 | 1.293 | 189.99 | 35.5 |
| 15.0 | -0.89 | -0.88 | -0.96 | -0.02 | 0.04 | 0.00 | 1.76 | 1.77 | 1.70 | 0.03 | 0.00 | 0.03 | 0.727 | 1.199 | 182.31 | 34.2 |
| 15.5 | -0.92 | -0.90 | -0.77 | 0.02 | 0.05 | -0.02 | 1.59 | 1.63 | 1.55 | 0.03 | -0.02 | -0.01 | 0.686 | 1.156 | 181.60 | 34.3 |
| 16.0 | -0.69 | -0.69 | -0.60 | 0.01 | 0.04 | -0.03 | 1.26 | 1.34 | 1.51 | 0.04 | 0.01 | -0.02 | 0.656 | 1.045 | 169.48 | 31.8 |
| 16.5 | -0.57 | -0.61 | -0.68 | 0.02 | -0.02 | 0.04 | 1.17 | 1.23 | 1.27 | 0.02 | 0.02 | -0.01 | 0.614 | 0.999 | 167.01 | 31.8 |
| 17.0 | -0.62 | -0.57 | -0.70 | -0.02 | 0.02 | 0.02 | 1.06 | 1.02 | 1.02 | 0.03 | -0.01 | -0.01 | 0.539 | 0.959 | 165.29 | 34.4 |
| 17.5 | -0.50 | -0.49 | -0.46 | -0.02 | -0.03 | 0.01 | 0.80 | 0.87 | 0.87 | 0.01 | 0.01 | 0.00 | 0.497 | 0.855 | 151.73 | 33.1 |
| 18.0 | -0.27 | -0.25 | -0.34 | -0.03 | 0.01 | 0.02 | 0.79 | 0.80 | 0.73 | 0.01 | 0.00 | -0.01 | 0.519 | 0.745 | 135.96 | 27.5 |
| 18.5 | -0.18 | -0.20 | -0.16 | 0.01 | -0.01 | 0.00 | 0.72 | 0.79 | 0.73 | -0.01 | 0.00 | 0.00 | 0.542 | 0.689 | 129.20 | 24.0 |
| 19.0 | -0.12 | -0.16 | -0.13 | -0.01 | 0.01 | 0.00 | 0.75 | 0.79 | 0.83 | 0.01 | 0.00 | -0.01 | 0.576 | 0.683 | 131.59 | 21.9 |
| 19.5 | -0.11 | -0.12 | -0.16 | 0.00 | 0.01 | 0.01 | 0.71 | 0.70 | 0.76 | 0.00 | 0.00 | 0.00 | 0.549 | 0.658 | 129.98 | 22.5 |
| 20.0 | -0.09 | -0.10 | -0.13 | -0.01 | 0.01 | 0.00 | 0.63 | 0.63 | 0.69 | 0.01 | 0.00 | 0.01 | 0.524 | 0.618 | 125.24 | 22.5 |
| 20.5 | -0.01 | -0.01 | -0.13 | -0.01 | -0.01 | 0.01 | 0.55 | 0.55 | 0.60 | 0.00 | 0.00 | -0.01 | 0.508 | 0.555 | 115.33 | 21.3 |
| 21.0 | 0.01 | 0.01 | -0.03 | -0.01 | 0.00 | 0.00 | 0.58 | 0.57 | 0.50 | 0.00 | 0.00 | 0.01 | 0.525 | 0.525 | 111.69 | 19.4 |
| 21.5 | 0.03 | 0.03 | 0.03 | 0.00 | 0.00 | 0.00 | 0.50 | 0.52 | 0.47 | 0.00 | 0.00 | 0.00 | 0.514 | 0.484 | 105.38 | 18.7 |
| 22.0 | 0.09 | 0.08 | 0.10 | -0.01 | 0.00 | 0.00 | 0.46 | 0.48 | 0.44 | 0.00 | 0.00 | 0.00 | 0.527 | 0.436 | 97.27 | 16.4 |
| 22.5 | 0.15 | 0.14 | 0.13 | -0.01 | 0.01 | 0.00 | 0.44 | 0.47 | 0.45 | -0.01 | -0.01 | 0.01 | 0.555 | 0.408 | 93.04 | 14.1 |
| 23.0 | 0.17 | 0.15 | 0.14 | 0.00 | 0.00 | 0.00 | 0.47 | 0.46 | 0.42 | -0.02 | -0.01 | 0.01 | 0.562 | 0.399 | 92.91 | 13.6 |
| 23.5 | 0.14 | 0.13 | 0.17 | 0.00 | 0.01 | 0.00 | 0.40 | 0.40 | 0.39 | 0.00 | 0.00 | 0.00 | 0.533 | 0.372 | 88.57 | 14.3 |
| 24.0 | 0.18 | 0.16 | 0.20 | 0.00 | 0.00 | 0.00 | 0.36 | 0.37 | 0.35 | 0.00 | 0.00 | 0.01 | 0.540 | 0.332 | 80.84 | 13.0 |
| 24.5 | 0.20 | 0.21 | 0.23 | 0.00 | 0.00 | 0.00 | 0.33 | 0.33 | 0.34 | 0.00 | 0.01 | 0.00 | 0.550 | 0.303 | 75.22 | 11.8 |
| 25.0 | 0.24 | 0.23 | 0.23 | 0.00 | 0.00 | -0.01 | 0.30 | 0.30 | 0.32 | 0.01 | 0.00 | 0.01 | 0.556 | 0.278 | 70.43 | 11.0 |

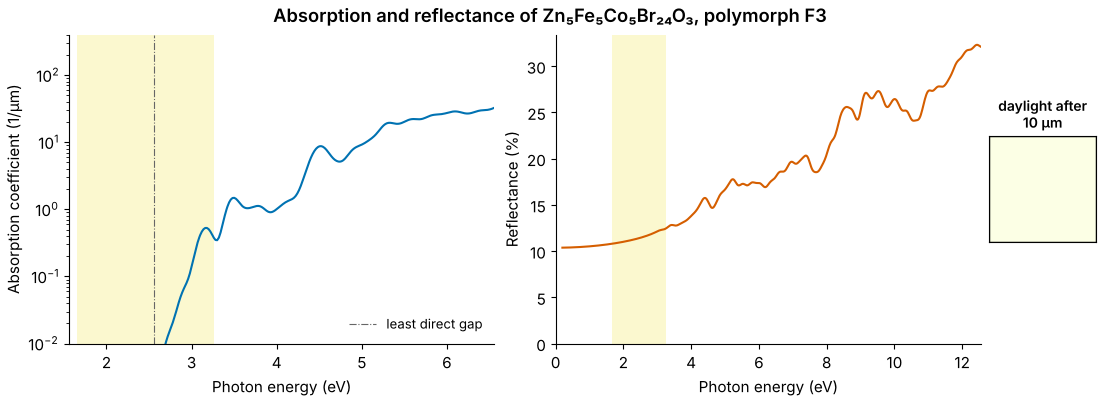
Ordering F3-709 (P1). The absorption coefficient of the mean permittivity (left), and the reflectance face on as a mean over polarisations, smoothed by 0.05 eV (middle), moved up by 1.25 eV to HSE06's gap. Yellow marks the visible range. The square is the colour of daylight after 10 µm of the crystal, with no loss to reflection.

Daylight that has passed 10 µm of the crystal has the CIELAB coordinates L* 100, a* -7, b* 13, which is pale yellow-green. With no shift it has L* 16, a* 35, b* 27, which is dark red. Daylight and the eye are the CIE's standards, D65 and the observer of 1931.

These are the most prominent peaks of the mean ε₂ between bands below 13 eV, after smoothing by 0.1 eV. The shares are those of the transitions within 0.25 eV of each, by the shells on which they start and end.

| Energy (eV) | ε₂ | Largest shares |
| --- | --- | --- |
| 4.52 | 0.71 | Br p → Co d 38% and Co d → Co d 13% |
| 9.18 | 5.76 | Br p → Br p 14% and Br p → Br d 10% |
| 10.96 | 5.04 | Br p → Br d 16% and Br p → Br p 13% |

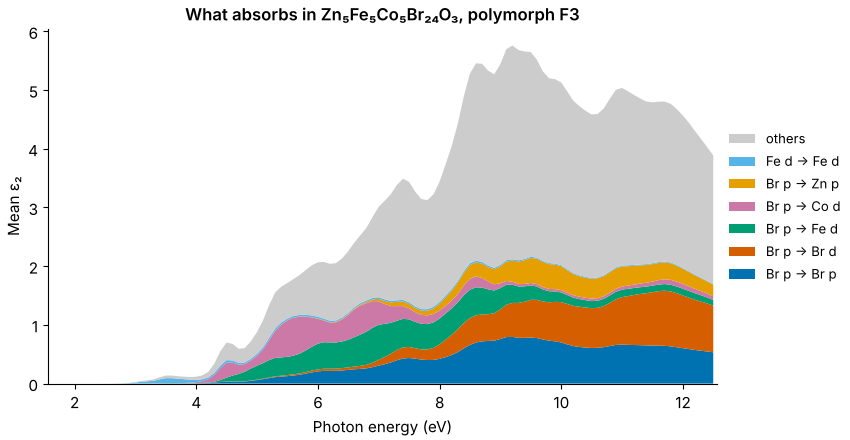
Ordering F3-709 (P1). The mean ε₂, moved up by 1.25 eV to HSE06's gap, smoothed by 0.1 eV and split by the shells on which its transitions start and end. The shares are those at the coarser mesh's points, by the states' weights in the atoms' spheres.

#### Energy loss and films

A fast electron loses energy in proportion to −Im(1/ε), which peaks at a plasmon, where ε₁ passes through zero. A peak at which ε₁ stays far from zero comes from transitions between bands, and the main plasmon can lie above the range shown. Local fields, which are left out, move such peaks, and transitions above 30 eV count here only by their static part. The curve is highest near the end of its range, and isn't reliable there, since local fields can damp such a rise strongly and the calculated bands are running out.

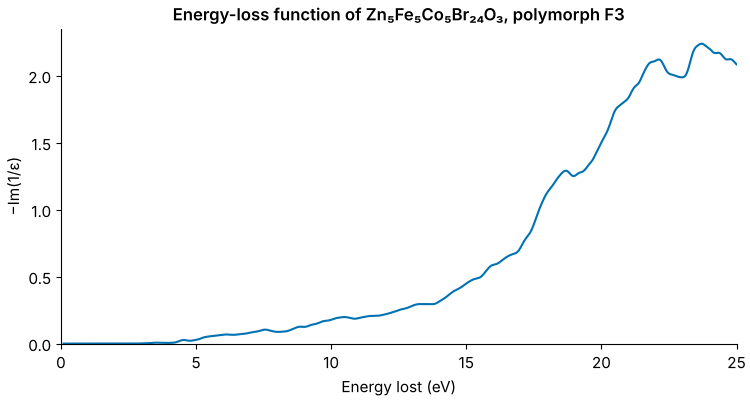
Ordering F3-709 (P1). The loss function of the mean permittivity, as fast electrons would see it at small angles, moved up by 1.25 eV to HSE06's gap, smoothed by 0.1 eV.

A free-standing film of thickness d passes the share |(1 − r²) e^(iδ) / (1 − r² e^(2iδ))|² of the light, with r = (√ε − 1)/(√ε + 1) and δ = 2π √ε d/λ. The table gives it in %, for the mean permittivity.

| Wavelength (nm) | 50 nm | 200 nm | 1000 nm |
| --- | --- | --- | --- |
| 193 | 15.5 | 0.2 | 0.0 |
| 248 | 54.9 | 11.4 | 0.0 |
| 355 | 58.7 | 49.1 | 18.2 |
| 405 | 60.5 | 91.4 | 56.4 |
| 486 | 64.6 | 69.5 | 69.0 |
| 589 | 69.9 | 68.7 | 82.1 |
| 656 | 73.2 | 82.6 | 98.0 |
| 1064 | 86.3 | 77.9 | 73.5 |
| 1550 | 92.8 | 65.7 | 65.8 |
| 2500 | 97.0 | 73.6 | 66.7 |

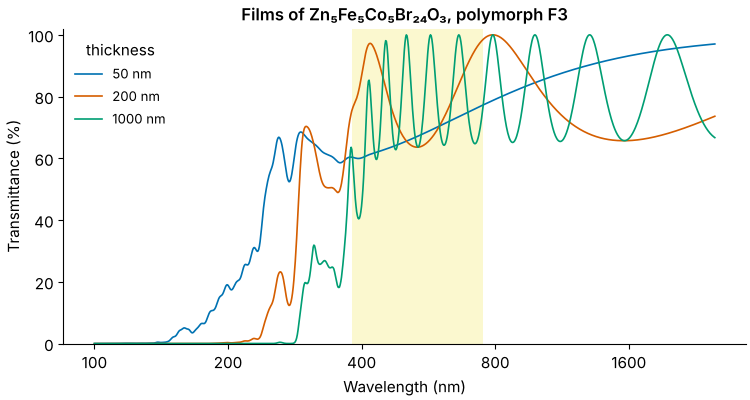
Ordering F3-709 (P1). The transmittance of free-standing films of fine grains, with their interference fringes, moved up by 1.25 eV to HSE06's gap. Yellow marks the visible range.

#### Refractive index

Under the gap the principal indices are the roots of the tensor's eigenvalues, and the birefringence is the greatest less the least. The lattice's part, which lowers the index in the infrared, is left out.

| Wavelength (nm) | Least | Middle | Greatest | Mean | Birefringence |
| --- | --- | --- | --- | --- | --- |
| 589 | 1.955 | 2.012 | 2.027 | 1.998 | 0.071 |
| 656 | 1.946 | 2.002 | 2.016 | 1.988 | 0.069 |
| 1064 | 1.925 | 1.976 | 1.990 | 1.963 | 0.065 |
| 1550 | 1.918 | 1.968 | 1.982 | 1.956 | 0.063 |
| 2500 | 1.915 | 1.964 | 1.978 | 1.952 | 0.063 |
| 5000 | 1.913 | 1.962 | 1.976 | 1.950 | 0.062 |

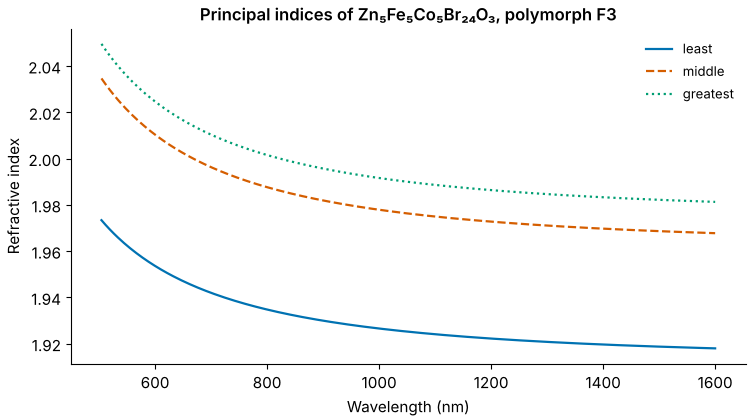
Ordering F3-709 (P1). The three principal refractive indices where the crystal doesn't absorb by direct transitions, moved up by 1.25 eV to HSE06's gap. The lattice's part is left out.

Up to 1.92 eV the mean permittivity fits Sellmeier's form n² = 2.2575 + 1.5445 λ²/(λ² − 0.03822), with λ in µm, and misses by 2.1e-05 as a root mean square. From it come the group index, n − λ dn/dλ, and the dispersion of the group velocity, λ³/(2πc²) d²n/dλ². The lattice's part, which turns the dispersion negative in the infrared, is left out.

| Wavelength (nm) | Index | Group index | Dispersion (fs²/mm) |
| --- | --- | --- | --- |
| 656 | 1.988 | 2.071 | 323 |
| 1064 | 1.964 | 1.992 | 167 |
| 1550 | 1.956 | 1.969 | 109 |
| 2500 | 1.952 | 1.957 | 66 |

#### As a solar absorber

A film of thickness d with a mirror behind it absorbs the share 1 − exp(−2αd) of each energy in the standard spectrum AM1.5G (ASTM G173, 1000 W/m²), which gives its short-circuit current J. Its dark current is taken as the emission of a perfect absorber with its gap of 2.5518 eV, without spin–orbit coupling, at 300 K: J₀ = 2πq (kT)³ (x² + 2x + 2) exp(−x)/(h³c²) = 3.68e-37 mA/cm², with q the electron's charge and x the gap over kT. So a weak edge lowers the current, and isn't allowed to raise the open-circuit voltage, V = kT ln(J/J₀ + 1)/q. The efficiency is the greatest power on the diode's curve, J × V × the fill factor, over the sunlight's. All the sunlight above the gap would give 5.6 mA/cm² and 11.6%, which is Shockley and Queisser's limit. Defects, reflection and transport are left out.

| Thickness (nm) | J (mA/cm²) | Share of the light above the gap (%) | V (V) | Fill factor | Efficiency (%) |
| --- | --- | --- | --- | --- | --- |
| 50 | 0.12 | 2 | 2.115 | 0.935 | 0.2 |
| 100 | 0.24 | 4 | 2.132 | 0.935 | 0.5 |
| 200 | 0.45 | 8 | 2.148 | 0.935 | 0.9 |
| 500 | 0.91 | 16 | 2.166 | 0.936 | 1.8 |
| 1000 | 1.39 | 25 | 2.177 | 0.936 | 2.8 |
| 2000 | 1.90 | 34 | 2.185 | 0.936 | 3.9 |
| 5000 | 2.56 | 46 | 2.193 | 0.936 | 5.3 |

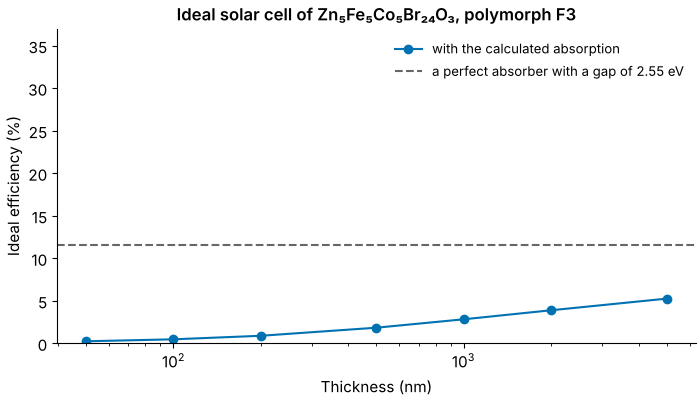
Ordering F3-709 (P1). An ideal solar cell's efficiency against the film's thickness, with two passes of the light and a perfect absorber's dark current.

#### Error bars

Each value was found again from the coarser mesh's spectrum, and with the gap raised by its own error bar. Its error bar is the root of the sum of the two changes' squares. That covers the sampling of the Brillouin zone alone, and not along a₃, where both meshes have the same count. The last column has each value with r²SCAN+rVV10+U's own gap, and so shows how much it hangs on the functional. Neither covers excitons, local fields or the lattice's motion.

|  | Finer mesh | Coarser mesh | Gap raised by its error bar | ± | Shifted by 0.81 eV | With no shift |
| --- | --- | --- | --- | --- | --- | --- |
| Mean electronic permittivity after the shift | 3.802 | 3.856 | 3.748 | 0.077 | 3.945 | 4.258 |
| Least principal permittivity | 3.658 | 3.664 | 3.609 | 0.050 | 3.788 | 4.072 |
| Greatest principal permittivity | 3.900 | 3.980 | 3.843 | 0.098 | 4.051 | 4.384 |
| Mean index at 589 nm | 1.9982 | 2.0142 | 1.9806 | 0.0238 | – | – |
| Birefringence at 589 nm without local fields | 0.0715 | 0.0929 | 0.0689 | 0.0216 | – | – |
| Energy at which absorption first reaches 1 per µm (eV) | 3.411 | 3.428 | 3.585 | 0.175 | 2.990 | 2.947 |
| Absorption 0.5 eV above the least direct gap (1/µm) | 0.28 | 0.21 | 0.30 | 0.08 | 0.24 | 0.16 |
| Absorption 1 eV above the least direct gap (1/µm) | 1.27 | 0.93 | 1.34 | 0.35 | 1.10 | 0.80 |
| Ideal solar efficiency of a 500 nm film (%) | 1.84 | 1.81 | 1.26 | 0.59 | 4.09 | 8.17 |
| Ideal solar efficiency of a 2 µm film (%) | 3.90 | 4.10 | 2.64 | 1.27 | 8.42 | 16.12 |
| Solar limit of a perfect absorber with the same gap (%) | 11.59 | 11.59 | 8.26 | 3.33 | 20.41 | 33.20 |
| Reflectance at 589 nm (%) | 11.08 | 11.32 | 10.82 | 0.35 | 11.80 | 13.59 |

The error bar of HSE06's gaps is the 0.1800 eV between its two meshes, and covers the mesh alone.

### Means over the orderings

The weights are scaled to add to one: 0.837 and 0.163. The spread is the weighted standard deviation, and the error bar is the weighted mean of the orderings' own.

|  | F3-1 (P1) | F3-709 (P1) | Weighted mean | Spread |
| --- | --- | --- | --- | --- |
| Gap in r²SCAN+rVV10+U (eV) | 1.70 | 1.31 | 1.63 | 0.15 |
| Least direct gap in r²SCAN+rVV10+U (eV) | 1.70 | 1.31 | 1.64 | 0.14 |
| Gap in HSE06 (eV) | 2.92 | 2.55 | 2.86 ± 0.09 | 0.13 |
| Least direct gap after the shift (eV) | 2.92 | 2.56 | 2.86 ± 0.09 | 0.13 |
| Mean electronic permittivity after the shift | 3.79 | 3.80 | 3.79 ± 0.06 | 0.00 |
| Most that the missing bands could add to it, by the sum rule | 0.38 | 0.39 | 0.38 | 0.01 |
| Least principal permittivity | 3.66 | 3.66 | 3.66 ± 0.03 | 0.00 |
| Greatest principal permittivity | 3.88 | 3.90 | 3.88 ± 0.09 | 0.01 |
| Mean permittivity with no shift | 4.23 | 4.26 | 4.23 | 0.01 |
| Mean index at 589 nm | 1.994 | 1.998 | 1.995 ± 0.018 | 0.002 |
| Birefringence at 589 nm without local fields | 0.066 | 0.071 | 0.067 ± 0.021 | 0.002 |
| Energy at which absorption first reaches 1 per µm (eV) | 3.98 | 3.41 | 3.89 ± 0.09 | 0.21 |
| Absorption 0.5 eV above the least direct gap (1/µm) | 0.3 | 0.3 | 0.3 ± 0.1 | 0.0 |
| Absorption 1 eV above the least direct gap (1/µm) | 0.8 | 1.3 | 0.9 ± 0.1 | 0.2 |
| Ideal solar efficiency of a 500 nm film (%) | 1.3 | 1.8 | 1.4 ± 0.3 | 0.2 |
| Ideal solar efficiency of a 2 µm film (%) | 3.3 | 3.9 | 3.4 ± 0.7 | 0.2 |
| Solar limit of a perfect absorber with the same gap (%) | 5.6 | 11.6 | 6.6 ± 1.3 | 2.2 |
| Reflectance at 589 nm (%) | 11.0 | 11.1 | 11.0 ± 0.3 | 0.0 |

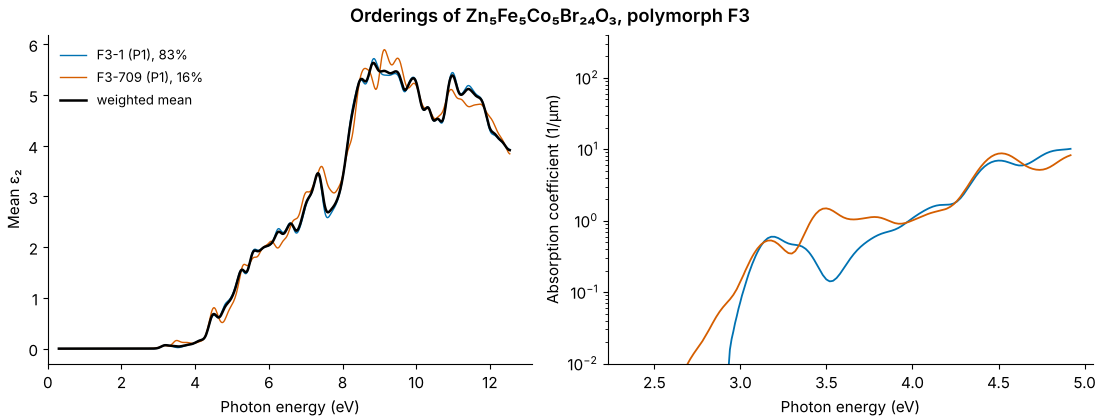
The mean ε₂ of each ordering, with the weight that it stands for at 300 K, and their weighted mean, smoothed by 0.05 eV (left), and each one's absorption near its edge (right). Any shift is each ordering's own.

### Limits

The shift rests on HSE06. Another hybrid can give another gap, which the error bars don't cover.

Local fields differ between the axes, so they can change the birefringence by far more than its error bar here. A self-consistent response to a field includes them, and this spectrum doesn't.

Gaussians at a few k-points give the absorption just above the edge as separate bumps, and what they spill under the least direct gap is cut from ε₂ but kept in ε₁. So the onset and any thin film's efficiency are rough.

Transitions within an open shell (d–d or f–f), which are weak but can set a crystal's colour, aren't described by independent electrons. Nor are the multiplets and the pull of a hole left in such a shell, so an edge that starts on one is rough.



Further known sources of error: the limited number of empty bands.
